# Simulated properties of Hf8GaMo4, polymorph F2

Hf8GaMo4 is treated as an alloy, with no charges. A structure search gave the polymorphs and their orderings their names. “The learned potential” is the interatomic potential of that search. PET-MAD and PET-OMat are open learned potentials, and are named wherever they're used. Our DFT code, like VASP, is a plane-wave DFT code. These logs supplement a report on the compound, whose other calculations supply the inputs that aren't derived here.

F2-1, one ordering of polymorph F2, as partly relaxed in r²SCAN+rVV10 with no U, in fractional coordinates:
C2/m; a 17.079, b 3.331, c 17.399, α 90.0, β 90.1, γ 90.0
Hf 4i 0.775 0.000 0.067
Hf 4i 0.594 0.000 0.020
Hf 4i 0.764 0.500 0.763
Hf 4i 0.867 0.000 0.658
Hf 4i 0.676 0.000 0.637
Hf 4i 0.945 0.500 0.787
Hf 4i 0.628 0.000 0.816
Hf 4i 0.908 0.000 0.485
Ga 4i 0.520 0.500 0.901
Mo 4i 0.989 0.500 0.602
Mo 4i 0.839 0.000 0.869
Mo 4i 0.555 0.500 0.702
Mo 4i 0.783 0.500 0.548
Hf has 12 to 14 neighbours at 2.79–3.59 Å (uncounted ones from 3.55); Ga has 9 neighbours at 2.89–3.13 Å; Mo has 8 or 10 neighbours at 2.61–3.31 Å (uncounted ones from 3.13, among them Ga).

A calculation below may use another cell or other axes, or relax the structure again.

## Charges and bonding of Hf8GaMo4 in polymorph F2

Values are for ordering F2-1 (C2/m) alone. It stands for 100% of this polymorph's weight at 300 K, which includes any orderings that have no DFT of their own.

Bader's analysis divides space at the surfaces across which the electron density has no gradient, so that each nucleus has a basin. The basins were found in the density of all electrons, rebuilt from the projector-augmented waves, with the weights of Yu and Trinkle in critic2. The smooth valence density was then added up in them, since a grid can't resolve the cusps at the nuclei.

The cell has 26 atoms, and these vectors in Å, which fix the axes x, y and z and all fractional coordinates: a₁ = (0.0000, -3.3306, 0.0000); a₂ = (-8.5394, 1.6653, 0.0024); a₃ = (0.0113, 0.0000, -17.3988). The density is that of r²SCAN+rVV10 in VASP at 600 eV, on a 10×4×2 mesh of k-points, and is tabulated on a grid of 60×150×300 points.

```
       N       E                     dE             d eps       ncg     rms          rms(c)
DAV:   1     0.498566712731E+04    0.49857E+04   -0.20472E+05 15968   0.216E+03
DAV:   2    -0.231261785958E+03   -0.52169E+04   -0.50868E+04 22704   0.934E+02
DAV:   3    -0.105766207507E+04   -0.82640E+03   -0.79827E+03 24244   0.352E+02
DAV:   4    -0.113382380402E+04   -0.76162E+02   -0.70502E+02 26176   0.107E+02
DAV:   5    -0.114302840608E+04   -0.92046E+01   -0.83667E+01 26168   0.264E+01
DAV:   6    -0.114454593286E+04   -0.15175E+01   -0.14276E+01 27328   0.820E+00    0.382E+02
DAV:   7    -0.100308452716E+04    0.14146E+03   -0.15081E+01 22592   0.208E+01    0.391E+02
DAV:   8    -0.105203011597E+04   -0.48946E+02   -0.11916E+02 24840   0.367E+01    0.612E+02
DAV:   9    -0.100391230067E+04    0.48118E+02   -0.47522E+02 25498   0.953E+01    0.533E+01
DAV:  10    -0.999546535692E+03    0.43658E+01   -0.54629E+01 22496   0.233E+01    0.118E+02
DAV:  11    -0.100035244244E+04   -0.80591E+00   -0.40375E+00 23968   0.591E+00    0.910E+01
DAV:  12    -0.998892531318E+03    0.14599E+01   -0.20278E+00 23576   0.403E+00    0.121E+02
DAV:  13    -0.999363390774E+03   -0.47086E+00   -0.22291E+00 22816   0.399E+00    0.529E+01
DAV:  14    -0.998930931180E+03    0.43246E+00   -0.40730E+00 25952   0.454E+00    0.521E+01
DAV:  15    -0.999004662950E+03   -0.73732E-01   -0.36118E-01 23640   0.179E+00    0.416E+01
DAV:  16    -0.999079095378E+03   -0.74432E-01   -0.72094E-02 24408   0.771E-01    0.446E+01
DAV:  17    -0.998804262932E+03    0.27483E+00   -0.50085E-01 22168   0.247E+00    0.237E+01
DAV:  18    -0.998574854581E+03    0.22941E+00   -0.87141E-01 22048   0.340E+00    0.272E+01
DAV:  19    -0.998593296447E+03   -0.18442E-01   -0.11010E-01 25624   0.116E+00    0.176E+01
DAV:  20    -0.998595258446E+03   -0.19620E-02   -0.16925E-02 24592   0.359E-01    0.159E+01
DAV:  21    -0.998595426852E+03   -0.16841E-03   -0.16782E-03 25048   0.102E-01    0.157E+01
DAV:  22    -0.998590554081E+03    0.48728E-02   -0.28237E-03 24200   0.211E-01    0.141E+01
DAV:  23    -0.998576717859E+03    0.13836E-01   -0.58506E-02 21944   0.997E-01    0.729E+00
DAV:  24    -0.998566771725E+03    0.99461E-02   -0.58672E-02 26800   0.750E-01    0.591E+00
DAV:  25    -0.998567926759E+03   -0.11550E-02   -0.44176E-03 23784   0.238E-01    0.571E+00
DAV:  26    -0.998568208000E+03   -0.28124E-03   -0.21854E-03 24640   0.171E-01    0.412E+00
DAV:  27    -0.998567791759E+03    0.41624E-03   -0.34972E-03 22768   0.193E-01    0.153E+00
DAV:  28    -0.998567603866E+03    0.18789E-03   -0.16617E-03 24240   0.121E-01    0.184E+00
DAV:  29    -0.998567493527E+03    0.11034E-03   -0.60534E-04 24400   0.684E-02    0.111E+00
DAV:  30    -0.998567474530E+03    0.18997E-04   -0.26289E-04 21128   0.448E-02    0.986E-01
DAV:  31    -0.998567498199E+03   -0.23669E-04   -0.10479E-04 20792   0.383E-02    0.641E-01
DAV:  32    -0.998567438873E+03    0.59327E-04   -0.16017E-04 19736   0.372E-02    0.873E-01
DAV:  33    -0.998567338145E+03    0.10073E-03   -0.32181E-04 21736   0.582E-02    0.500E-01
DAV:  34    -0.998567315040E+03    0.23105E-04   -0.81074E-05 18376   0.269E-02    0.541E-01
DAV:  35    -0.998567318973E+03   -0.39335E-05   -0.76642E-06 11504   0.153E-02
   1 F= -.99856732E+03 E0= -.99850757E+03  d E =-.119494E+00
```

This is critic2's table, with the atoms in order of atomic number. Volumes are in bohr³, each of 0.14818 Å³. The last column has the valence electrons in each basin, and the columns cp, ncp and mult, which label the sites, aren't used. Nor are Pop and Lap, the sums of the whole density and its Laplacian, which the cusps spoil.

```
* Integrated atomic properties
# Integrable properties 1 to 4
# Id   cp   ncp   Name  Z   mult     Volume            Pop             Lap          electrons
  1    1    1      Ga   31  --   1.43271596E+02  3.29164163E+01 -5.99346119E-01  1.41586921E+01
  2    2    1      Ga   31  --   1.43271596E+02  3.29164163E+01 -5.99346120E-01  1.41586921E+01
  3    3    2      Mo   42  --   1.42216000E+02  4.13710611E+01  2.08868901E+00  1.49615522E+01
  4    4    3      Mo   42  --   1.52308558E+02  4.23578013E+01  7.33890059E-01  1.54315662E+01
  5    5    4      Mo   42  --   1.45708196E+02  4.14721661E+01  5.38176634E-01  1.50366544E+01
  6    6    5      Mo   42  --   1.46620516E+02  4.31428794E+01 -3.59980194E-01  1.50412802E+01
  7    7    2      Mo   42  --   1.42216000E+02  4.13710611E+01  2.08868901E+00  1.49615522E+01
  8    8    5      Mo   42  --   1.46620516E+02  4.31428794E+01 -3.59980196E-01  1.50412802E+01
  9    9    3      Mo   42  --   1.52308558E+02  4.23578013E+01  7.33890060E-01  1.54315662E+01
  10   10   4      Mo   42  --   1.45708196E+02  4.14721661E+01  5.38176634E-01  1.50366544E+01
  11   11   6      Hf   72  --   1.26021423E+02  6.88214530E+01 -6.41312731E-01  1.15608428E+01
  12   12   7      Hf   72  --   1.17967235E+02  7.10646811E+01  3.01307968E-01  1.11484184E+01
  13   13   8      Hf   72  --   1.27055399E+02  7.36910187E+01  7.23581185E-01  1.16745994E+01
  14   14   9      Hf   72  --   1.15145866E+02  7.04349391E+01 -9.87173588E-01  1.12793443E+01
  15   15   6      Hf   72  --   1.26021423E+02  6.88214530E+01 -6.41312732E-01  1.15608428E+01
  16   16   7      Hf   72  --   1.17967235E+02  7.10646811E+01  3.01307971E-01  1.11484184E+01
  17   17   10     Hf   72  --   1.17025735E+02  7.04866646E+01 -1.36504019E+00  1.12632391E+01
  18   18   11     Hf   72  --   1.10044534E+02  6.99373850E+01 -1.15829410E+00  1.11038100E+01
  19   19   12     Hf   72  --   1.19989913E+02  6.93662880E+01  1.09733623E+00  1.13010422E+01
  20   20   8      Hf   72  --   1.27055399E+02  7.36910187E+01  7.23581189E-01  1.16745994E+01
  21   21   10     Hf   72  --   1.17025735E+02  7.04866646E+01 -1.36504019E+00  1.12632391E+01
  22   22   12     Hf   72  --   1.19989913E+02  6.93662880E+01  1.09733623E+00  1.13010422E+01
  23   23   13     Hf   72  --   1.06304932E+02  6.72839180E+01 -3.71834172E-01  1.10389588E+01
  24   24   11     Hf   72  --   1.10044534E+02  6.99373850E+01 -1.15829410E+00  1.11038100E+01
  25   25   13     Hf   72  --   1.06304932E+02  6.72839180E+01 -3.71834172E-01  1.10389588E+01
  26   26   9      Hf   72  --   1.15145866E+02  7.04349391E+01 -9.87173588E-01  1.12793443E+01
------------------------------------------------------------------------------------------------
  Sum                            3.33935981E+03  1.52469334E+03 -1.74460446E-11  3.30000000E+02
```

critic2 took 9.6 s, reading the grids included, with 16 threads (AMD EPYC).

The basins hold 330.000 of the cell's 330 valence electrons, and fill 494.84 of its 494.84 Å³. An atom's charge is the valence count that the calculation gives it, less the electrons N in its basin. Its radius is that of a sphere of the basin's volume.

| Site | Atoms | Fractional position | Valence | N | Charge (e) | Volume (Å³) | Radius (Å) |
| --- | --- | --- | --- | --- | --- | --- | --- |
| Hf1 | 2 | 0.225 0.450 0.933 | 12 | 11.561 | +0.439 | 18.67 | 1.65 |
| Hf2 | 2 | 0.406 0.813 0.980 | 12 | 11.148 | +0.852 | 17.48 | 1.61 |
| Hf3 | 2 | 0.736 0.472 0.237 | 12 | 11.675 | +0.325 | 18.83 | 1.65 |
| Hf4 | 2 | 0.133 0.266 0.342 | 12 | 11.279 | +0.721 | 17.06 | 1.60 |
| Hf5 | 2 | 0.324 0.648 0.363 | 12 | 11.263 | +0.737 | 17.34 | 1.61 |
| Hf6 | 2 | 0.555 0.109 0.213 | 12 | 11.104 | +0.896 | 16.31 | 1.57 |
| Hf7 | 2 | 0.372 0.744 0.184 | 12 | 11.301 | +0.699 | 17.78 | 1.62 |
| Hf8 | 2 | 0.092 0.185 0.515 | 12 | 11.039 | +0.961 | 15.75 | 1.56 |
| Ga | 2 | 0.980 0.961 0.099 | 13 | 14.159 | -1.159 | 21.23 | 1.72 |
| Mo1 | 2 | 0.511 0.023 0.398 | 14 | 14.962 | -0.962 | 21.07 | 1.71 |
| Mo2 | 2 | 0.161 0.321 0.131 | 14 | 15.432 | -1.432 | 22.57 | 1.75 |
| Mo3 | 2 | 0.945 0.890 0.298 | 14 | 15.037 | -1.037 | 21.59 | 1.73 |
| Mo4 | 2 | 0.717 0.434 0.452 | 14 | 15.041 | -1.041 | 21.73 | 1.73 |

For an error bar the charges were found again in r²SCAN with lighter settings: 500 eV, a 7×3×2 mesh, a grid of 48×120×240 points and no rVV10.

```
* Integrated atomic properties
# Integrable properties 1 to 4
# Id   cp   ncp   Name  Z   mult     Volume            Pop             Lap          electrons
  1    1    1      Ga   31  --   1.43205023E+02  3.28993190E+01  4.37769193E+00  1.41536813E+01
  2    2    1      Ga   31  --   1.43205023E+02  3.28993190E+01  4.37769193E+00  1.41536813E+01
  3    3    2      Mo   42  --   1.41881884E+02  4.12541473E+01 -2.02707326E+00  1.49525542E+01
  4    4    3      Mo   42  --   1.52136121E+02  4.17625673E+01 -4.18776524E+00  1.54273567E+01
  5    5    4      Mo   42  --   1.45385841E+02  4.13696123E+01 -2.07061884E-01  1.50281239E+01
  6    6    5      Mo   42  --   1.46253449E+02  4.13826680E+01 -2.88654793E-01  1.50293233E+01
  7    7    2      Mo   42  --   1.41881884E+02  4.12541473E+01 -2.02707326E+00  1.49525542E+01
  8    8    5      Mo   42  --   1.46253449E+02  4.13826680E+01 -2.88654793E-01  1.50293233E+01
  9    9    3      Mo   42  --   1.52136121E+02  4.17625673E+01 -4.18776524E+00  1.54273567E+01
  10   10   4      Mo   42  --   1.45385841E+02  4.13696123E+01 -2.07061884E-01  1.50281239E+01
  11   11   6      Hf   72  --   1.25743915E+02  8.57244763E+01  1.32171887E+00  1.15528427E+01
  12   12   7      Hf   72  --   1.18326563E+02  6.53834221E+01 -1.14788217E+00  1.11596183E+01
  13   13   8      Hf   72  --   1.27341459E+02  6.77334376E+01 -1.21706055E+00  1.16842083E+01
  14   14   9      Hf   72  --   1.15364159E+02  7.20607415E+01  2.15748686E+00  1.12848592E+01
  15   15   6      Hf   72  --   1.25743915E+02  8.57244763E+01  1.32171887E+00  1.15528427E+01
  16   16   7      Hf   72  --   1.18326563E+02  6.53834221E+01 -1.14788217E+00  1.11596183E+01
  17   17   10     Hf   72  --   1.17047128E+02  6.81377675E+01 -5.18859332E-01  1.12646285E+01
  18   18   11     Hf   72  --   1.10188446E+02  6.93837310E+01 -3.62933375E-01  1.11075867E+01
  19   19   12     Hf   72  --   1.20111194E+02  7.16760272E+01  1.47341070E+00  1.13040353E+01
  20   20   8      Hf   72  --   1.27341459E+02  6.77334376E+01 -1.21706056E+00  1.16842083E+01
  21   21   10     Hf   72  --   1.17047128E+02  6.81377675E+01 -5.18859332E-01  1.12646285E+01
  22   22   12     Hf   72  --   1.20111194E+02  7.16760272E+01  1.47341070E+00  1.13040353E+01
  23   23   13     Hf   72  --   1.06694723E+02  6.69263447E+01  6.26982250E-01  1.10511838E+01
  24   24   11     Hf   72  --   1.10188446E+02  6.93837310E+01 -3.62933376E-01  1.11075867E+01
  25   25   13     Hf   72  --   1.06694723E+02  6.69263447E+01  6.26982250E-01  1.10511838E+01
  26   26   9      Hf   72  --   1.15364159E+02  7.20607415E+01  2.15748686E+00  1.12848592E+01
------------------------------------------------------------------------------------------------
  Sum                            3.33935981E+03  1.53138852E+03  1.12034826E-11  3.30000005E+02
```

critic2 took 3.6 s, reading the grids included, with 16 threads (AMD EPYC).

The error bar is the size of the change in each element's mean. It covers the settings, but neither the functional nor the choice of how to divide space.

| Element | First run (e) | Lighter settings (e) | ± |
| --- | --- | --- | --- |
| Hf | +0.704 | +0.699 | 0.005 |
| Ga | -1.159 | -1.154 | 0.005 |
| Mo | -1.118 | -1.109 | 0.008 |

Hirshfeld's rule divides space otherwise. It shares the density at each point among the atoms in proportion to their free, neutral densities, and usually gives smaller charges. Here it was applied to the smooth valence density of the first run.

```
* Integrated atomic properties
# Integrable properties 1 to 4
# Id   cp   ncp   Name  Z   mult     Volume            Pop             Lap          electrons
  1    1    1      Ga   31  --   1.04380211E+02  3.17794340E+01 -8.26361196E-01  1.30073365E+01
  2    2    1      Ga   31  --   1.04380211E+02  3.17794340E+01 -8.26361196E-01  1.30073365E+01
  3    3    2      Mo   42  --   1.15753650E+02  4.03633434E+01 -4.80631014E-01  1.39180799E+01
  4    4    3      Mo   42  --   1.15400113E+02  4.09164460E+01 -6.30801706E-01  1.39394203E+01
  5    5    4      Mo   42  --   1.16670163E+02  4.03967736E+01 -4.98137050E-01  1.39248177E+01
  6    6    5      Mo   42  --   1.16714714E+02  4.20609094E+01 -4.92400801E-01  1.39249090E+01
  7    7    2      Mo   42  --   1.15753650E+02  4.03633434E+01 -4.80631014E-01  1.39180799E+01
  8    8    5      Mo   42  --   1.16714714E+02  4.20609094E+01 -4.92400802E-01  1.39249090E+01
  9    9    3      Mo   42  --   1.15400113E+02  4.09164460E+01 -6.30801706E-01  1.39394203E+01
  10   10   4      Mo   42  --   1.16670163E+02  4.03967736E+01 -4.98137050E-01  1.39248177E+01
  11   11   6      Hf   72  --   1.38569546E+02  6.92740589E+01  2.07131096E-01  1.20273103E+01
  12   12   7      Hf   72  --   1.43121438E+02  7.18934212E+01  5.32658912E-01  1.19968574E+01
  13   13   8      Hf   72  --   1.36601912E+02  7.40446808E+01  1.49528801E-01  1.20426320E+01
  14   14   9      Hf   72  --   1.35706834E+02  7.11859327E+01  3.20065820E-01  1.20544770E+01
  15   15   6      Hf   72  --   1.38569546E+02  6.92740589E+01  2.07131096E-01  1.20273103E+01
  16   16   7      Hf   72  --   1.43121438E+02  7.18934212E+01  5.32658912E-01  1.19968574E+01
  17   17   10     Hf   72  --   1.37199601E+02  7.12402168E+01  3.54770431E-01  1.20415345E+01
  18   18   11     Hf   72  --   1.35386614E+02  7.08479925E+01  5.19497157E-01  1.20411692E+01
  19   19   12     Hf   72  --   1.41034260E+02  7.00552969E+01  3.64030854E-01  1.20049554E+01
  20   20   8      Hf   72  --   1.36601912E+02  7.40446808E+01  1.49528800E-01  1.20426320E+01
  21   21   10     Hf   72  --   1.37199601E+02  7.12402168E+01  3.54770431E-01  1.20415345E+01
  22   22   12     Hf   72  --   1.41034260E+02  7.00552969E+01  3.64030855E-01  1.20049554E+01
  23   23   13     Hf   72  --   1.33140847E+02  6.82881658E+01  4.80648695E-01  1.20765007E+01
  24   24   11     Hf   72  --   1.35386614E+02  7.08479925E+01  5.19497157E-01  1.20411692E+01
  25   25   13     Hf   72  --   1.33140847E+02  6.82881658E+01  4.80648695E-01  1.20765007E+01
  26   26   9      Hf   72  --   1.35706834E+02  7.11859327E+01  3.20065820E-01  1.20544770E+01
------------------------------------------------------------------------------------------------
  Sum                            3.33935981E+03  1.52469334E+03 -6.15010487E-10  3.30000000E+02
```

critic2 took 30.2 s, reading the grids included, with 16 threads (AMD EPYC).

| Element | Valence | Mean N | Hirshfeld charge (e) | Bader charge (e) |
| --- | --- | --- | --- | --- |
| Hf | 12 | 12.036 | -0.036 | +0.704 |
| Ga | 13 | 13.007 | -0.007 | -1.159 |
| Mo | 14 | 13.927 | +0.073 | -1.118 |

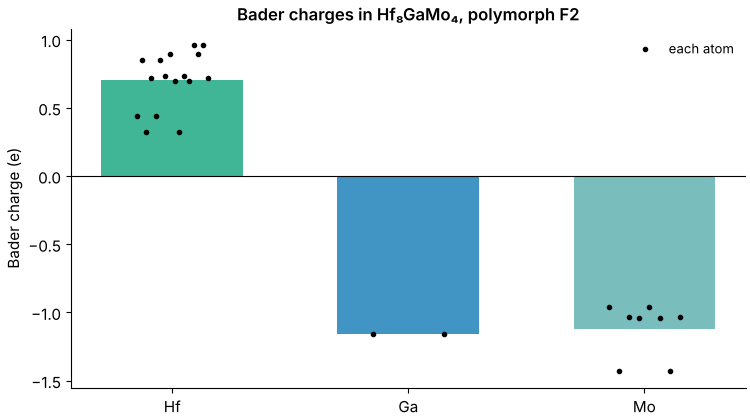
The Bader charge of each atom (dots) and each element's mean (bars).

Neighbours are pairs with no third atom in the sphere that they span, and within 1.2 times either atom's nearest distance, with each distance scaled by the two covalent radii. A contact with under a fifth of the density of the densest one between the same elements is left out, as is one whose line dips twice. Along each pair's straight line the density of all electrons was interpolated, and its least value found. That lies close to the bond critical point of an unbent bond. It is low where closed shells touch, and higher where electrons are shared. Its place divides the distance into two radii.

| Pair | Distance (Å) | In the cell | Least density (e/Å³) | First radius (Å) | Second radius (Å) |
| --- | --- | --- | --- | --- | --- |
| Mo4–Mo4 | 2.608 | 2 | 0.473 | 1.30 | 1.30 |
| Mo1–Mo3 | 2.662 | 4 | 0.429 | 1.33 | 1.33 |
| Hf2–Mo2 | 2.792 | 4 | 0.329 | 1.34 | 1.45 |
| Hf1–Mo2 | 2.798 | 4 | 0.323 | 1.34 | 1.45 |
| Hf3–Mo2 | 2.801 | 4 | 0.319 | 1.34 | 1.46 |
| Hf4–Mo1 | 2.838 | 4 | 0.290 | 1.36 | 1.48 |
| Hf6–Mo2 | 2.854 | 4 | 0.300 | 1.37 | 1.48 |
| Hf8–Mo1 | 2.860 | 4 | 0.283 | 1.37 | 1.49 |
| Hf7–Mo3 | 2.878 | 4 | 0.276 | 1.38 | 1.50 |
| Hf5–Mo3 | 2.889 | 4 | 0.273 | 1.39 | 1.50 |
| Hf6–Mo3 | 2.905 | 4 | 0.274 | 1.39 | 1.51 |
| Hf4–Mo4 | 2.917 | 4 | 0.257 | 1.40 | 1.52 |
| Hf5–Mo4 | 2.917 | 4 | 0.261 | 1.40 | 1.52 |
| Hf8–Mo4 | 2.918 | 4 | 0.261 | 1.40 | 1.52 |
| Hf8–Mo1 | 2.972 | 4 | 0.241 | 1.43 | 1.55 |
| Hf5–Mo1 | 3.258 | 2 | 0.213 | 1.53 | 1.73 |
| Hf5–Mo4 | 3.287 | 2 | 0.208 | 1.54 | 1.74 |
| Hf4–Mo3 | 3.299 | 2 | 0.207 | 1.58 | 1.72 |
| Hf6–Mo1 | 3.299 | 2 | 0.203 | 1.52 | 1.78 |
| Hf8–Mo4 | 3.303 | 2 | 0.206 | 1.55 | 1.75 |
| Hf8–Mo3 | 3.310 | 2 | 0.209 | 1.56 | 1.75 |
| Hf6–Ga | 2.887 | 4 | 0.209 | 1.41 | 1.47 |
| Hf7–Ga | 2.889 | 4 | 0.212 | 1.42 | 1.47 |
| Hf2–Ga | 2.903 | 4 | 0.210 | 1.42 | 1.48 |
| Hf2–Ga | 2.939 | 4 | 0.205 | 1.44 | 1.50 |
| Ga–Mo2 | 3.129 | 2 | 0.209 | 1.63 | 1.50 |
| Hf1–Hf1 | 2.976 | 2 | 0.198 | 1.49 | 1.49 |
| Hf3–Hf7 | 3.008 | 4 | 0.200 | 1.50 | 1.50 |
| Hf3–Hf4 | 3.035 | 4 | 0.191 | 1.52 | 1.52 |
| Hf1–Hf3 | 3.038 | 2 | 0.219 | 1.52 | 1.52 |
| Hf5–Hf8 | 3.045 | 4 | 0.189 | 1.52 | 1.52 |
| Hf4–Hf6 | 3.093 | 4 | 0.186 | 1.58 | 1.52 |
| Hf4–Hf8 | 3.096 | 2 | 0.199 | 1.55 | 1.55 |
| Hf1–Hf7 | 3.111 | 4 | 0.191 | 1.56 | 1.56 |
| Hf3–Hf6 | 3.125 | 2 | 0.214 | 1.56 | 1.56 |
| Hf3–Hf5 | 3.140 | 4 | 0.186 | 1.57 | 1.57 |
| Hf6–Hf7 | 3.157 | 2 | 0.200 | 1.58 | 1.58 |
| Hf1–Hf2 | 3.174 | 4 | 0.181 | 1.62 | 1.56 |
| Hf8–Hf8 | 3.200 | 1 | 0.188 | 1.60 | 1.60 |
| Hf1–Hf2 | 3.203 | 2 | 0.208 | 1.57 | 1.63 |
| Hf5–Hf7 | 3.233 | 2 | 0.198 | 1.58 | 1.65 |
| Hf2–Hf2 | 3.268 | 1 | 0.166 | 1.63 | 1.63 |
| Hf4–Hf5 | 3.281 | 2 | 0.183 | 1.64 | 1.64 |
| Hf1–Hf1 | 3.331 | 2 | 0.191 | 1.67 | 1.67 |
| Hf2–Hf2 | 3.331 | 2 | 0.181 | 1.67 | 1.67 |
| Hf3–Hf3 | 3.331 | 2 | 0.195 | 1.67 | 1.67 |
| Hf4–Hf4 | 3.331 | 2 | 0.188 | 1.67 | 1.67 |
| Hf5–Hf5 | 3.331 | 2 | 0.182 | 1.67 | 1.67 |
| Hf6–Hf6 | 3.331 | 2 | 0.181 | 1.67 | 1.67 |
| Hf7–Hf7 | 3.331 | 2 | 0.186 | 1.67 | 1.67 |
| Hf8–Hf8 | 3.331 | 2 | 0.181 | 1.67 | 1.67 |
| Hf2–Hf6 | 3.435 | 2 | 0.172 | 1.79 | 1.65 |
| Hf2–Hf7 | 3.588 | 2 | 0.145 | 1.79 | 1.79 |

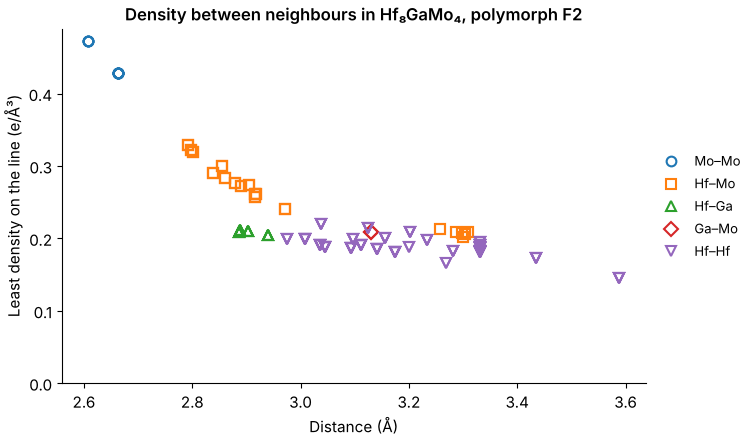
The least electron density on the straight line between each pair of neighbours, against their distance.

This is the density in e/Å³ along the densest contact of each pair of elements, against the share of the way from the first atom to the second.

| Share | Mo–Mo, 2.61 Å | Hf–Mo, 2.79 Å | Hf–Ga, 2.89 Å | Ga–Mo, 3.13 Å | Hf–Hf, 3.04 Å |
| --- | --- | --- | --- | --- | --- |
| 0.15 | 12.1 | 22.4 | 19.4 | 9.78 | 15.9 |
| 0.20 | 6.55 | 7.62 | 6.79 | 2.4 | 5.64 |
| 0.25 | 3.77 | 3.27 | 2.84 | 0.845 | 2.25 |
| 0.30 | 1.98 | 1.44 | 1.19 | 0.45 | 0.922 |
| 0.35 | 1.08 | 0.696 | 0.536 | 0.315 | 0.44 |
| 0.40 | 0.678 | 0.422 | 0.299 | 0.256 | 0.278 |
| 0.45 | 0.515 | 0.337 | 0.224 | 0.225 | 0.229 |
| 0.50 | 0.473 | 0.335 | 0.213 | 0.211 | 0.219 |
| 0.55 | 0.515 | 0.389 | 0.232 | 0.212 | 0.231 |
| 0.60 | 0.678 | 0.521 | 0.277 | 0.241 | 0.281 |
| 0.65 | 1.08 | 0.832 | 0.366 | 0.344 | 0.444 |
| 0.70 | 1.98 | 1.54 | 0.57 | 0.668 | 0.925 |
| 0.75 | 3.77 | 3.07 | 1.2 | 1.57 | 2.25 |
| 0.80 | 6.55 | 5.76 | 3.6 | 3.72 | 5.63 |
| 0.85 | 12.1 | 10.1 | 13.8 | 7.42 | 15.9 |

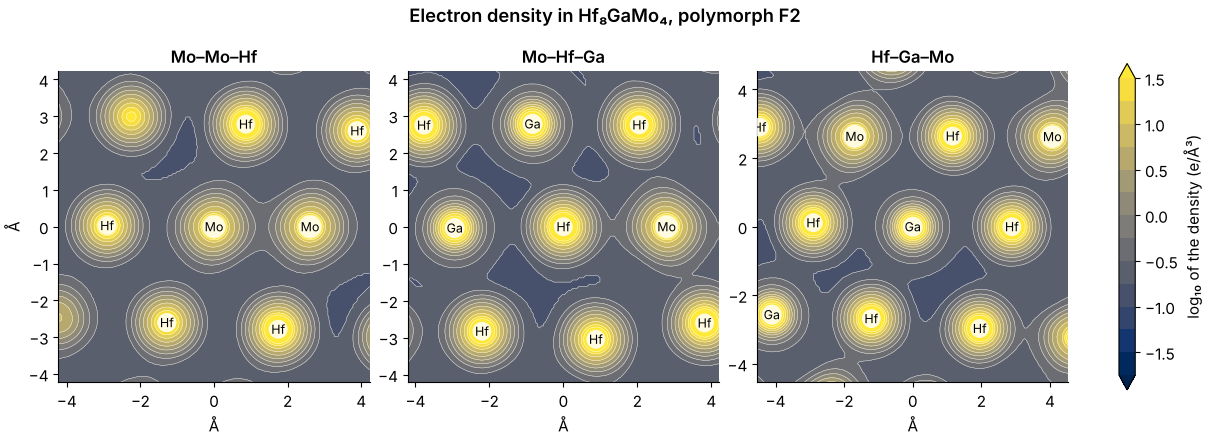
The density of all electrons in planes through Mo–Mo–Hf, Mo–Hf–Ga and Hf–Ga–Mo, with contours a quarter of a decade apart. Atoms within 0.35 Å of a plane are labelled.

The electron localisation function, ELF, is near 1 where electrons pair, 0.5 in a uniform gas, and near 0 between closed shells. It was found from the smooth valence orbitals on a grid of 20×54×108 points, so it is only qualitative near a nucleus, and means nothing inside the cores. These are its values along the same lines.

| Share | Mo–Mo | Hf–Mo | Hf–Ga | Ga–Mo | Hf–Hf |
| --- | --- | --- | --- | --- | --- |
| 0.25 | 0.80 | 0.79 | 0.78 | 0.20 | 0.70 |
| 0.30 | 0.67 | 0.54 | 0.53 | 0.23 | 0.37 |
| 0.35 | 0.48 | 0.26 | 0.23 | 0.38 | 0.15 |
| 0.40 | 0.35 | 0.17 | 0.12 | 0.50 | 0.12 |
| 0.45 | 0.32 | 0.22 | 0.14 | 0.49 | 0.17 |
| 0.50 | 0.32 | 0.30 | 0.26 | 0.38 | 0.21 |
| 0.55 | 0.32 | 0.34 | 0.39 | 0.21 | 0.18 |
| 0.60 | 0.35 | 0.36 | 0.40 | 0.10 | 0.12 |
| 0.65 | 0.48 | 0.45 | 0.28 | 0.09 | 0.16 |
| 0.70 | 0.67 | 0.63 | 0.21 | 0.19 | 0.37 |
| 0.75 | 0.80 | 0.78 | 0.21 | 0.46 | 0.70 |

| Pair | Mean ELF where the density is least |
| --- | --- |
| Mo–Mo | 0.32 |
| Hf–Mo | 0.27 |
| Hf–Ga | 0.23 |
| Ga–Mo | 0.31 |
| Hf–Hf | 0.28 |

Its maxima above 0.6 that lie over 0.45 Å from every nucleus mark bonding pairs, lone pairs, or the closed outer shell of an anion or a cation. One this close to a heavy atom can lie inside its core. In a void with almost no density the function is unreliable. This is the highest beside each site.

| Nearest site | ELF | Fractional position | Distance (Å) | Next nearest | Its distance (Å) |
| --- | --- | --- | --- | --- | --- |
| Hf7 | 0.87 | 0.350 0.704 0.204 | 0.49 | Hf3 | 2.65 |
| Hf2 | 0.87 | 0.650 0.241 0.028 | 0.49 | Mo2 | 2.47 |
| Hf6 | 0.87 | 0.550 0.130 0.241 | 0.51 | Hf4 | 2.66 |
| Hf5 | 0.87 | 0.350 0.685 0.389 | 0.55 | Hf8 | 2.59 |
| Hf3 | 0.87 | 0.600 0.444 0.222 | 0.53 | Mo2 | 2.29 |
| Hf1 | 0.87 | 0.150 0.481 0.917 | 0.50 | Mo2 | 2.32 |
| Hf4 | 0.87 | 0.150 0.222 0.324 | 0.50 | Mo1 | 2.63 |
| Hf8 | 0.87 | 0.150 0.222 0.537 | 0.51 | Hf5 | 2.57 |
| Mo2 | 0.83 | 0.250 0.296 0.111 | 0.52 | Hf2 | 2.27 |
| Mo3 | 0.83 | 0.050 0.870 0.278 | 0.55 | Hf7 | 2.34 |
| Mo4 | 0.83 | 0.600 0.407 0.435 | 0.51 | Hf4 | 2.41 |
| Mo1 | 0.82 | 0.400 0.019 0.593 | 0.53 | Hf8 | 2.35 |

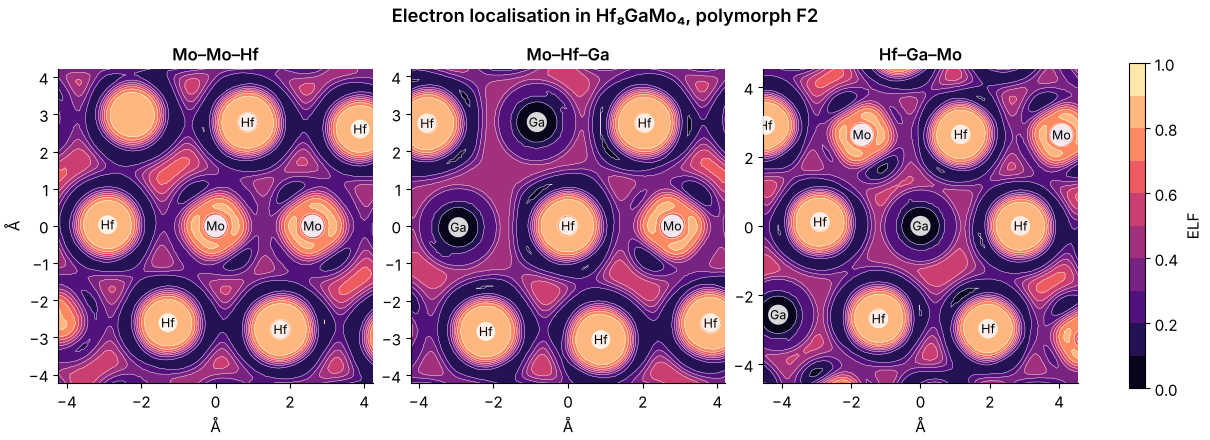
The electron localisation function of the valence electrons in planes through Mo–Mo–Hf, Mo–Hf–Ga and Hf–Ga–Mo. Atoms within 0.35 Å of a plane are labelled, and values inside their cores mean nothing. Any specks or ragged edges where the density is low are numerical noise.

VASP averages an electron's electrostatic energy in the smooth density over a small sphere round each nucleus. Between atoms of one element, a lower energy tends to bind the core electrons more tightly. It isn't a core level, which also feels exchange and correlation, and the true shape of the atom's own shells inside its sphere. So calculated core levels can split by more or less. These are VASP's values in eV, with the atoms in order of atomic number.

```
 average (electrostatic) potential at core
       1-111.1415       2-111.1415       3-102.8957       4-102.3404       5-102.8823
       6-102.8937       7-102.8957       8-102.8937       9-102.3404      10-102.8823
      11 -88.3092      12 -88.7144      13 -88.1913      14 -88.3450      15 -88.3092
      16 -88.7144      17 -88.4107      18 -88.4175      19 -88.6690      20 -88.1913
      21 -88.4107      22 -88.6690      23 -88.3421      24 -88.4175      25 -88.3421
      26 -88.3450
```

| Site | Energy at the core (eV) | Below the element's mean (eV) | Madelung potential of the Bader charges (V) |
| --- | --- | --- | --- |
| Hf1 | -88.309 | -0.12 | -0.71 |
| Hf2 | -88.714 | +0.29 | -8.27 |
| Hf3 | -88.191 | -0.23 | +0.64 |
| Hf4 | -88.345 | -0.08 | -5.01 |
| Hf5 | -88.411 | -0.01 | -5.18 |
| Hf6 | -88.418 | -0.01 | -9.09 |
| Hf7 | -88.669 | +0.24 | -3.89 |
| Hf8 | -88.342 | -0.08 | -9.34 |
| Ga | -111.141 | 0.00 | +8.11 |
| Mo1 | -102.896 | +0.14 | +5.27 |
| Mo2 | -102.340 | -0.41 | +11.27 |
| Mo3 | -102.882 | +0.13 | +6.30 |
| Mo4 | -102.894 | +0.14 | +6.02 |

The Madelung potentials are Ewald sums over point charges at the other nuclei. A higher one binds electrons more tightly, but it leaves out the atom's own charge and the shapes of its neighbours, so it need not follow small shifts. Their energy, E = ½ Σ qV, is -2.99 eV per atom with the Bader charges.

## Vibrations at the zone centre, in DFT: polymorph F2 of Hf8GaMo4

The state of this polymorph that was run is F2-1.

### The relaxed cell

Frequencies are curvatures of the energy at its minimum, and a low one moves a lot with a small error in the structure. So the cell and the atoms were relaxed again with the settings that give the forces: r²SCAN+rVV10 in our DFT code, with projector-augmented waves up to 500 eV and a mesh of 11×4×2 k-points through Γ. All the runs here are without spin polarisation or spin–orbit coupling, so what follows holds for the unpolarised crystal only. Our DFT code's steps follow, between which the energy can also shift slightly as the basis follows the cell. The aim was forces under 0.004 eV/Å and stresses under 0.01 GPa.

| Step | Energy above the lowest (meV/atom) | Largest force component (eV/Å) | Pressure (GPa) |
| --- | --- | --- | --- |
| 1 | 0.176 | 0.1353 | 0.028 |
| 2 | 0.015 | 0.0280 | 0.017 |
| 3 | 0.006 | 0.0151 | 0.000 |
| 4 | 0.001 | 0.0039 | 0.000 |
| 5 | 0.000 | 0.0039 | 0.000 |

The volume went from 19.032 to 19.039 Å³ per atom. The total energy at rest is -11499.8075 eV per atom, which compares only with runs of the same build and settings. The space group is P-1 and the point group -1. The primitive cell that it returned, averaged over that symmetry, has these vectors, as rows in Å. They fix the Cartesian axes x, y and z of every tensor below:

```
  0.0005   -3.3336   -0.0005
 -8.5409    1.6680   -0.0018
  0.0119   -0.0029  -17.3869
```

| Atom | Fractional coordinates in the primitive cell |
| --- | --- |
| Ga1 | 0.98022 0.96081 0.09904 |
| Ga2 | 0.01978 0.03919 0.90096 |
| Mo1 | 0.51102 0.02246 0.39757 |
| Mo2 | 0.16019 0.32077 0.13041 |
| Mo3 | 0.94491 0.89046 0.29879 |
| Mo4 | 0.71673 0.43358 0.45224 |
| Mo5 | 0.48898 0.97754 0.60243 |
| Mo6 | 0.28327 0.56642 0.54776 |
| Mo7 | 0.83981 0.67923 0.86959 |
| Mo8 | 0.05509 0.10954 0.70121 |
| Hf1 | 0.22516 0.45015 0.93330 |
| Hf2 | 0.40660 0.81322 0.98047 |
| Hf3 | 0.73570 0.47204 0.23688 |
| Hf4 | 0.13253 0.26637 0.34172 |
| Hf5 | 0.77484 0.54985 0.06670 |
| Hf6 | 0.59340 0.18678 0.01953 |
| Hf7 | 0.32330 0.64722 0.36340 |
| Hf8 | 0.55421 0.10904 0.21341 |
| Hf9 | 0.37203 0.74468 0.18341 |
| Hf10 | 0.26430 0.52796 0.76312 |
| Hf11 | 0.67670 0.35278 0.63660 |
| Hf12 | 0.62797 0.25532 0.81659 |
| Hf13 | 0.09288 0.18564 0.51537 |
| Hf14 | 0.44579 0.89096 0.78659 |
| Hf15 | 0.90712 0.81436 0.48463 |
| Hf16 | 0.86747 0.73363 0.65828 |

Within 0.02 Å the structure has the symmetry C2/m, so a line or a tensor's entry that only P-1 allows may be a remnant of the relaxation.

On the 11×4×2 k-mesh, r²SCAN+rVV10 gives this structure no gap. The levels are filled as a metal's, with a Gaussian smearing of 0.1 eV, and the frequencies can depend on both that width and the mesh. The response to an electric field wasn't calculated, as that is done here only for gaps above 0.3 eV.

### Displaced cells and force constants

Each atom that symmetry doesn't relate to an earlier one was moved by 0.015 Å, in as many directions as its site's symmetry needs, and in both senses unless symmetry turns one into the other. That takes 78 cells, where there would be 156 without symmetry. Our DFT code returned these energies in eV (at zero smearing) and forces along x, y and z in eV/Å, with the shifts in Å:

```
at rest; energy -298994.995129
Ga1 -0.00192 -0.00010 0.00176
Ga2 0.00192 0.00010 -0.00176
Mo1 -0.00237 0.00001 0.00385
Mo2 0.00117 -0.00074 -0.00216
Mo3 -0.00135 -0.00007 -0.00235
Mo4 0.00026 -0.00012 -0.00148
Mo5 0.00237 -0.00001 -0.00385
Mo6 -0.00026 0.00012 0.00148
Mo7 -0.00117 0.00074 0.00216
Mo8 0.00135 0.00007 0.00235
Hf1 0.00002 -0.00002 0.00106
Hf2 0.00186 -0.00036 -0.00140
Hf3 -0.00074 0.00022 -0.00056
Hf4 0.00004 -0.00004 -0.00170
Hf5 -0.00002 0.00002 -0.00106
Hf6 -0.00186 0.00036 0.00140
Hf7 -0.00174 -0.00019 0.00236
Hf8 0.00271 0.00022 0.00221
Hf9 0.00031 0.00011 -0.00264
Hf10 0.00074 -0.00022 0.00056
Hf11 0.00174 0.00019 -0.00236
Hf12 -0.00031 -0.00011 0.00264
Hf13 -0.00135 -0.00023 -0.00270
Hf14 -0.00271 -0.00022 -0.00221
Hf15 0.00135 0.00023 0.00270
Hf16 -0.00004 0.00004 0.00170

Ga1 moved by 0.00000 -0.01500 0.00000; energy -298994.994493
Ga1 -0.00182 0.08402 0.00187
Ga2 0.00192 -0.00118 -0.00176
Mo1 -0.00235 -0.00014 0.00382
Mo2 0.00110 -0.00759 -0.00218
Mo3 -0.00137 -0.00346 -0.00235
Mo4 0.00027 -0.00013 -0.00141
Mo5 0.00239 -0.00002 -0.00386
Mo6 -0.00026 0.00018 0.00145
Mo7 -0.00114 -0.00014 0.00214
Mo8 0.00136 -0.00037 0.00233
Hf1 0.00002 0.00002 0.00107
Hf2 0.00212 -0.01697 -0.00098
Hf3 -0.00073 0.00233 -0.00055
Hf4 0.00004 0.00028 -0.00170
Hf5 0.00001 -0.00244 -0.00103
Hf6 -0.00231 -0.01693 0.00171
Hf7 -0.00174 0.00008 0.00235
Hf8 0.00243 -0.01943 0.00173
Hf9 0.00070 -0.01941 -0.00301
Hf10 0.00074 0.00025 0.00057
Hf11 0.00174 0.00036 -0.00239
Hf12 -0.00033 0.00035 0.00267
Hf13 -0.00134 -0.00012 -0.00270
Hf14 -0.00272 0.00036 -0.00219
Hf15 0.00135 0.00023 0.00270
Hf16 -0.00006 -0.00012 0.00172

Ga1 moved by 0.00000 0.01500 0.00000; energy -298994.994503
Ga1 -0.00195 -0.08423 0.00181
Ga2 0.00192 0.00139 -0.00175
Mo1 -0.00235 0.00016 0.00391
Mo2 0.00113 0.00610 -0.00220
Mo3 -0.00130 0.00331 -0.00245
Mo4 0.00028 -0.00011 -0.00150
Mo5 0.00236 -0.00001 -0.00386
Mo6 -0.00027 0.00007 0.00150
Mo7 -0.00120 0.00163 0.00221
Mo8 0.00135 0.00051 0.00236
Hf1 0.00003 -0.00005 0.00107
Hf2 0.00212 0.01625 -0.00095
Hf3 -0.00071 -0.00188 -0.00052
Hf4 0.00000 -0.00036 -0.00175
Hf5 -0.00001 0.00247 -0.00107
Hf6 -0.00222 0.01765 0.00171
Hf7 -0.00175 -0.00047 0.00236
Hf8 0.00246 0.01988 0.00183
Hf9 0.00069 0.01963 -0.00301
Hf10 0.00074 -0.00069 0.00054
Hf11 0.00174 0.00003 -0.00235
Hf12 -0.00030 -0.00057 0.00265
Hf13 -0.00135 -0.00034 -0.00271
Hf14 -0.00270 -0.00081 -0.00221
Hf15 0.00134 0.00023 0.00272
Hf16 -0.00004 0.00021 0.00169

Ga1 moved by -0.01472 0.00288 0.00000; energy -298994.994468
Ga1 0.08713 -0.01617 -0.00248
Ga2 0.00023 0.00035 -0.00090
Mo1 -0.00216 0.00004 0.00357
Mo2 0.00623 0.00058 -0.00111
Mo3 -0.00460 0.00048 -0.00336
Mo4 0.00026 -0.00004 -0.00038
Mo5 0.00284 0.00004 -0.00383
Mo6 -0.00087 0.00007 0.00092
Mo7 -0.00204 0.00089 -0.00014
Mo8 0.00091 0.00017 0.00221
Hf1 -0.00324 -0.00005 0.00195
Hf2 -0.00563 0.00272 -0.02449
Hf3 -0.00467 -0.00017 -0.00270
Hf4 0.00137 -0.00010 -0.00321
Hf5 0.00267 0.00049 0.00214
Hf6 -0.03351 0.00381 0.03075
Hf7 -0.00086 -0.00027 0.00317
Hf8 -0.01182 0.00413 -0.02892
Hf9 -0.03239 0.00366 0.02675
Hf10 0.00141 -0.00029 0.00089
Hf11 0.00202 0.00015 -0.00246
Hf12 -0.00006 -0.00019 0.00217
Hf13 -0.00156 -0.00029 -0.00259
Hf14 -0.00277 -0.00032 -0.00249
Hf15 0.00147 0.00026 0.00238
Hf16 -0.00037 0.00004 0.00218

Ga1 moved by 0.01472 -0.00288 0.00000; energy -298994.994438
Ga1 -0.09042 0.01594 0.00622
Ga2 0.00359 -0.00014 -0.00256
Mo1 -0.00258 -0.00003 0.00413
Mo2 -0.00437 -0.00205 -0.00331
Mo3 0.00189 -0.00061 -0.00137
Mo4 0.00024 -0.00020 -0.00258
Mo5 0.00190 -0.00006 -0.00387
Mo6 0.00034 0.00017 0.00205
Mo7 -0.00034 0.00061 0.00436
Mo8 0.00180 -0.00002 0.00248
Hf1 0.00332 0.00001 0.00020
Hf2 0.00936 -0.00364 0.02203
Hf3 0.00318 0.00063 0.00147
Hf4 -0.00128 0.00001 -0.00013
Hf5 -0.00275 -0.00049 -0.00417
Hf6 0.02900 -0.00279 -0.02707
Hf7 -0.00262 -0.00011 0.00156
Hf8 0.01728 -0.00345 0.03287
Hf9 0.03375 -0.00378 -0.03295
Hf10 0.00007 -0.00016 0.00027
Hf11 0.00147 0.00024 -0.00228
Hf12 -0.00056 -0.00002 0.00311
Hf13 -0.00113 -0.00017 -0.00281
Hf14 -0.00265 -0.00013 -0.00189
Hf15 0.00120 0.00020 0.00304
Hf16 0.00030 0.00005 0.00122

Ga1 moved by 0.00001 0.00000 -0.01500; energy -298994.994378
Ga1 -0.00636 -0.00007 0.09875
Ga2 0.00277 0.00010 -0.00894
Mo1 -0.00156 0.00001 0.00297
Mo2 0.00310 -0.00076 -0.00549
Mo3 -0.00137 -0.00008 0.00473
Mo4 0.00137 -0.00013 -0.00182
Mo5 0.00203 -0.00002 -0.00469
Mo6 -0.00033 0.00009 0.00179
Mo7 -0.00267 0.00075 -0.00181
Mo8 0.00134 0.00008 0.00195
Hf1 -0.00045 -0.00002 -0.00046
Hf2 -0.01649 -0.00037 -0.02700
Hf3 -0.00030 0.00015 -0.00082
Hf4 -0.00249 0.00001 -0.00346
Hf5 0.00126 0.00001 -0.00160
Hf6 0.02231 0.00036 -0.01304
Hf7 -0.00278 -0.00018 0.00204
Hf8 -0.02787 0.00024 -0.03384
Hf9 0.02918 0.00019 -0.01488
Hf10 0.00090 -0.00018 0.00117
Hf11 0.00184 0.00018 -0.00244
Hf12 -0.00095 -0.00013 0.00498
Hf13 -0.00148 -0.00028 -0.00286
Hf14 -0.00252 -0.00021 0.00074
Hf15 0.00151 0.00025 0.00302
Hf16 0.00002 0.00002 0.00102

Ga1 moved by -0.00001 0.00000 0.01500; energy -298994.994424
Ga1 0.00263 -0.00013 -0.09513
Ga2 0.00108 0.00011 0.00542
Mo1 -0.00321 0.00001 0.00471
Mo2 -0.00064 -0.00073 0.00121
Mo3 -0.00137 -0.00007 -0.00941
Mo4 -0.00085 -0.00011 -0.00116
Mo5 0.00269 0.00000 -0.00302
Mo6 -0.00019 0.00015 0.00119
Mo7 0.00034 0.00074 0.00612
Mo8 0.00137 0.00006 0.00278
Hf1 0.00049 -0.00001 0.00260
Hf2 0.02110 -0.00036 0.02519
Hf3 -0.00122 0.00029 -0.00028
Hf4 0.00260 -0.00009 0.00003
Hf5 -0.00129 0.00003 -0.00057
Hf6 -0.02673 0.00037 0.01589
Hf7 -0.00067 -0.00020 0.00268
Hf8 0.03231 0.00021 0.03722
Hf9 -0.02793 0.00003 0.00951
Hf10 0.00058 -0.00026 -0.00005
Hf11 0.00165 0.00021 -0.00229
Hf12 0.00036 -0.00009 0.00029
Hf13 -0.00121 -0.00018 -0.00253
Hf14 -0.00295 -0.00024 -0.00516
Hf15 0.00117 0.00021 0.00238
Hf16 -0.00009 0.00007 0.00239

Mo1 moved by 0.00000 -0.01500 0.00000; energy -298994.994350
Ga1 -0.00189 -0.00025 0.00171
Ga2 0.00198 0.00010 -0.00177
Mo1 -0.00241 0.10728 0.00361
Mo2 0.00124 0.00162 -0.00208
Mo3 -0.00057 -0.02013 -0.00141
Mo4 -0.00011 0.00013 -0.00134
Mo5 0.00237 -0.00905 -0.00396
Mo6 -0.00030 0.00413 0.00124
Mo7 -0.00109 0.00116 0.00212
Mo8 0.00139 0.00186 0.00248
Hf1 -0.00003 -0.00015 0.00112
Hf2 0.00187 -0.00091 -0.00142
Hf3 -0.00086 0.00343 -0.00060
Hf4 -0.00035 -0.02435 -0.00163
Hf5 -0.00007 -0.00039 -0.00095
Hf6 -0.00190 -0.00112 0.00128
Hf7 -0.00197 -0.01241 0.00244
Hf8 0.00291 -0.00938 0.00206
Hf9 0.00028 0.00505 -0.00266
Hf10 0.00070 -0.00007 0.00066
Hf11 0.00181 0.00353 -0.00223
Hf12 -0.00041 0.00020 0.00269
Hf13 -0.00161 -0.02211 -0.00323
Hf14 -0.00264 -0.00095 -0.00222
Hf15 0.00163 -0.02715 0.00241
Hf16 0.00007 -0.00006 0.00170

Mo1 moved by 0.00000 0.01500 0.00000; energy -298994.994297
Ga1 -0.00191 0.00004 0.00171
Ga2 0.00188 0.00011 -0.00175
Mo1 -0.00257 -0.10723 0.00371
Mo2 0.00115 -0.00311 -0.00213
Mo3 -0.00087 0.02000 -0.00167
Mo4 0.00027 -0.00035 -0.00159
Mo5 0.00240 0.00904 -0.00397
Mo6 -0.00008 -0.00392 0.00154
Mo7 -0.00128 0.00034 0.00223
Mo8 0.00135 -0.00172 0.00223
Hf1 0.00013 0.00012 0.00100
Hf2 0.00187 0.00018 -0.00132
Hf3 -0.00099 -0.00298 -0.00037
Hf4 -0.00040 0.02423 -0.00155
Hf5 -0.00003 0.00043 -0.00122
Hf6 -0.00190 0.00185 0.00154
Hf7 -0.00181 0.01201 0.00247
Hf8 0.00287 0.00982 0.00218
Hf9 0.00044 -0.00484 -0.00259
Hf10 0.00078 -0.00037 0.00054
Hf11 0.00171 -0.00313 -0.00250
Hf12 -0.00020 -0.00043 0.00264
Hf13 -0.00150 0.02163 -0.00308
Hf14 -0.00282 0.00050 -0.00216
Hf15 0.00162 0.02762 0.00224
Hf16 -0.00009 0.00017 0.00184

Mo1 moved by -0.01472 0.00288 0.00000; energy -298994.993928
Ga1 -0.00172 -0.00007 0.00257
Ga2 0.00241 0.00012 -0.00208
Mo1 0.14577 -0.02041 -0.01450
Mo2 -0.00156 -0.00115 -0.00374
Mo3 -0.04868 0.00362 -0.00996
Mo4 -0.00667 0.00003 -0.01263
Mo5 0.00618 0.00169 -0.01149
Mo6 -0.00648 -0.00066 0.00999
Mo7 -0.00094 0.00069 0.00248
Mo8 0.00231 -0.00030 0.00651
Hf1 0.00032 0.00002 0.00024
Hf2 0.00260 -0.00026 -0.00127
Hf3 -0.00691 -0.00036 0.00499
Hf4 -0.02706 0.00473 0.01521
Hf5 0.00093 0.00009 0.00081
Hf6 -0.00131 0.00062 0.00119
Hf7 -0.02236 0.00213 -0.00280
Hf8 0.02015 0.00200 0.00432
Hf9 -0.00237 -0.00095 -0.00974
Hf10 0.00278 -0.00030 0.00053
Hf11 0.00095 -0.00030 -0.00757
Hf12 -0.00237 -0.00015 0.00174
Hf13 -0.01591 0.00396 -0.00219
Hf14 -0.00271 -0.00014 -0.00239
Hf15 -0.03498 0.00531 0.02518
Hf16 -0.00235 0.00007 0.00457

Mo1 moved by 0.01472 -0.00288 0.00000; energy -298994.994073
Ga1 -0.00214 -0.00014 0.00096
Ga2 0.00148 0.00008 -0.00144
Mo1 -0.15149 0.02053 0.02087
Mo2 0.00411 -0.00035 -0.00049
Mo3 0.04729 -0.00422 0.00738
Mo4 0.00668 -0.00015 0.00970
Mo5 -0.00136 -0.00175 0.00408
Mo6 0.00589 0.00087 -0.00718
Mo7 -0.00140 0.00079 0.00190
Mo8 0.00047 0.00050 -0.00182
Hf1 -0.00021 -0.00004 0.00186
Hf2 0.00116 -0.00047 -0.00155
Hf3 0.00539 0.00078 -0.00633
Hf4 0.02533 -0.00443 -0.01807
Hf5 -0.00110 -0.00006 -0.00289
Hf6 -0.00247 0.00012 0.00165
Hf7 0.02008 -0.00251 0.00802
Hf8 -0.01450 -0.00158 0.00027
Hf9 0.00294 0.00120 0.00412
Hf10 -0.00122 -0.00016 0.00066
Hf11 0.00249 0.00068 0.00286
Hf12 0.00162 -0.00007 0.00350
Hf13 0.01287 -0.00422 -0.00366
Hf14 -0.00274 -0.00031 -0.00210
Hf15 0.03844 -0.00515 -0.02108
Hf16 0.00240 0.00005 -0.00123

Mo1 moved by 0.00001 0.00000 -0.01500; energy -298994.993718
Ga1 -0.00219 -0.00015 0.00089
Ga2 0.00196 0.00011 -0.00261
Mo1 -0.02130 -0.00004 0.14132
Mo2 0.00192 -0.00090 -0.00012
Mo3 -0.00992 0.00005 -0.05399
Mo4 -0.00701 -0.00038 -0.00784
Mo5 -0.00544 0.00000 -0.01969
Mo6 0.01279 0.00036 0.00637
Mo7 -0.00119 0.00077 0.00216
Mo8 0.00606 0.00000 0.00381
Hf1 -0.00056 -0.00004 0.00083
Hf2 0.00268 -0.00033 -0.00021
Hf3 0.00400 0.00015 -0.00016
Hf4 0.02791 0.00006 -0.02515
Hf5 0.00186 0.00004 0.00159
Hf6 -0.00257 0.00031 0.00105
Hf7 -0.01753 0.00005 0.01342
Hf8 0.01053 0.00042 -0.01751
Hf9 -0.00694 0.00010 -0.01441
Hf10 0.00187 -0.00025 0.00158
Hf11 -0.00252 0.00017 -0.00646
Hf12 -0.00095 -0.00002 0.00182
Hf13 -0.00063 -0.00018 -0.01745
Hf14 -0.00260 -0.00033 -0.00095
Hf15 0.01025 0.00020 -0.00979
Hf16 -0.00048 -0.00017 0.00151

Mo1 moved by -0.00001 0.00000 0.01500; energy -298994.994468
Ga1 -0.00160 -0.00006 0.00263
Ga2 0.00192 0.00010 -0.00094
Mo1 0.01498 0.00007 -0.13664
Mo2 0.00044 -0.00061 -0.00436
Mo3 0.00977 -0.00018 0.05318
Mo4 0.00724 0.00014 0.00525
Mo5 0.01042 -0.00001 0.01171
Mo6 -0.01326 -0.00013 -0.00358
Mo7 -0.00113 0.00071 0.00214
Mo8 -0.00317 0.00014 0.00090
Hf1 0.00063 0.00001 0.00136
Hf2 0.00103 -0.00040 -0.00259
Hf3 -0.00555 0.00030 -0.00098
Hf4 -0.02894 -0.00017 0.02117
Hf5 -0.00206 0.00001 -0.00383
Hf6 -0.00112 0.00042 0.00183
Hf7 0.01443 -0.00043 -0.00838
Hf8 -0.00531 0.00003 0.02322
Hf9 0.00757 0.00010 0.00912
Hf10 -0.00025 -0.00021 -0.00037
Hf11 0.00582 0.00023 0.00165
Hf12 0.00018 -0.00020 0.00341
Hf13 -0.00228 -0.00028 0.01156
Hf14 -0.00284 -0.00011 -0.00345
Hf15 -0.00714 0.00027 0.01398
Hf16 0.00022 0.00026 0.00199

Mo2 moved by 0.00000 -0.01500 0.00000; energy -298994.993768
Ga1 -0.00177 -0.00694 0.00176
Ga2 0.00188 -0.00079 -0.00172
Mo1 -0.00239 0.00238 0.00373
Mo2 0.00139 0.18188 -0.00228
Mo3 -0.00133 0.00183 -0.00211
Mo4 0.00025 0.00201 -0.00143
Mo5 0.00240 0.00040 -0.00381
Mo6 -0.00023 0.00064 0.00148
Mo7 -0.00106 0.00203 0.00222
Mo8 0.00119 -0.00116 0.00228
Hf1 0.00013 -0.00211 0.00117
Hf2 0.00185 0.00070 -0.00152
Hf3 -0.00123 -0.04931 -0.00128
Hf4 0.00011 -0.00484 -0.00176
Hf5 -0.00114 -0.04428 -0.00060
Hf6 -0.00127 -0.04139 0.00228
Hf7 -0.00172 0.00131 0.00230
Hf8 0.00334 -0.03372 0.00171
Hf9 0.00014 -0.00424 -0.00275
Hf10 0.00069 -0.00217 0.00045
Hf11 0.00182 0.00000 -0.00238
Hf12 -0.00023 0.00048 0.00272
Hf13 -0.00141 -0.00173 -0.00271
Hf14 -0.00274 0.00078 -0.00225
Hf15 0.00134 -0.00154 0.00274
Hf16 0.00001 -0.00020 0.00176

Mo2 moved by 0.00000 0.01500 0.00000; energy -298994.993744
Ga1 -0.00179 0.00674 0.00178
Ga2 0.00194 0.00099 -0.00172
Mo1 -0.00249 -0.00236 0.00402
Mo2 0.00129 -0.18335 -0.00224
Mo3 -0.00146 -0.00197 -0.00246
Mo4 0.00040 -0.00225 -0.00149
Mo5 0.00234 -0.00042 -0.00388
Mo6 -0.00036 -0.00040 0.00141
Mo7 -0.00100 -0.00054 0.00198
Mo8 0.00143 0.00130 0.00238
Hf1 -0.00001 0.00207 0.00121
Hf2 0.00181 -0.00143 -0.00152
Hf3 -0.00139 0.04975 -0.00150
Hf4 0.00002 0.00475 -0.00171
Hf5 -0.00101 0.04431 -0.00048
Hf6 -0.00117 0.04212 0.00224
Hf7 -0.00163 -0.00170 0.00240
Hf8 0.00351 0.03417 0.00191
Hf9 0.00029 0.00446 -0.00262
Hf10 0.00074 0.00173 0.00073
Hf11 0.00168 0.00039 -0.00237
Hf12 -0.00041 -0.00069 0.00256
Hf13 -0.00126 0.00126 -0.00274
Hf14 -0.00278 -0.00123 -0.00219
Hf15 0.00140 0.00201 0.00265
Hf16 -0.00009 0.00029 0.00166

Mo2 moved by -0.01472 0.00288 0.00000; energy -298994.994050
Ga1 0.00349 0.00117 0.00366
Ga2 0.00109 0.00030 -0.00328
Mo1 -0.00525 -0.00038 0.00451
Mo2 0.13209 -0.03577 0.00087
Mo3 -0.00940 -0.00046 0.00905
Mo4 -0.00082 -0.00066 -0.00262
Mo5 0.00262 0.00001 -0.00388
Mo6 -0.00131 0.00007 0.00225
Mo7 -0.00321 0.00046 0.00280
Mo8 0.00133 0.00019 0.00257
Hf1 0.00574 0.00035 0.00468
Hf2 -0.00653 -0.00061 0.00067
Hf3 -0.02624 0.00991 -0.01560
Hf4 0.00803 0.00101 -0.00135
Hf5 -0.04114 0.00883 0.01189
Hf6 -0.02797 0.00824 -0.01064
Hf7 -0.00392 -0.00057 -0.00172
Hf8 -0.02816 0.00656 0.00095
Hf9 0.00016 0.00090 -0.00048
Hf10 0.00149 0.00022 0.00104
Hf11 0.00167 0.00029 -0.00224
Hf12 -0.00164 -0.00022 0.00117
Hf13 -0.00073 0.00002 -0.00316
Hf14 -0.00335 -0.00043 -0.00487
Hf15 0.00202 0.00059 0.00233
Hf16 -0.00007 0.00001 0.00141

Mo2 moved by 0.01472 -0.00288 0.00000; energy -298994.994202
Ga1 -0.00709 -0.00143 -0.00002
Ga2 0.00277 -0.00010 -0.00032
Mo1 0.00043 0.00044 0.00299
Mo2 -0.13019 0.03415 -0.00589
Mo3 0.00647 0.00037 -0.01353
Mo4 0.00133 0.00043 -0.00039
Mo5 0.00214 -0.00002 -0.00380
Mo6 0.00082 0.00016 0.00075
Mo7 0.00091 0.00101 0.00162
Mo8 0.00132 -0.00005 0.00207
Hf1 -0.00541 -0.00039 -0.00262
Hf2 0.01060 -0.00015 -0.00364
Hf3 0.02460 -0.00908 0.01351
Hf4 -0.00775 -0.00114 -0.00195
Hf5 0.03899 -0.00813 -0.01249
Hf6 0.02467 -0.00786 0.01443
Hf7 0.00053 0.00016 0.00652
Hf8 0.03487 -0.00654 0.00246
Hf9 0.00066 -0.00071 -0.00483
Hf10 -0.00002 -0.00067 0.00019
Hf11 0.00183 0.00009 -0.00249
Hf12 0.00086 0.00000 0.00413
Hf13 -0.00197 -0.00047 -0.00229
Hf14 -0.00204 -0.00002 0.00044
Hf15 0.00064 -0.00015 0.00318
Hf16 0.00001 0.00007 0.00197

Mo2 moved by 0.00001 0.00000 -0.01500; energy -298994.994222
Ga1 -0.00071 -0.00010 -0.00157
Ga2 -0.00039 0.00007 -0.00572
Mo1 -0.00406 0.00003 0.00591
Mo2 0.00408 -0.00075 0.12930
Mo3 0.00805 0.00005 -0.01168
Mo4 0.00245 -0.00018 0.00145
Mo5 0.00264 -0.00007 -0.00378
Mo6 -0.00063 0.00024 0.00004
Mo7 -0.00063 0.00087 0.00170
Mo8 0.00090 0.00016 0.00169
Hf1 -0.00036 0.00004 0.00008
Hf2 0.00291 -0.00045 -0.00890
Hf3 -0.01199 0.00023 -0.03403
Hf4 -0.00292 -0.00007 -0.00606
Hf5 0.01249 -0.00001 -0.01894
Hf6 -0.02147 0.00036 -0.03585
Hf7 -0.01084 -0.00034 -0.00691
Hf8 0.02270 0.00015 -0.01145
Hf9 -0.00208 0.00017 0.00298
Hf10 0.00032 -0.00030 -0.00018
Hf11 0.00166 0.00031 -0.00222
Hf12 -0.00073 -0.00015 0.00279
Hf13 -0.00090 -0.00029 -0.00256
Hf14 -0.00331 -0.00026 -0.00404
Hf15 0.00262 0.00024 0.00424
Hf16 0.00019 0.00006 0.00371

Mo2 moved by -0.00001 0.00000 0.01500; energy -298994.994071
Ga1 -0.00295 -0.00011 0.00515
Ga2 0.00420 0.00014 0.00220
Mo1 -0.00076 -0.00002 0.00167
Mo2 -0.00263 -0.00073 -0.13517
Mo3 -0.01074 -0.00019 0.00711
Mo4 -0.00190 -0.00006 -0.00445
Mo5 0.00208 0.00004 -0.00380
Mo6 0.00008 0.00000 0.00291
Mo7 -0.00189 0.00063 0.00256
Mo8 0.00184 0.00000 0.00288
Hf1 0.00087 -0.00008 0.00203
Hf2 0.00088 -0.00029 0.00586
Hf3 0.00901 0.00022 0.03189
Hf4 0.00304 -0.00002 0.00291
Hf5 -0.01376 0.00005 0.01668
Hf6 0.01975 0.00037 0.04126
Hf7 0.00736 -0.00004 0.01156
Hf8 -0.01606 0.00030 0.01547
Hf9 0.00270 0.00005 -0.00791
Hf10 0.00120 -0.00015 0.00134
Hf11 0.00182 0.00007 -0.00259
Hf12 -0.00002 -0.00006 0.00265
Hf13 -0.00177 -0.00017 -0.00286
Hf14 -0.00213 -0.00020 -0.00029
Hf15 0.00009 0.00022 0.00124
Hf16 -0.00031 0.00004 -0.00030

Mo3 moved by 0.00000 -0.01500 0.00000; energy -298994.994236
Ga1 -0.00202 -0.00349 0.00176
Ga2 0.00192 -0.00034 -0.00175
Mo1 -0.00304 -0.02005 0.00301
Mo2 0.00109 0.00116 -0.00201
Mo3 -0.00130 0.11776 -0.00233
Mo4 0.00040 0.00422 -0.00135
Mo5 0.00237 0.00177 -0.00393
Mo6 -0.00011 0.00293 0.00150
Mo7 -0.00129 -0.00048 0.00226
Mo8 0.00135 -0.00097 0.00223
Hf1 0.00004 -0.00035 0.00099
Hf2 0.00193 0.00141 -0.00133
Hf3 -0.00068 -0.00361 -0.00049
Hf4 -0.00004 -0.01225 -0.00187
Hf5 -0.00002 -0.00055 -0.00134
Hf6 -0.00190 0.00078 0.00138
Hf7 -0.00136 -0.02513 0.00215
Hf8 0.00278 -0.02101 0.00248
Hf9 0.00060 -0.02937 -0.00175
Hf10 0.00078 0.00049 0.00056
Hf11 0.00157 -0.00208 -0.00242
Hf12 -0.00016 -0.00064 0.00260
Hf13 -0.00124 -0.00008 -0.00264
Hf14 -0.00279 0.00085 -0.00221
Hf15 0.00125 -0.01010 0.00282
Hf16 -0.00012 -0.00085 0.00173

Mo3 moved by 0.00000 0.01500 0.00000; energy -298994.994244
Ga1 -0.00181 0.00328 0.00176
Ga2 0.00190 0.00055 -0.00177
Mo1 -0.00320 0.02007 0.00279
Mo2 0.00119 -0.00265 -0.00224
Mo3 -0.00098 -0.11789 -0.00243
Mo4 0.00016 -0.00446 -0.00153
Mo5 0.00248 -0.00180 -0.00379
Mo6 -0.00036 -0.00270 0.00148
Mo7 -0.00106 0.00197 0.00210
Mo8 0.00140 0.00112 0.00244
Hf1 0.00007 0.00032 0.00122
Hf2 0.00180 -0.00213 -0.00137
Hf3 -0.00068 0.00406 -0.00049
Hf4 0.00020 0.01216 -0.00183
Hf5 -0.00020 0.00058 -0.00120
Hf6 -0.00188 -0.00006 0.00150
Hf7 -0.00153 0.02476 0.00228
Hf8 0.00259 0.02146 0.00245
Hf9 0.00047 0.02958 -0.00186
Hf10 0.00071 -0.00093 0.00061
Hf11 0.00194 0.00248 -0.00238
Hf12 -0.00049 0.00042 0.00262
Hf13 -0.00134 -0.00041 -0.00266
Hf14 -0.00263 -0.00130 -0.00222
Hf15 0.00123 0.01059 0.00290
Hf16 0.00002 0.00094 0.00163

Mo3 moved by -0.01472 0.00288 0.00000; energy -298994.993900
Ga1 -0.00514 0.00051 0.00183
Ga2 0.00150 0.00019 -0.00179
Mo1 -0.05104 0.00417 -0.00671
Mo2 -0.00656 -0.00107 0.00696
Mo3 0.15269 -0.02287 -0.01831
Mo4 -0.00771 -0.00114 0.01082
Mo5 0.00337 -0.00036 0.00065
Mo6 -0.00212 -0.00015 -0.00117
Mo7 -0.00115 0.00087 0.00162
Mo8 -0.00029 0.00025 0.00333
Hf1 0.00179 -0.00002 0.00391
Hf2 0.00038 -0.00067 -0.00448
Hf3 -0.00461 0.00102 0.00055
Hf4 -0.01703 0.00224 -0.00096
Hf5 -0.00303 0.00017 -0.00855
Hf6 -0.00178 0.00031 0.00150
Hf7 -0.02939 0.00439 0.01263
Hf8 -0.03540 0.00443 0.01962
Hf9 -0.00733 0.00576 -0.00963
Hf10 0.00048 -0.00027 0.00096
Hf11 0.00331 0.00048 -0.00228
Hf12 -0.00020 -0.00006 0.00248
Hf13 -0.00285 -0.00019 -0.01207
Hf14 -0.00267 -0.00033 -0.00352
Hf15 0.01271 0.00215 0.00156
Hf16 0.00205 0.00016 0.00104

Mo3 moved by 0.01472 -0.00288 0.00000; energy -298994.994030
Ga1 0.00132 -0.00071 0.00183
Ga2 0.00238 0.00002 -0.00176
Mo1 0.04490 -0.00381 0.01270
Mo2 0.00928 -0.00047 -0.01142
Mo3 -0.15474 0.02258 0.01422
Mo4 0.00823 0.00095 -0.01345
Mo5 0.00151 0.00029 -0.00843
Mo6 0.00154 0.00043 0.00400
Mo7 -0.00116 0.00063 0.00258
Mo8 0.00325 -0.00009 0.00146
Hf1 -0.00169 -0.00003 -0.00168
Hf2 0.00331 -0.00008 0.00179
Hf3 0.00312 -0.00059 -0.00168
Hf4 0.01616 -0.00232 -0.00300
Hf5 0.00272 -0.00010 0.00628
Hf6 -0.00202 0.00041 0.00142
Hf7 0.02766 -0.00511 -0.00875
Hf8 0.04020 -0.00367 -0.01411
Hf9 0.00819 -0.00573 0.00527
Hf10 0.00106 -0.00020 0.00018
Hf11 0.00008 -0.00010 -0.00243
Hf12 -0.00053 -0.00016 0.00276
Hf13 0.00028 -0.00024 0.00691
Hf14 -0.00280 -0.00013 -0.00082
Hf15 -0.01005 -0.00170 0.00383
Hf16 -0.00221 -0.00006 0.00229

Mo3 moved by 0.00001 0.00000 -0.01500; energy -298994.994260
Ga1 -0.00286 -0.00005 0.00881
Ga2 0.00178 0.00009 -0.00214
Mo1 -0.01244 0.00016 -0.05173
Mo2 0.01287 -0.00057 -0.01152
Mo3 -0.01743 -0.00003 0.12672
Mo4 0.00596 -0.00020 0.00058
Mo5 0.00664 0.00012 -0.00228
Mo6 -0.00308 0.00003 -0.00107
Mo7 -0.00092 0.00070 0.00153
Mo8 0.00233 -0.00003 0.00438
Hf1 0.00139 0.00005 0.00511
Hf2 0.00191 -0.00034 -0.00216
Hf3 -0.00551 0.00014 -0.00078
Hf4 -0.01440 0.00001 0.01192
Hf5 -0.00862 -0.00004 -0.00877
Hf6 -0.00280 0.00031 0.00451
Hf7 0.02505 -0.00049 -0.01995
Hf8 0.01381 0.00021 -0.00706
Hf9 -0.00519 0.00020 -0.02380
Hf10 0.00022 -0.00023 -0.00021
Hf11 0.00296 0.00016 0.00084
Hf12 -0.00033 -0.00010 0.00210
Hf13 -0.01042 -0.00030 -0.01306
Hf14 -0.00431 -0.00021 -0.00380
Hf15 0.01273 0.00026 -0.01971
Hf16 0.00064 0.00017 0.00154

Mo3 moved by -0.00001 0.00000 0.01500; energy -298994.994078
Ga1 -0.00085 -0.00015 -0.00533
Ga2 0.00206 0.00012 -0.00131
Mo1 0.00515 -0.00011 0.05548
Mo2 -0.01020 -0.00093 0.00726
Mo3 0.01590 -0.00012 -0.12914
Mo4 -0.00563 -0.00004 -0.00311
Mo5 -0.00190 -0.00013 -0.00519
Mo6 0.00237 0.00020 0.00382
Mo7 -0.00140 0.00079 0.00272
Mo8 0.00047 0.00017 0.00009
Hf1 -0.00130 -0.00008 -0.00302
Hf2 0.00184 -0.00039 -0.00041
Hf3 0.00435 0.00032 -0.00051
Hf4 0.01417 -0.00012 -0.01552
Hf5 0.00828 0.00008 0.00644
Hf6 -0.00099 0.00041 -0.00167
Hf7 -0.02763 0.00010 0.02494
Hf8 -0.00877 0.00025 0.01239
Hf9 0.00632 0.00001 0.01995
Hf10 0.00127 -0.00021 0.00130
Hf11 0.00048 0.00022 -0.00554
Hf12 -0.00038 -0.00011 0.00327
Hf13 0.00802 -0.00014 0.00810
Hf14 -0.00113 -0.00023 -0.00060
Hf15 -0.00984 0.00017 0.02375
Hf16 -0.00065 -0.00008 0.00186

Mo4 moved by 0.00000 -0.01500 0.00000; energy -298994.994177
Ga1 -0.00183 -0.00011 0.00175
Ga2 0.00188 0.00016 -0.00179
Mo1 -0.00211 0.00025 0.00356
Mo2 0.00097 0.00138 -0.00222
Mo3 -0.00159 0.00427 -0.00241
Mo4 0.00048 0.12866 -0.00142
Mo5 0.00239 0.00402 -0.00358
Mo6 -0.00100 -0.03534 0.00052
Mo7 -0.00114 0.00126 0.00225
Mo8 0.00160 0.00289 0.00228
Hf1 0.00011 0.00001 0.00103
Hf2 0.00187 0.00014 -0.00147
Hf3 -0.00065 -0.00415 -0.00034
Hf4 0.00056 -0.03077 -0.00080
Hf5 -0.00010 -0.00170 -0.00107
Hf6 -0.00184 -0.00020 0.00142
Hf7 -0.00200 -0.02559 0.00256
Hf8 0.00263 0.00222 0.00224
Hf9 0.00033 -0.00106 -0.00257
Hf10 0.00072 0.00166 0.00049
Hf11 0.00152 -0.00927 -0.00230
Hf12 -0.00042 0.00032 0.00264
Hf13 -0.00073 -0.02437 -0.00275
Hf14 -0.00277 -0.00313 -0.00225
Hf15 0.00113 -0.01262 0.00259
Hf16 0.00000 0.00108 0.00163

Mo4 moved by 0.00000 0.01500 0.00000; energy -298994.994156
Ga1 -0.00199 -0.00010 0.00177
Ga2 0.00196 0.00005 -0.00173
Mo1 -0.00238 -0.00024 0.00409
Mo2 0.00126 -0.00287 -0.00210
Mo3 -0.00117 -0.00442 -0.00224
Mo4 0.00042 -0.12890 -0.00078
Mo5 0.00238 -0.00403 -0.00406
Mo6 -0.00110 0.03558 0.00014
Mo7 -0.00125 0.00022 0.00201
Mo8 0.00109 -0.00274 0.00245
Hf1 -0.00003 -0.00004 0.00116
Hf2 0.00186 -0.00087 -0.00134
Hf3 -0.00085 0.00460 -0.00057
Hf4 0.00055 0.03069 -0.00140
Hf5 -0.00001 0.00174 -0.00110
Hf6 -0.00185 0.00093 0.00135
Hf7 -0.00202 0.02520 0.00265
Hf8 0.00261 -0.00177 0.00208
Hf9 0.00027 0.00127 -0.00277
Hf10 0.00090 -0.00211 0.00055
Hf11 0.00182 0.00966 -0.00220
Hf12 -0.00023 -0.00053 0.00264
Hf13 -0.00115 0.02389 -0.00280
Hf14 -0.00260 0.00267 -0.00220
Hf15 0.00166 0.01310 0.00260
Hf16 -0.00017 -0.00099 0.00178

Mo4 moved by -0.01472 0.00288 0.00000; energy -298994.993994
Ga1 -0.00193 -0.00011 0.00284
Ga2 0.00133 0.00010 -0.00181
Mo1 -0.00888 -0.00026 -0.00313
Mo2 0.00008 -0.00123 0.00003
Mo3 -0.00923 -0.00080 0.00333
Mo4 0.15608 -0.02482 -0.00171
Mo5 -0.00384 -0.00087 0.00903
Mo6 -0.06079 0.00716 -0.01747
Mo7 -0.00218 0.00071 0.00180
Mo8 -0.00053 -0.00032 -0.00032
Hf1 0.00103 -0.00004 0.00245
Hf2 0.00202 -0.00047 -0.00112
Hf3 0.00026 0.00109 -0.00579
Hf4 -0.01579 0.00587 -0.00411
Hf5 0.00035 0.00038 -0.00249
Hf6 -0.00219 0.00046 -0.00061
Hf7 -0.03211 0.00470 0.02493
Hf8 0.00315 -0.00026 -0.00316
Hf9 0.00113 0.00036 -0.00071
Hf10 0.00291 -0.00066 0.00494
Hf11 0.01456 0.00218 -0.00553
Hf12 0.00140 -0.00025 0.00117
Hf13 -0.02300 0.00424 0.00746
Hf14 -0.00283 0.00032 -0.00146
Hf15 -0.02020 0.00258 -0.00203
Hf16 -0.00079 -0.00007 -0.00653

Mo4 moved by 0.01472 -0.00288 0.00000; energy -298994.993900
Ga1 -0.00192 -0.00010 0.00066
Ga2 0.00252 0.00011 -0.00169
Mo1 0.00460 0.00021 0.01080
Mo2 0.00220 -0.00026 -0.00427
Mo3 0.00659 0.00064 -0.00805
Mo4 -0.15521 0.02446 -0.00011
Mo5 0.00856 0.00089 -0.01647
Mo6 0.05901 -0.00652 0.01863
Mo7 -0.00005 0.00078 0.00254
Mo8 0.00318 0.00051 0.00501
Hf1 -0.00096 0.00001 -0.00033
Hf2 0.00173 -0.00026 -0.00172
Hf3 -0.00187 -0.00059 0.00462
Hf4 0.01634 -0.00625 0.00143
Hf5 -0.00040 -0.00035 0.00037
Hf6 -0.00154 0.00026 0.00343
Hf7 0.02777 -0.00477 -0.01939
Hf8 0.00226 0.00070 0.00758
Hf9 -0.00043 -0.00016 -0.00456
Hf10 -0.00132 0.00018 -0.00374
Hf11 -0.01115 -0.00180 0.00053
Hf12 -0.00203 0.00004 0.00406
Hf13 0.02217 -0.00505 -0.01359
Hf14 -0.00268 -0.00078 -0.00294
Hf15 0.02178 -0.00210 0.00717
Hf16 0.00087 0.00021 0.01002

Mo4 moved by 0.00001 0.00000 -0.01500; energy -298994.993976
Ga1 -0.00081 -0.00006 0.00143
Ga2 0.00135 0.00008 -0.00146
Mo1 -0.01357 0.00015 -0.00301
Mo2 0.00003 -0.00072 0.00083
Mo3 0.01102 0.00003 -0.00046
Mo4 0.00004 -0.00044 0.14235
Mo5 0.01106 -0.00015 0.00143
Mo6 -0.01993 0.00031 -0.06418
Mo7 -0.00037 0.00078 0.00073
Mo8 -0.00131 0.00008 -0.00017
Hf1 -0.00020 -0.00009 0.00083
Hf2 0.00171 -0.00041 -0.00082
Hf3 -0.00151 0.00015 -0.00186
Hf4 -0.00085 -0.00010 -0.01536
Hf5 0.00038 0.00001 -0.00237
Hf6 -0.00186 0.00044 0.00085
Hf7 0.00596 -0.00033 -0.00862
Hf8 -0.00383 0.00011 -0.00557
Hf9 0.00034 0.00024 -0.00370
Hf10 0.00141 -0.00026 0.00146
Hf11 0.01022 0.00044 -0.02107
Hf12 0.00107 -0.00019 0.00200
Hf13 0.02340 -0.00040 -0.02648
Hf14 -0.00173 -0.00016 0.00198
Hf15 -0.01337 0.00038 0.01229
Hf16 -0.00863 0.00013 -0.01106

Mo4 moved by -0.00001 0.00000 0.01500; energy -298994.994150
Ga1 -0.00306 -0.00015 0.00209
Ga2 0.00250 0.00013 -0.00206
Mo1 0.00910 -0.00010 0.01012
Mo2 0.00229 -0.00078 -0.00507
Mo3 -0.01375 -0.00016 -0.00416
Mo4 0.00208 0.00021 -0.14215
Mo5 -0.00639 0.00015 -0.00852
Mo6 0.01667 -0.00007 0.06343
Mo7 -0.00191 0.00071 0.00361
Mo8 0.00393 0.00005 0.00472
Hf1 0.00024 0.00006 0.00131
Hf2 0.00203 -0.00032 -0.00201
Hf3 -0.00032 0.00030 0.00058
Hf4 0.00152 -0.00001 0.01262
Hf5 -0.00049 0.00003 0.00028
Hf6 -0.00181 0.00029 0.00192
Hf7 -0.00990 -0.00007 0.01443
Hf8 0.00932 0.00034 0.01003
Hf9 0.00036 -0.00003 -0.00157
Hf10 0.00009 -0.00019 -0.00018
Hf11 -0.00648 -0.00006 0.01506
Hf12 -0.00170 -0.00002 0.00332
Hf13 -0.02510 -0.00006 0.02138
Hf14 -0.00368 -0.00029 -0.00647
Hf15 0.01553 0.00006 -0.00731
Hf16 0.00893 -0.00002 0.01461

Hf1 moved by 0.00000 -0.01500 0.00000; energy -298994.994333
Ga1 -0.00196 -0.00006 0.00175
Ga2 0.00198 -0.00235 -0.00181
Mo1 -0.00238 -0.00012 0.00384
Mo2 0.00120 -0.00283 -0.00215
Mo3 -0.00143 -0.00041 -0.00230
Mo4 0.00025 -0.00010 -0.00157
Mo5 0.00240 -0.00042 -0.00383
Mo6 -0.00021 -0.00160 0.00146
Mo7 -0.00217 -0.04355 0.00280
Mo8 0.00143 -0.00049 0.00222
Hf1 0.00065 0.10585 0.00089
Hf2 0.00204 -0.00439 -0.00136
Hf3 -0.00071 -0.00087 -0.00047
Hf4 0.00002 0.00071 -0.00170
Hf5 -0.00037 -0.02367 -0.00139
Hf6 -0.00152 -0.02028 0.00118
Hf7 -0.00179 0.00016 0.00235
Hf8 0.00269 0.00199 0.00223
Hf9 0.00040 0.00132 -0.00262
Hf10 0.00082 0.00231 0.00042
Hf11 0.00174 0.00031 -0.00240
Hf12 -0.00018 -0.01940 0.00282
Hf13 -0.00132 0.00015 -0.00263
Hf14 -0.00278 0.00707 -0.00214
Hf15 0.00137 0.00129 0.00267
Hf16 -0.00014 -0.00061 0.00174

Hf1 moved by 0.00000 0.01500 0.00000; energy -298994.994334
Ga1 -0.00192 -0.00014 0.00176
Ga2 0.00194 0.00256 -0.00179
Mo1 -0.00239 0.00015 0.00388
Mo2 0.00127 0.00134 -0.00227
Mo3 -0.00131 0.00027 -0.00244
Mo4 0.00029 -0.00015 -0.00142
Mo5 0.00240 0.00040 -0.00386
Mo6 -0.00029 0.00184 0.00148
Mo7 -0.00215 0.04504 0.00286
Mo8 0.00138 0.00063 0.00234
Hf1 0.00060 -0.10587 0.00069
Hf2 0.00207 0.00367 -0.00136
Hf3 -0.00067 0.00131 -0.00065
Hf4 0.00006 -0.00080 -0.00172
Hf5 -0.00049 0.02370 -0.00136
Hf6 -0.00158 0.02100 0.00127
Hf7 -0.00172 -0.00055 0.00242
Hf8 0.00271 -0.00154 0.00228
Hf9 0.00035 -0.00110 -0.00252
Hf10 0.00067 -0.00276 0.00051
Hf11 0.00168 0.00007 -0.00230
Hf12 -0.00007 0.01919 0.00285
Hf13 -0.00135 -0.00061 -0.00276
Hf14 -0.00275 -0.00752 -0.00226
Hf15 0.00132 -0.00083 0.00275
Hf16 -0.00005 0.00069 0.00162

Hf1 moved by -0.01472 0.00288 0.00000; energy -298994.994352
Ga1 -0.00520 -0.00012 0.00128
Ga2 0.00460 0.00056 -0.00051
Mo1 -0.00213 -0.00005 0.00328
Mo2 0.00673 -0.00027 -0.00284
Mo3 0.00039 -0.00002 -0.00103
Mo4 0.00127 -0.00006 -0.00169
Mo5 0.00340 0.00004 -0.00188
Mo6 0.00008 0.00040 0.00191
Mo7 -0.04221 0.00951 0.01576
Mo8 -0.00150 0.00026 -0.00604
Hf1 0.12081 -0.02050 0.00056
Hf2 -0.02721 0.00036 -0.01638
Hf3 -0.00069 0.00039 -0.00023
Hf4 0.00015 -0.00018 -0.00166
Hf5 -0.00700 0.00476 -0.01342
Hf6 -0.02943 0.00415 0.00846
Hf7 -0.00136 -0.00020 0.00228
Hf8 0.00125 -0.00016 0.00485
Hf9 -0.00146 -0.00012 -0.00461
Hf10 0.00908 -0.00063 0.02597
Hf11 0.00049 0.00018 -0.00363
Hf12 -0.01870 0.00352 -0.01629
Hf13 -0.00205 -0.00031 -0.00302
Hf14 -0.00813 -0.00172 0.00526
Hf15 0.00159 0.00009 0.00304
Hf16 -0.00277 0.00010 0.00058

Hf1 moved by 0.01472 -0.00288 0.00000; energy -298994.994096
Ga1 0.00135 -0.00009 0.00221
Ga2 -0.00082 -0.00039 -0.00302
Mo1 -0.00262 0.00006 0.00443
Mo2 -0.00447 -0.00121 -0.00162
Mo3 -0.00310 -0.00012 -0.00365
Mo4 -0.00074 -0.00018 -0.00129
Mo5 0.00138 -0.00008 -0.00573
Mo6 -0.00063 -0.00017 0.00105
Mo7 0.03793 -0.00734 -0.00998
Mo8 0.00422 -0.00013 0.01054
Hf1 -0.11829 0.02002 0.00063
Hf2 0.02940 -0.00112 0.01308
Hf3 -0.00078 0.00003 -0.00096
Hf4 -0.00006 0.00010 -0.00174
Hf5 0.00687 -0.00444 0.01128
Hf6 0.02645 -0.00369 -0.00592
Hf7 -0.00215 -0.00019 0.00247
Hf8 0.00420 0.00061 -0.00045
Hf9 0.00219 0.00032 -0.00064
Hf10 -0.00763 0.00027 -0.02486
Hf11 0.00296 0.00020 -0.00106
Hf12 0.01866 -0.00388 0.02204
Hf13 -0.00057 -0.00015 -0.00245
Hf14 0.00246 0.00122 -0.00946
Hf15 0.00110 0.00037 0.00239
Hf16 0.00270 -0.00001 0.00271

Hf1 moved by 0.00001 0.00000 -0.01500; energy -298994.993948
Ga1 -0.00106 -0.00010 0.00023
Ga2 0.00520 0.00012 -0.00228
Mo1 -0.00318 0.00007 0.00359
Mo2 0.00490 -0.00076 -0.00314
Mo3 0.00151 -0.00019 0.00172
Mo4 0.00167 -0.00019 -0.00171
Mo5 0.00428 0.00013 -0.00113
Mo6 -0.00171 0.00013 0.00017
Mo7 0.01083 0.00068 -0.01579
Mo8 -0.00621 0.00000 -0.00521
Hf1 0.00048 0.00007 0.16307
Hf2 0.00457 -0.00034 0.00718
Hf3 -0.00005 0.00032 -0.00079
Hf4 0.00164 -0.00012 -0.00251
Hf5 -0.01313 0.00000 -0.04944
Hf6 0.00729 0.00039 -0.01180
Hf7 -0.00240 -0.00020 0.00235
Hf8 0.00040 0.00024 -0.00027
Hf9 -0.00460 0.00014 -0.01043
Hf10 -0.00201 -0.00035 -0.04714
Hf11 0.00340 0.00021 -0.00137
Hf12 -0.01501 -0.00020 -0.01802
Hf13 -0.00210 -0.00023 -0.00306
Hf14 0.00614 -0.00018 -0.00900
Hf15 0.00168 0.00026 0.00273
Hf16 -0.00257 0.00008 0.00204

Hf1 moved by -0.00001 0.00000 0.01500; energy -298994.993898
Ga1 -0.00285 -0.00010 0.00329
Ga2 -0.00123 0.00009 -0.00126
Mo1 -0.00156 -0.00005 0.00412
Mo2 -0.00253 -0.00072 -0.00120
Mo3 -0.00413 0.00004 -0.00643
Mo4 -0.00112 -0.00006 -0.00122
Mo5 0.00047 -0.00014 -0.00656
Mo6 0.00120 0.00010 0.00282
Mo7 -0.01401 0.00081 0.01983
Mo8 0.00892 0.00015 0.01001
Hf1 0.00072 -0.00011 -0.16179
Hf2 -0.00089 -0.00039 -0.00978
Hf3 -0.00142 0.00013 -0.00045
Hf4 -0.00153 0.00003 -0.00097
Hf5 0.01204 0.00003 0.04555
Hf6 -0.01077 0.00034 0.01475
Hf7 -0.00113 -0.00018 0.00242
Hf8 0.00504 0.00022 0.00461
Hf9 0.00527 0.00007 0.00537
Hf10 0.00333 -0.00009 0.05082
Hf11 -0.00013 0.00017 -0.00349
Hf12 0.01506 -0.00002 0.02363
Hf13 -0.00057 -0.00023 -0.00235
Hf14 -0.01187 -0.00028 0.00446
Hf15 0.00097 0.00021 0.00271
Hf16 0.00271 0.00000 0.00112

Hf2 moved by 0.00000 -0.01500 0.00000; energy -298994.994425
Ga1 -0.00219 -0.01671 0.00130
Ga2 0.00148 -0.01719 -0.00147
Mo1 -0.00237 -0.00053 0.00387
Mo2 0.00104 0.00032 -0.00211
Mo3 -0.00126 0.00170 -0.00234
Mo4 0.00025 0.00039 -0.00153
Mo5 0.00235 -0.00150 -0.00391
Mo6 -0.00026 -0.00044 0.00158
Mo7 -0.00063 -0.04102 0.00302
Mo8 0.00139 0.00049 0.00233
Hf1 -0.00004 -0.00405 0.00100
Hf2 0.00174 0.09399 -0.00186
Hf3 -0.00079 0.00157 -0.00051
Hf4 0.00005 0.00045 -0.00173
Hf5 0.00044 -0.02062 -0.00137
Hf6 -0.00168 -0.00068 0.00147
Hf7 -0.00176 -0.00032 0.00234
Hf8 0.00268 -0.00350 0.00219
Hf9 0.00026 0.00176 -0.00261
Hf10 0.00072 0.01132 0.00058
Hf11 0.00172 0.00002 -0.00240
Hf12 -0.00028 -0.00223 0.00271
Hf13 -0.00136 -0.00058 -0.00265
Hf14 -0.00278 -0.00480 -0.00222
Hf15 0.00136 0.00034 0.00266
Hf16 -0.00008 0.00185 0.00168

Hf2 moved by 0.00000 0.01500 0.00000; energy -298994.994420
Ga1 -0.00217 0.01651 0.00131
Ga2 0.00149 0.01739 -0.00145
Mo1 -0.00237 0.00056 0.00379
Mo2 0.00109 -0.00181 -0.00195
Mo3 -0.00135 -0.00184 -0.00239
Mo4 0.00026 -0.00063 -0.00144
Mo5 0.00242 0.00147 -0.00380
Mo6 -0.00025 0.00068 0.00143
Mo7 -0.00072 0.04252 0.00303
Mo8 0.00132 -0.00035 0.00242
Hf1 0.00002 0.00401 0.00094
Hf2 0.00167 -0.09472 -0.00178
Hf3 -0.00073 -0.00112 -0.00070
Hf4 0.00006 -0.00054 -0.00164
Hf5 0.00051 0.02066 -0.00143
Hf6 -0.00169 0.00140 0.00141
Hf7 -0.00170 -0.00006 0.00243
Hf8 0.00270 0.00395 0.00206
Hf9 0.00016 -0.00155 -0.00249
Hf10 0.00074 -0.01176 0.00054
Hf11 0.00171 0.00037 -0.00239
Hf12 -0.00036 0.00202 0.00264
Hf13 -0.00132 0.00012 -0.00276
Hf14 -0.00275 0.00435 -0.00224
Hf15 0.00132 0.00012 0.00275
Hf16 -0.00005 -0.00176 0.00170

Hf2 moved by -0.01472 0.00288 0.00000; energy -298994.993964
Ga1 -0.00945 0.00317 -0.01693
Ga2 -0.02973 0.00351 0.02278
Mo1 -0.00165 0.00011 0.00464
Mo2 -0.00746 -0.00091 -0.00118
Mo3 -0.00278 -0.00035 -0.00227
Mo4 0.00043 -0.00021 -0.00162
Mo5 0.00297 0.00027 -0.00455
Mo6 -0.00061 0.00023 0.00143
Mo7 -0.02746 0.00849 -0.01775
Mo8 0.00144 -0.00002 0.00148
Hf1 -0.02754 0.00075 0.00384
Hf2 0.14857 -0.01834 0.00217
Hf3 -0.00269 -0.00011 0.00002
Hf4 0.00110 -0.00015 -0.00181
Hf5 -0.02764 0.00387 0.00760
Hf6 -0.01917 0.00055 -0.00068
Hf7 -0.00190 -0.00019 0.00357
Hf8 0.00274 0.00095 0.00429
Hf9 -0.00030 -0.00025 -0.00063
Hf10 -0.00335 -0.00233 -0.00553
Hf11 0.00225 0.00020 -0.00326
Hf12 -0.00233 0.00030 -0.00002
Hf13 -0.00161 -0.00018 -0.00308
Hf14 0.00497 0.00070 0.00224
Hf15 0.00140 0.00021 0.00248
Hf16 -0.00018 -0.00027 0.00277

Hf2 moved by 0.01472 -0.00288 0.00000; energy -298994.994091
Ga1 0.00554 -0.00320 0.01997
Ga2 0.03279 -0.00302 -0.02531
Mo1 -0.00310 -0.00010 0.00303
Mo2 0.00966 -0.00054 -0.00319
Mo3 0.00014 0.00021 -0.00232
Mo4 0.00013 -0.00003 -0.00132
Mo5 0.00180 -0.00030 -0.00315
Mo6 0.00004 0.00001 0.00151
Mo7 0.02521 -0.00743 0.02272
Mo8 0.00122 0.00016 0.00324
Hf1 0.02908 -0.00076 -0.00147
Hf2 -0.14509 0.01773 -0.00599
Hf3 0.00121 0.00056 -0.00113
Hf4 -0.00101 0.00005 -0.00160
Hf5 0.02823 -0.00409 -0.01007
Hf6 0.01465 0.00014 0.00344
Hf7 -0.00160 -0.00020 0.00118
Hf8 0.00259 -0.00050 0.00005
Hf9 0.00095 0.00046 -0.00485
Hf10 0.00478 0.00193 0.00683
Hf11 0.00122 0.00019 -0.00147
Hf12 0.00166 -0.00053 0.00527
Hf13 -0.00110 -0.00028 -0.00236
Hf14 -0.01039 -0.00112 -0.00661
Hf15 0.00129 0.00025 0.00293
Hf16 0.00010 0.00037 0.00065

Hf2 moved by 0.00001 0.00000 -0.01500; energy -298994.994124
Ga1 -0.02602 -0.00012 -0.02496
Ga2 0.03109 0.00011 -0.01608
Mo1 -0.00223 -0.00004 0.00505
Mo2 0.00334 -0.00074 -0.00941
Mo3 -0.00455 -0.00005 -0.00328
Mo4 0.00055 -0.00019 -0.00088
Mo5 0.00213 -0.00014 -0.00426
Mo6 -0.00233 0.00016 0.00092
Mo7 -0.01316 0.00077 -0.03540
Mo8 0.00137 0.00001 0.00543
Hf1 -0.01484 -0.00003 0.00947
Hf2 0.00581 -0.00041 0.13260
Hf3 0.00210 0.00037 0.00036
Hf4 -0.00029 -0.00012 -0.00151
Hf5 0.00741 -0.00003 -0.01444
Hf6 -0.00400 0.00040 -0.00568
Hf7 -0.00180 -0.00026 0.00129
Hf8 0.00653 0.00018 0.00642
Hf9 0.00640 0.00012 -0.00940
Hf10 -0.00556 -0.00024 -0.01087
Hf11 0.00308 0.00031 -0.00012
Hf12 -0.00208 -0.00010 0.00187
Hf13 -0.00163 -0.00018 -0.00331
Hf14 0.00496 -0.00018 -0.02861
Hf15 0.00174 0.00032 0.00212
Hf16 0.00195 0.00009 0.00269

Hf2 moved by -0.00001 0.00000 0.01500; energy -298994.994123
Ga1 0.02137 -0.00009 0.02723
Ga2 -0.02788 0.00010 0.01283
Mo1 -0.00249 0.00006 0.00267
Mo2 -0.00107 -0.00075 0.00534
Mo3 0.00183 -0.00009 -0.00154
Mo4 -0.00004 -0.00005 -0.00207
Mo5 0.00265 0.00012 -0.00347
Mo6 0.00177 0.00009 0.00200
Mo7 0.01234 0.00073 0.04170
Mo8 0.00131 0.00013 -0.00076
Hf1 0.01513 -0.00001 -0.00747
Hf2 -0.00224 -0.00032 -0.13649
Hf3 -0.00355 0.00008 -0.00157
Hf4 0.00037 0.00004 -0.00185
Hf5 -0.00726 0.00006 0.01211
Hf6 0.00017 0.00033 0.00841
Hf7 -0.00167 -0.00013 0.00344
Hf8 -0.00103 0.00027 -0.00210
Hf9 -0.00571 0.00010 0.00379
Hf10 0.00713 -0.00020 0.01205
Hf11 0.00040 0.00007 -0.00461
Hf12 0.00142 -0.00012 0.00338
Hf13 -0.00108 -0.00028 -0.00211
Hf14 -0.01080 -0.00027 0.02501
Hf15 0.00094 0.00014 0.00329
Hf16 -0.00203 -0.00001 0.00078

Hf3 moved by 0.00000 -0.01500 0.00000; energy -298994.994291
Ga1 -0.00189 0.00200 0.00163
Ga2 0.00193 0.00057 -0.00172
Mo1 -0.00227 0.00322 0.00382
Mo2 0.00182 -0.05028 -0.00121
Mo3 -0.00136 -0.00391 -0.00243
Mo4 0.00027 -0.00449 -0.00163
Mo5 0.00234 0.00014 -0.00383
Mo6 -0.00027 0.00200 0.00153
Mo7 -0.00111 -0.00120 0.00206
Mo8 0.00146 0.00078 0.00231
Hf1 0.00006 -0.00110 0.00117
Hf2 0.00181 0.00098 -0.00127
Hf3 -0.00110 0.10990 -0.00114
Hf4 0.00022 -0.02250 -0.00171
Hf5 0.00001 0.00255 -0.00132
Hf6 -0.00178 0.01190 0.00139
Hf7 -0.00188 -0.01962 0.00218
Hf8 0.00247 -0.00226 0.00243
Hf9 -0.00012 -0.02694 -0.00243
Hf10 0.00070 -0.00060 0.00053
Hf11 0.00178 -0.00015 -0.00231
Hf12 -0.00040 0.00042 0.00270
Hf13 -0.00124 -0.00201 -0.00280
Hf14 -0.00271 -0.00055 -0.00227
Hf15 0.00119 0.00145 0.00270
Hf16 0.00005 -0.00031 0.00163

Hf3 moved by 0.00000 0.01500 0.00000; energy -298994.994320
Ga1 -0.00189 -0.00221 0.00177
Ga2 0.00189 -0.00037 -0.00179
Mo1 -0.00237 -0.00320 0.00397
Mo2 0.00183 0.04879 -0.00124
Mo3 -0.00150 0.00377 -0.00225
Mo4 0.00026 0.00426 -0.00148
Mo5 0.00243 -0.00016 -0.00380
Mo6 -0.00015 -0.00176 0.00160
Mo7 -0.00125 0.00269 0.00221
Mo8 0.00126 -0.00064 0.00234
Hf1 0.00012 0.00107 0.00098
Hf2 0.00197 -0.00171 -0.00156
Hf3 -0.00091 -0.10945 -0.00131
Hf4 0.00045 0.02240 -0.00191
Hf5 -0.00007 -0.00252 -0.00105
Hf6 -0.00194 -0.01117 0.00144
Hf7 -0.00190 0.01923 0.00194
Hf8 0.00258 0.00272 0.00211
Hf9 -0.00011 0.02713 -0.00246
Hf10 0.00077 0.00016 0.00061
Hf11 0.00173 0.00054 -0.00241
Hf12 -0.00030 -0.00064 0.00263
Hf13 -0.00142 0.00156 -0.00265
Hf14 -0.00275 0.00009 -0.00211
Hf15 0.00146 -0.00099 0.00274
Hf16 -0.00017 0.00040 0.00169

Hf3 moved by -0.01472 0.00288 0.00000; energy -298994.993935
Ga1 -0.00584 -0.00052 0.00223
Ga2 0.00259 0.00001 -0.00161
Mo1 -0.00854 -0.00052 0.00846
Mo2 -0.02411 0.00862 -0.01208
Mo3 -0.00531 0.00066 -0.00705
Mo4 0.00137 0.00081 -0.00212
Mo5 0.00437 -0.00008 -0.00279
Mo6 0.00184 -0.00033 0.00217
Mo7 -0.00044 0.00111 0.00174
Mo8 0.00104 -0.00003 0.00182
Hf1 0.00011 0.00017 0.00165
Hf2 -0.00006 -0.00066 0.00137
Hf3 0.15329 -0.02078 -0.01160
Hf4 -0.02179 0.00393 0.02130
Hf5 0.00834 -0.00043 -0.00388
Hf6 -0.00589 -0.00184 -0.00478
Hf7 -0.01975 0.00355 -0.00777
Hf8 -0.03013 0.00067 0.00134
Hf9 -0.04727 0.00550 0.01657
Hf10 0.00107 -0.00019 0.00042
Hf11 0.00151 0.00022 -0.00184
Hf12 -0.00122 -0.00019 0.00202
Hf13 -0.00162 0.00017 -0.00384
Hf14 -0.00227 -0.00009 -0.00191
Hf15 -0.00058 0.00009 -0.00025
Hf16 -0.00074 0.00015 0.00043

Hf3 moved by 0.01472 -0.00288 0.00000; energy -298994.993984
Ga1 0.00201 0.00030 0.00131
Ga2 0.00126 0.00019 -0.00191
Mo1 0.00376 0.00058 -0.00094
Mo2 0.02671 -0.01054 0.00855
Mo3 0.00245 -0.00081 0.00262
Mo4 -0.00079 -0.00107 -0.00096
Mo5 0.00037 0.00006 -0.00487
Mo6 -0.00238 0.00057 0.00085
Mo7 -0.00191 0.00040 0.00257
Mo8 0.00165 0.00017 0.00285
Hf1 0.00002 -0.00020 0.00034
Hf2 0.00382 -0.00008 -0.00412
Hf3 -0.15560 0.02142 0.00950
Hf4 0.02217 -0.00439 -0.02535
Hf5 -0.00839 0.00039 0.00134
Hf6 0.00227 0.00260 0.00767
Hf7 0.01655 -0.00377 0.01242
Hf8 0.03756 -0.00015 0.00337
Hf9 0.04590 -0.00489 -0.02084
Hf10 0.00041 -0.00027 0.00070
Hf11 0.00201 0.00016 -0.00291
Hf12 0.00056 -0.00002 0.00326
Hf13 -0.00104 -0.00061 -0.00161
Hf14 -0.00316 -0.00036 -0.00249
Hf15 0.00317 0.00036 0.00565
Hf16 0.00064 -0.00006 0.00300

Hf3 moved by 0.00001 0.00000 -0.01500; energy -298994.993885
Ga1 -0.00403 -0.00012 0.00148
Ga2 0.00224 0.00012 -0.00115
Mo1 0.00329 -0.00010 0.00426
Mo2 -0.01282 -0.00064 -0.03454
Mo3 -0.00018 -0.00007 -0.00236
Mo4 -0.00498 0.00000 -0.00260
Mo5 0.00234 0.00005 -0.00286
Mo6 0.00414 0.00009 0.00230
Mo7 -0.00080 0.00061 0.00141
Mo8 0.00175 0.00005 0.00159
Hf1 0.00046 0.00007 0.00077
Hf2 0.00251 -0.00027 -0.00045
Hf3 -0.01193 0.00030 0.15377
Hf4 0.02634 -0.00014 -0.02822
Hf5 0.02546 -0.00001 -0.04879
Hf6 -0.00809 0.00039 -0.00998
Hf7 -0.01301 -0.00013 -0.02829
Hf8 -0.02026 0.00020 0.00820
Hf9 0.01235 -0.00002 -0.01245
Hf10 0.00057 -0.00026 0.00132
Hf11 0.00201 0.00010 -0.00187
Hf12 -0.00092 -0.00009 0.00268
Hf13 -0.00174 -0.00014 -0.00530
Hf14 -0.00216 -0.00019 -0.00105
Hf15 -0.00189 0.00017 0.00181
Hf16 -0.00065 0.00005 0.00030

Hf3 moved by -0.00001 0.00000 0.01500; energy -298994.994048
Ga1 0.00022 -0.00009 0.00202
Ga2 0.00160 0.00009 -0.00237
Mo1 -0.00822 0.00013 0.00345
Mo2 0.01677 -0.00085 0.03139
Mo3 -0.00245 -0.00007 -0.00212
Mo4 0.00558 -0.00023 -0.00016
Mo5 0.00245 -0.00007 -0.00481
Mo6 -0.00468 0.00015 0.00066
Mo7 -0.00161 0.00088 0.00293
Mo8 0.00096 0.00010 0.00310
Hf1 -0.00032 -0.00011 0.00111
Hf2 0.00130 -0.00046 -0.00238
Hf3 0.00980 0.00015 -0.15753
Hf4 -0.02541 0.00004 0.02419
Hf5 -0.02636 0.00005 0.04913
Hf6 0.00449 0.00034 0.01294
Hf7 0.00903 -0.00025 0.03250
Hf8 0.02539 0.00024 -0.00372
Hf9 -0.01214 0.00024 0.00706
Hf10 0.00087 -0.00018 -0.00024
Hf11 0.00152 0.00029 -0.00289
Hf12 0.00025 -0.00013 0.00261
Hf13 -0.00088 -0.00032 -0.00015
Hf14 -0.00328 -0.00026 -0.00339
Hf15 0.00454 0.00030 0.00356
Hf16 0.00060 0.00003 0.00310

Hf4 moved by 0.00000 -0.01500 0.00000; energy -298994.994389
Ga1 -0.00192 0.00021 0.00179
Ga2 0.00189 -0.00006 -0.00176
Mo1 -0.00193 -0.02426 0.00364
Mo2 0.00131 -0.00554 -0.00214
Mo3 -0.00137 -0.01227 -0.00218
Mo4 0.00001 -0.03085 -0.00206
Mo5 0.00239 -0.00012 -0.00400
Mo6 -0.00026 0.00115 0.00164
Mo7 -0.00124 0.00050 0.00215
Mo8 0.00126 -0.00082 0.00242
Hf1 0.00003 0.00074 0.00100
Hf2 0.00186 0.00013 -0.00148
Hf3 -0.00134 -0.02222 -0.00034
Hf4 0.00003 0.09334 -0.00184
Hf5 -0.00011 -0.00063 -0.00103
Hf6 -0.00183 0.00217 0.00143
Hf7 -0.00147 0.00385 0.00239
Hf8 0.00286 -0.02305 0.00243
Hf9 0.00041 0.00350 -0.00270
Hf10 0.00079 -0.00058 0.00058
Hf11 0.00169 0.00203 -0.00231
Hf12 -0.00034 0.00012 0.00253
Hf13 -0.00133 0.00426 -0.00244
Hf14 -0.00269 0.00007 -0.00211
Hf15 0.00126 0.00798 0.00272
Hf16 0.00003 0.00036 0.00166

Hf4 moved by 0.00000 0.01500 0.00000; energy -298994.994468
Ga1 -0.00193 -0.00042 0.00169
Ga2 0.00196 0.00027 -0.00172
Mo1 -0.00177 0.02430 0.00341
Mo2 0.00100 0.00405 -0.00210
Mo3 -0.00126 0.01214 -0.00232
Mo4 -0.00034 0.03062 -0.00198
Mo5 0.00241 0.00011 -0.00356
Mo6 -0.00038 -0.00091 0.00149
Mo7 -0.00108 0.00099 0.00213
Mo8 0.00139 0.00096 0.00216
Hf1 0.00002 -0.00077 0.00115
Hf2 0.00187 -0.00086 -0.00132
Hf3 -0.00105 0.02267 -0.00015
Hf4 -0.00004 -0.09346 -0.00159
Hf5 0.00003 0.00067 -0.00111
Hf6 -0.00188 -0.00144 0.00133
Hf7 -0.00174 -0.00425 0.00252
Hf8 0.00309 0.02350 0.00259
Hf9 0.00021 -0.00329 -0.00270
Hf10 0.00072 0.00013 0.00056
Hf11 0.00185 -0.00164 -0.00250
Hf12 -0.00031 -0.00033 0.00281
Hf13 -0.00142 -0.00472 -0.00265
Hf14 -0.00280 -0.00052 -0.00224
Hf15 0.00147 -0.00752 0.00240
Hf16 -0.00003 -0.00026 0.00168

Hf4 moved by -0.01472 0.00288 0.00000; energy -298994.994228
Ga1 -0.00059 -0.00014 -0.00079
Ga2 0.00160 0.00013 -0.00170
Mo1 -0.02781 0.00448 0.03120
Mo2 0.00910 0.00021 -0.00504
Mo3 -0.01748 0.00215 -0.01624
Mo4 -0.01612 0.00594 -0.00275
Mo5 0.00002 0.00010 -0.00414
Mo6 -0.00112 -0.00003 -0.00715
Mo7 -0.00119 0.00084 0.00241
Mo8 0.00347 0.00018 0.00294
Hf1 0.00014 -0.00018 0.00266
Hf2 0.00293 -0.00047 -0.00171
Hf3 -0.02290 0.00455 0.02518
Hf4 0.11776 -0.01790 -0.01952
Hf5 -0.00279 0.00010 -0.00368
Hf6 -0.00200 0.00001 0.00338
Hf7 -0.02927 -0.00087 -0.00355
Hf8 -0.01805 0.00457 -0.01248
Hf9 -0.00213 -0.00041 0.00034
Hf10 0.00004 -0.00004 -0.00004
Hf11 0.00086 -0.00039 -0.00338
Hf12 -0.00122 -0.00016 0.00202
Hf13 0.00869 -0.00097 0.01138
Hf14 -0.00287 -0.00039 -0.00297
Hf15 0.00078 -0.00133 0.00099
Hf16 0.00016 0.00002 0.00264

Hf4 moved by 0.01472 -0.00288 0.00000; energy -298994.994247
Ga1 -0.00324 -0.00006 0.00422
Ga2 0.00225 0.00008 -0.00183
Mo1 0.02455 -0.00487 -0.02453
Mo2 -0.00662 -0.00171 0.00078
Mo3 0.01572 -0.00230 0.01182
Mo4 0.01608 -0.00584 -0.00042
Mo5 0.00474 -0.00010 -0.00353
Mo6 0.00052 0.00019 0.01011
Mo7 -0.00116 0.00066 0.00192
Mo8 -0.00079 -0.00002 0.00170
Hf1 -0.00006 0.00015 -0.00048
Hf2 0.00082 -0.00027 -0.00110
Hf3 0.02104 -0.00382 -0.02562
Hf4 -0.11811 0.01782 0.01608
Hf5 0.00267 -0.00006 0.00153
Hf6 -0.00171 0.00073 -0.00050
Hf7 0.02461 0.00041 0.00797
Hf8 0.02332 -0.00437 0.01747
Hf9 0.00294 0.00064 -0.00563
Hf10 0.00139 -0.00040 0.00119
Hf11 0.00264 0.00074 -0.00136
Hf12 0.00057 -0.00005 0.00326
Hf13 -0.01140 0.00058 -0.01676
Hf14 -0.00251 -0.00006 -0.00144
Hf15 0.00196 0.00186 0.00436
Hf16 -0.00022 0.00009 0.00077

Hf4 moved by 0.00001 0.00000 -0.01500; energy -298994.994296
Ga1 -0.00348 -0.00008 0.00001
Ga2 0.00241 0.00012 -0.00242
Mo1 0.01487 -0.00003 -0.01930
Mo2 0.00147 -0.00077 -0.00667
Mo3 -0.00028 -0.00009 0.01139
Mo4 -0.00284 0.00018 -0.01569
Mo5 0.00533 -0.00008 -0.00398
Mo6 -0.00877 0.00005 -0.01138
Mo7 -0.00144 0.00079 0.00417
Mo8 0.00069 0.00012 0.00213
Hf1 0.00006 -0.00001 0.00030
Hf2 0.00176 -0.00041 -0.00126
Hf3 0.02269 0.00032 -0.02645
Hf4 -0.01848 -0.00018 0.14291
Hf5 -0.00116 0.00008 -0.00057
Hf6 -0.00075 0.00035 0.00238
Hf7 -0.01835 -0.00016 0.00529
Hf8 -0.00748 0.00008 -0.02702
Hf9 0.00287 0.00007 -0.00344
Hf10 -0.00060 -0.00025 -0.00081
Hf11 0.00263 0.00018 -0.00291
Hf12 -0.00155 -0.00009 0.00293
Hf13 0.00881 -0.00024 -0.04881
Hf14 -0.00271 -0.00024 -0.00461
Hf15 0.00338 0.00025 0.00025
Hf16 0.00094 0.00004 0.00357

Hf4 moved by -0.00001 0.00000 0.01500; energy -298994.993805
Ga1 -0.00036 -0.00013 0.00349
Ga2 0.00143 0.00009 -0.00105
Mo1 -0.01908 0.00005 0.02702
Mo2 0.00087 -0.00072 0.00230
Mo3 -0.00238 -0.00004 -0.01607
Mo4 0.00267 -0.00041 0.01232
Mo5 -0.00056 0.00005 -0.00351
Mo6 0.00811 0.00020 0.01428
Mo7 -0.00089 0.00069 0.00016
Mo8 0.00195 0.00002 0.00247
Hf1 -0.00003 -0.00002 0.00184
Hf2 0.00200 -0.00032 -0.00161
Hf3 -0.02492 0.00011 0.02597
Hf4 0.01805 0.00009 -0.14598
Hf5 0.00098 -0.00004 -0.00150
Hf6 -0.00290 0.00038 0.00047
Hf7 0.01494 -0.00021 -0.00055
Hf8 0.01362 0.00037 0.03269
Hf9 -0.00215 0.00015 -0.00191
Hf10 0.00203 -0.00020 0.00199
Hf11 0.00090 0.00019 -0.00179
Hf12 0.00090 -0.00012 0.00236
Hf13 -0.01085 -0.00023 0.04162
Hf14 -0.00268 -0.00021 0.00017
Hf15 -0.00069 0.00021 0.00503
Hf16 -0.00096 0.00006 -0.00021

Hf7 moved by 0.00000 -0.01500 0.00000; energy -298994.994475
Ga1 -0.00192 0.00017 0.00175
Ga2 0.00190 0.00027 -0.00176
Mo1 -0.00242 -0.01220 0.00401
Mo2 0.00108 0.00076 -0.00240
Mo3 -0.00197 -0.02501 -0.00227
Mo4 0.00072 -0.02551 -0.00205
Mo5 0.00251 0.00332 -0.00381
Mo6 -0.00015 -0.00935 0.00176
Mo7 -0.00110 0.00055 0.00227
Mo8 0.00116 -0.00221 0.00227
Hf1 0.00009 0.00034 0.00106
Hf2 0.00185 -0.00050 -0.00147
Hf3 -0.00055 -0.01921 -0.00014
Hf4 0.00002 0.00401 -0.00169
Hf5 -0.00004 0.00014 -0.00105
Hf6 -0.00188 0.00018 0.00153
Hf7 -0.00161 0.08548 0.00260
Hf8 0.00271 0.00693 0.00240
Hf9 0.00036 -0.00003 -0.00278
Hf10 0.00072 -0.00057 0.00044
Hf11 0.00197 0.00417 -0.00253
Hf12 -0.00023 -0.00036 0.00267
Hf13 -0.00141 0.00663 -0.00260
Hf14 -0.00273 0.00053 -0.00228
Hf15 0.00116 -0.02044 0.00236
Hf16 -0.00024 0.00189 0.00172

Hf7 moved by 0.00000 0.01500 0.00000; energy -298994.994497
Ga1 -0.00187 -0.00038 0.00173
Ga2 0.00193 -0.00006 -0.00173
Mo1 -0.00238 0.01221 0.00351
Mo2 0.00123 -0.00225 -0.00210
Mo3 -0.00191 0.02487 -0.00167
Mo4 0.00098 0.02528 -0.00179
Mo5 0.00222 -0.00334 -0.00375
Mo6 -0.00050 0.00958 0.00125
Mo7 -0.00122 0.00094 0.00203
Mo8 0.00146 0.00235 0.00233
Hf1 -0.00004 -0.00038 0.00108
Hf2 0.00188 -0.00023 -0.00134
Hf3 -0.00042 0.01965 -0.00027
Hf4 -0.00027 -0.00409 -0.00175
Hf5 -0.00006 -0.00010 -0.00110
Hf6 -0.00182 0.00054 0.00129
Hf7 -0.00167 -0.08589 0.00244
Hf8 0.00281 -0.00649 0.00206
Hf9 0.00014 0.00024 -0.00259
Hf10 0.00079 0.00012 0.00063
Hf11 0.00159 -0.00378 -0.00228
Hf12 -0.00039 0.00014 0.00264
Hf13 -0.00111 -0.00708 -0.00268
Hf14 -0.00275 -0.00098 -0.00211
Hf15 0.00118 0.02090 0.00240
Hf16 0.00019 -0.00178 0.00174

Hf7 moved by -0.01472 0.00288 0.00000; energy -298994.994242
Ga1 -0.00102 -0.00016 0.00071
Ga2 0.00220 0.00008 -0.00165
Mo1 -0.02416 0.00225 -0.01214
Mo2 -0.00111 -0.00107 -0.01108
Mo3 -0.03055 0.00496 0.02421
Mo4 -0.02922 0.00462 0.00595
Mo5 0.00157 -0.00061 -0.00786
Mo6 0.01232 0.00178 0.00959
Mo7 -0.00126 0.00085 0.00207
Mo8 0.00294 0.00032 0.00355
Hf1 0.00039 -0.00012 0.00043
Hf2 0.00171 -0.00037 -0.00144
Hf3 -0.01884 0.00386 -0.01134
Hf4 -0.02630 -0.00064 -0.01790
Hf5 -0.00131 0.00002 0.00057
Hf6 -0.00130 0.00039 0.00270
Hf7 0.13183 -0.01662 0.02158
Hf8 0.00188 -0.00108 0.00402
Hf9 0.00531 0.00019 0.00455
Hf10 0.00051 -0.00014 0.00081
Hf11 -0.00063 -0.00038 0.00146
Hf12 -0.00029 0.00003 0.00214
Hf13 -0.00286 -0.00166 -0.00131
Hf14 -0.00303 -0.00044 -0.00209
Hf15 -0.01793 0.00433 -0.02010
Hf16 -0.00087 -0.00038 0.00255

Hf7 moved by 0.01472 -0.00288 0.00000; energy -298994.994006
Ga1 -0.00279 -0.00005 0.00279
Ga2 0.00165 0.00013 -0.00184
Mo1 0.01830 -0.00227 0.01936
Mo2 0.00333 -0.00040 0.00674
Mo3 0.02646 -0.00476 -0.02757
Mo4 0.03060 -0.00512 -0.00964
Mo5 0.00315 0.00057 0.00033
Mo6 -0.01326 -0.00155 -0.00668
Mo7 -0.00109 0.00064 0.00227
Mo8 -0.00027 -0.00019 0.00110
Hf1 -0.00036 0.00009 0.00168
Hf2 0.00201 -0.00036 -0.00133
Hf3 0.01744 -0.00361 0.01035
Hf4 0.02758 0.00065 0.01483
Hf5 0.00117 0.00001 -0.00289
Hf6 -0.00234 0.00032 0.00011
Hf7 -0.13476 0.01615 -0.01680
Hf8 0.00376 0.00146 0.00034
Hf9 -0.00466 0.00004 -0.00956
Hf10 0.00099 -0.00033 0.00029
Hf11 0.00414 0.00077 -0.00612
Hf12 -0.00033 -0.00024 0.00311
Hf13 0.00032 0.00123 -0.00414
Hf14 -0.00239 -0.00001 -0.00235
Hf15 0.02053 -0.00365 0.02476
Hf16 0.00085 0.00048 0.00086

Hf7 moved by 0.00001 0.00000 -0.01500; energy -298994.993994
Ga1 -0.00111 -0.00011 0.00146
Ga2 0.00183 0.00008 -0.00182
Mo1 -0.00786 -0.00001 0.01472
Mo2 -0.00308 -0.00080 -0.01144
Mo3 0.00930 -0.00013 -0.02469
Mo4 0.02318 -0.00016 -0.01317
Mo5 -0.00285 0.00012 -0.00779
Mo6 -0.00326 0.00007 -0.01707
Mo7 -0.00105 0.00074 0.00233
Mo8 0.00141 0.00005 0.00554
Hf1 -0.00008 -0.00005 0.00102
Hf2 0.00307 -0.00041 -0.00249
Hf3 -0.01078 0.00034 -0.03063
Hf4 -0.00571 -0.00011 0.00128
Hf5 -0.00134 -0.00003 0.00000
Hf6 -0.00275 0.00035 0.00365
Hf7 0.01801 -0.00013 0.15438
Hf8 0.00310 0.00032 0.00166
Hf9 -0.00163 0.00007 -0.02609
Hf10 0.00130 -0.00018 0.00106
Hf11 0.00560 0.00007 -0.01217
Hf12 -0.00066 -0.00016 0.00241
Hf13 -0.00112 -0.00003 -0.00384
Hf14 -0.00253 -0.00021 -0.00313
Hf15 -0.01992 0.00015 -0.03626
Hf16 -0.00106 0.00014 0.00109

Hf7 moved by -0.00001 0.00000 0.01500; energy -298994.993982
Ga1 -0.00275 -0.00010 0.00210
Ga2 0.00203 0.00012 -0.00167
Mo1 0.00315 0.00003 -0.00710
Mo2 0.00532 -0.00070 0.00704
Mo3 -0.01251 -0.00001 0.02019
Mo4 -0.02201 -0.00007 0.00983
Mo5 0.00772 -0.00014 0.00033
Mo6 0.00294 0.00016 0.01907
Mo7 -0.00130 0.00075 0.00196
Mo8 0.00127 0.00010 -0.00086
Hf1 0.00013 0.00002 0.00110
Hf2 0.00065 -0.00032 -0.00034
Hf3 0.00971 0.00010 0.03016
Hf4 0.00602 0.00002 -0.00458
Hf5 0.00130 0.00007 -0.00212
Hf6 -0.00093 0.00037 -0.00084
Hf7 -0.02088 -0.00027 -0.14945
Hf8 0.00219 0.00013 0.00278
Hf9 0.00198 0.00015 0.02224
Hf10 0.00019 -0.00027 0.00004
Hf11 -0.00208 0.00032 0.00739
Hf12 0.00001 -0.00007 0.00290
Hf13 -0.00162 -0.00043 -0.00161
Hf14 -0.00291 -0.00023 -0.00127
Hf15 0.02142 0.00031 0.04048
Hf16 0.00096 -0.00005 0.00221

Hf8 moved by 0.00000 -0.01500 0.00000; energy -298994.994435
Ga1 -0.00159 -0.01976 0.00231
Ga2 0.00193 0.00068 -0.00174
Mo1 -0.00256 -0.00958 0.00402
Mo2 0.00045 -0.03470 -0.00182
Mo3 -0.00076 -0.02130 -0.00295
Mo4 0.00024 0.00187 -0.00146
Mo5 0.00233 -0.00074 -0.00394
Mo6 -0.00032 -0.00278 0.00151
Mo7 -0.00120 0.00175 0.00213
Mo8 0.00146 0.00115 0.00235
Hf1 0.00001 0.00175 0.00112
Hf2 0.00192 -0.00409 -0.00140
Hf3 -0.00059 -0.00227 -0.00059
Hf4 -0.00027 -0.02331 -0.00240
Hf5 -0.00006 0.00731 -0.00102
Hf6 -0.00180 -0.00421 0.00143
Hf7 -0.00177 0.00652 0.00251
Hf8 0.00297 0.09536 0.00225
Hf9 0.00009 0.00222 -0.00272
Hf10 0.00082 -0.00055 0.00058
Hf11 0.00169 0.00095 -0.00237
Hf12 -0.00043 -0.00066 0.00260
Hf13 -0.00127 0.00055 -0.00264
Hf14 -0.00261 -0.00070 -0.00215
Hf15 0.00146 0.00419 0.00268
Hf16 -0.00014 0.00034 0.00170

Hf8 moved by 0.00000 0.01500 0.00000; energy -298994.994400
Ga1 -0.00163 0.01955 0.00227
Ga2 0.00190 -0.00048 -0.00178
Mo1 -0.00245 0.00961 0.00363
Mo2 0.00037 0.03320 -0.00168
Mo3 -0.00074 0.02117 -0.00291
Mo4 0.00044 -0.00212 -0.00123
Mo5 0.00244 0.00071 -0.00372
Mo6 -0.00030 0.00302 0.00138
Mo7 -0.00117 -0.00026 0.00219
Mo8 0.00124 -0.00100 0.00234
Hf1 0.00010 -0.00178 0.00110
Hf2 0.00190 0.00337 -0.00130
Hf3 -0.00047 0.00270 -0.00056
Hf4 -0.00028 0.02323 -0.00210
Hf5 0.00008 -0.00728 -0.00112
Hf6 -0.00186 0.00494 0.00135
Hf7 -0.00181 -0.00690 0.00232
Hf8 0.00280 -0.09490 0.00215
Hf9 0.00003 -0.00202 -0.00258
Hf10 0.00067 0.00010 0.00051
Hf11 0.00183 -0.00056 -0.00240
Hf12 -0.00022 0.00044 0.00267
Hf13 -0.00139 -0.00102 -0.00270
Hf14 -0.00283 0.00025 -0.00227
Hf15 0.00125 -0.00372 0.00270
Hf16 0.00008 -0.00025 0.00173

Hf8 moved by -0.01472 0.00288 0.00000; energy -298994.993954
Ga1 -0.01642 0.00354 -0.02750
Ga2 0.00186 -0.00002 -0.00155
Mo1 0.01481 0.00184 0.01156
Mo2 -0.03075 0.00590 0.01747
Mo3 -0.03876 0.00398 0.00812
Mo4 0.00077 -0.00050 -0.00783
Mo5 0.00246 0.00020 -0.00371
Mo6 -0.00037 0.00059 0.00240
Mo7 -0.00183 0.00058 0.00158
Mo8 0.00139 -0.00021 0.00076
Hf1 -0.00141 -0.00037 -0.00123
Hf2 0.00199 0.00033 0.00230
Hf3 -0.03558 0.00061 -0.02332
Hf4 -0.02059 0.00441 -0.01219
Hf5 -0.00541 -0.00142 0.00783
Hf6 0.00581 0.00124 0.00913
Hf7 -0.00261 -0.00151 0.00276
Hf8 0.16414 -0.01798 0.02274
Hf9 -0.03604 -0.00026 -0.01680
Hf10 0.00117 -0.00014 0.00110
Hf11 0.00143 0.00005 -0.00217
Hf12 -0.00055 0.00002 0.00435
Hf13 -0.00363 -0.00038 -0.00203
Hf14 -0.00262 -0.00002 -0.00180
Hf15 0.00094 -0.00052 0.00635
Hf16 -0.00019 0.00005 0.00168

Hf8 moved by 0.01472 -0.00288 0.00000; energy -298994.993882
Ga1 0.01269 -0.00398 0.03160
Ga2 0.00198 0.00023 -0.00196
Mo1 -0.01986 -0.00187 -0.00391
Mo2 0.03234 -0.00694 -0.02056
Mo3 0.03681 -0.00434 -0.01401
Mo4 -0.00015 0.00025 0.00504
Mo5 0.00237 -0.00024 -0.00398
Mo6 -0.00019 -0.00036 0.00051
Mo7 -0.00053 0.00092 0.00274
Mo8 0.00133 0.00036 0.00388
Hf1 0.00152 0.00032 0.00333
Hf2 0.00186 -0.00108 -0.00513
Hf3 0.03208 -0.00024 0.02154
Hf4 0.02083 -0.00428 0.00849
Hf5 0.00516 0.00140 -0.00983
Hf6 -0.00953 -0.00049 -0.00631
Hf7 -0.00070 0.00116 0.00190
Hf8 -0.15804 0.01830 -0.01880
Hf9 0.03795 0.00058 0.01222
Hf10 0.00030 -0.00031 0.00002
Hf11 0.00204 0.00032 -0.00254
Hf12 -0.00012 -0.00024 0.00095
Hf13 0.00092 -0.00007 -0.00344
Hf14 -0.00282 -0.00043 -0.00259
Hf15 0.00166 0.00098 -0.00085
Hf16 0.00012 0.00006 0.00170

Hf8 moved by 0.00001 0.00000 -0.01500; energy -298994.994053
Ga1 -0.03282 -0.00016 -0.03318
Ga2 0.00162 0.00012 0.00121
Mo1 -0.00023 -0.00005 -0.01696
Mo2 0.00013 -0.00085 -0.01547
Mo3 0.01638 -0.00005 -0.01221
Mo4 -0.00511 -0.00004 -0.00920
Mo5 0.00220 -0.00004 -0.00256
Mo6 0.00043 0.00009 0.00572
Mo7 -0.00393 0.00072 0.00022
Mo8 -0.00002 0.00007 0.00069
Hf1 0.00275 -0.00005 -0.00139
Hf2 0.00407 -0.00030 0.00285
Hf3 -0.00169 0.00038 0.00541
Hf4 -0.01576 -0.00012 -0.03216
Hf5 0.00740 0.00008 -0.00784
Hf6 0.00256 0.00038 -0.02493
Hf7 0.00014 -0.00002 0.00178
Hf8 0.02364 0.00027 0.14639
Hf9 -0.00107 -0.00009 -0.00241
Hf10 0.00104 -0.00030 0.00175
Hf11 0.00186 0.00010 -0.00330
Hf12 -0.00011 -0.00015 0.00260
Hf13 -0.00234 -0.00007 -0.00363
Hf14 -0.00230 -0.00016 -0.00025
Hf15 0.00197 0.00014 -0.00241
Hf16 -0.00079 0.00011 -0.00070

Hf8 moved by -0.00001 0.00000 0.01500; energy -298994.994055
Ga1 0.03013 -0.00005 0.03789
Ga2 0.00223 0.00009 -0.00468
Mo1 -0.00432 0.00007 0.02376
Mo2 0.00167 -0.00064 0.01149
Mo3 -0.01806 -0.00008 0.00723
Mo4 0.00580 -0.00020 0.00641
Mo5 0.00251 0.00002 -0.00506
Mo6 -0.00107 0.00015 -0.00274
Mo7 0.00150 0.00078 0.00396
Mo8 0.00274 0.00007 0.00389
Hf1 -0.00264 0.00001 0.00348
Hf2 -0.00028 -0.00043 -0.00566
Hf3 0.00028 0.00007 -0.00654
Hf4 0.01474 0.00004 0.02754
Hf5 -0.00764 -0.00005 0.00563
Hf6 -0.00646 0.00035 0.02869
Hf7 -0.00367 -0.00037 0.00291
Hf8 -0.01844 0.00018 -0.14194
Hf9 0.00147 0.00030 -0.00280
Hf10 0.00048 -0.00014 -0.00059
Hf11 0.00162 0.00028 -0.00144
Hf12 -0.00052 -0.00007 0.00270
Hf13 -0.00038 -0.00039 -0.00185
Hf14 -0.00312 -0.00028 -0.00411
Hf15 0.00071 0.00034 0.00777
Hf16 0.00073 -0.00003 0.00408

Hf9 moved by 0.00000 -0.01500 0.00000; energy -298994.994454
Ga1 -0.00237 -0.01962 0.00213
Ga2 0.00193 0.00056 -0.00178
Mo1 -0.00254 0.00496 0.00380
Mo2 0.00119 -0.00509 -0.00211
Mo3 -0.00146 -0.02955 -0.00279
Mo4 0.00031 -0.00129 -0.00133
Mo5 0.00241 0.00030 -0.00375
Mo6 -0.00033 0.00054 0.00142
Mo7 -0.00120 0.00133 0.00210
Mo8 0.00129 -0.00046 0.00234
Hf1 0.00002 0.00119 0.00099
Hf2 0.00184 0.00129 -0.00146
Hf3 -0.00008 -0.02681 -0.00095
Hf4 0.00010 0.00335 -0.00168
Hf5 0.00031 -0.01928 -0.00086
Hf6 -0.00195 -0.00177 0.00141
Hf7 -0.00162 -0.00033 0.00239
Hf8 0.00295 0.00235 0.00215
Hf9 -0.00022 0.08772 -0.00244
Hf10 0.00076 0.00031 0.00061
Hf11 0.00184 -0.00006 -0.00243
Hf12 -0.00043 0.00031 0.00274
Hf13 -0.00140 0.00007 -0.00267
Hf14 -0.00269 -0.00077 -0.00221
Hf15 0.00141 0.00048 0.00271
Hf16 -0.00007 0.00027 0.00170

Hf9 moved by 0.00000 0.01500 0.00000; energy -298994.994491
Ga1 -0.00234 0.01941 0.00197
Ga2 0.00193 -0.00035 -0.00175
Mo1 -0.00227 -0.00493 0.00381
Mo2 0.00125 0.00360 -0.00223
Mo3 -0.00165 0.02941 -0.00299
Mo4 0.00024 0.00105 -0.00159
Mo5 0.00237 -0.00033 -0.00393
Mo6 -0.00021 -0.00031 0.00159
Mo7 -0.00120 0.00016 0.00219
Mo8 0.00139 0.00061 0.00232
Hf1 -0.00001 -0.00122 0.00093
Hf2 0.00192 -0.00202 -0.00148
Hf3 -0.00012 0.02725 -0.00069
Hf4 -0.00017 -0.00344 -0.00159
Hf5 0.00031 0.01931 -0.00068
Hf6 -0.00197 0.00249 0.00139
Hf7 -0.00172 -0.00006 0.00248
Hf8 0.00297 -0.00188 0.00254
Hf9 -0.00013 -0.08753 -0.00267
Hf10 0.00073 -0.00075 0.00057
Hf11 0.00166 0.00044 -0.00234
Hf12 -0.00022 -0.00053 0.00263
Hf13 -0.00128 -0.00053 -0.00271
Hf14 -0.00273 0.00033 -0.00214
Hf15 0.00130 -0.00001 0.00271
Hf16 -0.00005 -0.00018 0.00167

Hf9 moved by -0.01472 0.00288 0.00000; energy -298994.994116
Ga1 -0.03541 0.00378 0.03022
Ga2 0.00219 0.00001 -0.00239
Mo1 -0.00500 -0.00101 -0.00326
Mo2 0.00082 0.00001 -0.00463
Mo3 -0.00922 0.00570 -0.00833
Mo4 0.00103 0.00013 -0.00152
Mo5 0.00032 -0.00018 -0.00441
Mo6 0.00142 -0.00006 0.00286
Mo7 -0.00247 0.00073 0.00174
Mo8 0.00156 0.00034 0.00236
Hf1 -0.00181 -0.00023 -0.00388
Hf2 0.00130 -0.00068 0.00473
Hf3 -0.04620 0.00521 0.01100
Hf4 -0.00254 -0.00059 0.00091
Hf5 -0.01857 0.00356 -0.01564
Hf6 -0.00383 0.00081 -0.00028
Hf7 0.00336 -0.00005 0.00060
Hf8 -0.03485 -0.00022 0.00090
Hf9 0.14778 -0.01653 -0.01228
Hf10 -0.00015 -0.00038 0.00001
Hf11 0.00177 0.00032 -0.00269
Hf12 0.00246 -0.00029 0.00334
Hf13 -0.00220 -0.00035 -0.00311
Hf14 -0.00295 -0.00023 -0.00201
Hf15 0.00213 0.00020 0.00526
Hf16 -0.00093 -0.00001 0.00050

Hf9 moved by 0.01472 -0.00288 0.00000; energy -298994.993924
Ga1 0.03072 -0.00370 -0.02576
Ga2 0.00170 0.00021 -0.00111
Mo1 0.00030 0.00104 0.01101
Mo2 0.00133 -0.00151 0.00009
Mo3 0.00633 -0.00573 0.00297
Mo4 -0.00053 -0.00038 -0.00145
Mo5 0.00436 0.00015 -0.00327
Mo6 -0.00199 0.00030 0.00011
Mo7 -0.00001 0.00077 0.00242
Mo8 0.00114 -0.00019 0.00231
Hf1 0.00184 0.00019 0.00582
Hf2 0.00252 -0.00014 -0.00715
Hf3 0.04697 -0.00514 -0.01302
Hf4 0.00254 0.00051 -0.00403
Hf5 0.01881 -0.00372 0.01386
Hf6 0.00016 -0.00009 0.00316
Hf7 -0.00664 -0.00031 0.00413
Hf8 0.03913 0.00056 0.00337
Hf9 -0.14739 0.01712 0.00707
Hf10 0.00165 -0.00008 0.00117
Hf11 0.00174 0.00007 -0.00205
Hf12 -0.00308 0.00007 0.00198
Hf13 -0.00055 -0.00012 -0.00236
Hf14 -0.00247 -0.00023 -0.00242
Hf15 0.00057 0.00025 0.00025
Hf16 0.00085 0.00010 0.00290

Hf9 moved by 0.00001 0.00000 -0.01500; energy -298994.994462
Ga1 0.02818 -0.00010 -0.01029
Ga2 0.00144 0.00011 0.00057
Mo1 -0.00946 -0.00002 -0.00803
Mo2 0.00340 -0.00081 0.00314
Mo3 -0.00931 -0.00002 -0.02486
Mo4 0.00221 -0.00002 -0.00252
Mo5 0.00144 0.00001 -0.00462
Mo6 -0.00175 0.00012 0.00079
Mo7 -0.00264 0.00083 0.00226
Mo8 0.00123 0.00006 0.00176
Hf1 -0.00202 -0.00007 -0.00687
Hf2 0.00394 -0.00042 -0.00784
Hf3 0.01843 0.00024 -0.01023
Hf4 0.00312 -0.00005 -0.00242
Hf5 -0.01923 0.00000 -0.02165
Hf6 -0.00456 0.00040 0.00067
Hf7 0.00561 -0.00028 -0.02250
Hf8 -0.01190 0.00015 0.00251
Hf9 -0.00956 0.00022 0.10514
Hf10 0.00012 -0.00019 0.00059
Hf11 0.00125 0.00021 -0.00261
Hf12 0.00039 -0.00006 0.00599
Hf13 -0.00076 -0.00028 -0.00087
Hf14 -0.00102 -0.00026 -0.00226
Hf15 0.00210 0.00032 0.00213
Hf16 -0.00067 -0.00009 0.00198

Hf9 moved by -0.00001 0.00000 0.01500; energy -298994.994193
Ga1 -0.03269 -0.00011 0.01411
Ga2 0.00240 0.00009 -0.00412
Mo1 0.00467 0.00005 0.01552
Mo2 -0.00101 -0.00068 -0.00776
Mo3 0.00585 -0.00012 0.01888
Mo4 -0.00175 -0.00022 -0.00039
Mo5 0.00321 -0.00004 -0.00302
Mo6 0.00120 0.00012 0.00211
Mo7 0.00034 0.00067 0.00212
Mo8 0.00153 0.00008 0.00295
Hf1 0.00204 0.00003 0.00893
Hf2 -0.00034 -0.00031 0.00536
Hf3 -0.01974 0.00021 0.00927
Hf4 -0.00297 -0.00005 -0.00088
Hf5 0.01981 0.00003 0.01999
Hf6 0.00081 0.00033 0.00218
Hf7 -0.00874 -0.00010 0.02582
Hf8 0.01763 0.00029 0.00215
Hf9 0.01034 0.00000 -0.10893
Hf10 0.00138 -0.00026 0.00053
Hf11 0.00223 0.00018 -0.00211
Hf12 -0.00101 -0.00016 -0.00075
Hf13 -0.00188 -0.00019 -0.00453
Hf14 -0.00447 -0.00019 -0.00216
Hf15 0.00052 0.00015 0.00332
Hf16 0.00064 0.00018 0.00141

Hf13 moved by 0.00000 -0.01500 0.00000; energy -298994.994468
Ga1 -0.00196 0.00000 0.00170
Ga2 0.00197 0.00010 -0.00174
Mo1 -0.00221 -0.02187 0.00427
Mo2 0.00112 -0.00224 -0.00220
Mo3 -0.00122 0.00009 -0.00239
Mo4 -0.00035 -0.02423 -0.00132
Mo5 0.00294 -0.02740 -0.00429
Mo6 -0.00046 -0.01275 0.00157
Mo7 -0.00117 -0.00103 0.00215
Mo8 0.00121 -0.01027 0.00230
Hf1 0.00003 0.00036 0.00108
Hf2 0.00183 -0.00071 -0.00134
Hf3 -0.00070 -0.00156 -0.00048
Hf4 0.00019 0.00445 -0.00192
Hf5 0.00005 0.00108 -0.00107
Hf6 -0.00185 0.00048 0.00147
Hf7 -0.00185 0.00665 0.00264
Hf8 0.00271 0.00100 0.00235
Hf9 0.00022 0.00041 -0.00271
Hf10 0.00091 0.00099 0.00061
Hf11 0.00152 -0.02046 -0.00284
Hf12 -0.00028 0.00013 0.00274
Hf13 -0.00120 0.08933 -0.00248
Hf14 -0.00270 0.00374 -0.00230
Hf15 0.00133 0.00589 0.00248
Hf16 -0.00009 0.00781 0.00171

Hf13 moved by 0.00000 0.01500 0.00000; energy -298994.994443
Ga1 -0.00189 -0.00021 0.00181
Ga2 0.00191 0.00010 -0.00178
Mo1 -0.00201 0.02188 0.00417
Mo2 0.00120 0.00075 -0.00207
Mo3 -0.00133 -0.00024 -0.00223
Mo4 -0.00040 0.02401 -0.00098
Mo5 0.00297 0.02737 -0.00421
Mo6 -0.00021 0.01297 0.00124
Mo7 -0.00123 0.00252 0.00213
Mo8 0.00133 0.01041 0.00221
Hf1 0.00005 -0.00039 0.00108
Hf2 0.00187 -0.00001 -0.00144
Hf3 -0.00081 0.00201 -0.00066
Hf4 0.00001 -0.00454 -0.00190
Hf5 -0.00009 -0.00105 -0.00112
Hf6 -0.00185 0.00026 0.00130
Hf7 -0.00158 -0.00706 0.00224
Hf8 0.00271 -0.00056 0.00204
Hf9 0.00034 -0.00019 -0.00262
Hf10 0.00071 -0.00145 0.00073
Hf11 0.00148 0.02088 -0.00269
Hf12 -0.00033 -0.00036 0.00256
Hf13 -0.00123 -0.08980 -0.00226
Hf14 -0.00271 -0.00417 -0.00210
Hf15 0.00096 -0.00543 0.00286
Hf16 0.00013 -0.00770 0.00167

Hf13 moved by -0.01472 0.00288 0.00000; energy -298994.994121
Ga1 -0.00214 -0.00012 0.00163
Ga2 0.00206 0.00011 -0.00159
Mo1 -0.01659 0.00408 0.00465
Mo2 0.00179 -0.00054 -0.00171
Mo3 -0.00287 -0.00006 -0.01136
Mo4 -0.02306 0.00490 0.02288
Mo5 -0.03390 0.00511 0.00419
Mo6 -0.02176 0.00231 -0.01298
Mo7 -0.00050 0.00105 0.00339
Mo8 0.01261 0.00207 0.01337
Hf1 -0.00069 -0.00007 0.00032
Hf2 0.00163 -0.00031 -0.00169
Hf3 -0.00102 0.00066 -0.00100
Hf4 0.01012 -0.00090 0.00789
Hf5 0.00021 -0.00016 -0.00073
Hf6 -0.00180 0.00037 0.00177
Hf7 -0.00337 -0.00168 0.00253
Hf8 0.00044 0.00014 0.00123
Hf9 -0.00049 -0.00001 -0.00210
Hf10 -0.00112 -0.00060 -0.00253
Hf11 -0.01758 0.00423 -0.02306
Hf12 0.00045 -0.00011 0.00345
Hf13 0.13912 -0.01742 -0.00281
Hf14 -0.00305 -0.00088 -0.00155
Hf15 -0.03788 -0.00064 -0.00781
Hf16 -0.00058 -0.00152 0.00364

Hf13 moved by 0.01472 -0.00288 0.00000; energy -298994.994017
Ga1 -0.00172 -0.00009 0.00187
Ga2 0.00180 0.00010 -0.00192
Mo1 0.01217 -0.00420 0.00304
Mo2 0.00057 -0.00096 -0.00258
Mo3 0.00026 -0.00010 0.00674
Mo4 0.02204 -0.00475 -0.02477
Mo5 0.03951 -0.00540 -0.01285
Mo6 0.02026 -0.00210 0.01546
Mo7 -0.00185 0.00043 0.00090
Mo8 -0.01018 -0.00192 -0.00877
Hf1 0.00077 0.00004 0.00183
Hf2 0.00214 -0.00041 -0.00113
Hf3 -0.00045 -0.00020 -0.00013
Hf4 -0.00996 0.00074 -0.01139
Hf5 -0.00027 0.00020 -0.00142
Hf6 -0.00192 0.00036 0.00101
Hf7 -0.00019 0.00124 0.00212
Hf8 0.00497 0.00032 0.00322
Hf9 0.00117 0.00023 -0.00322
Hf10 0.00271 0.00014 0.00376
Hf11 0.02088 -0.00367 0.01752
Hf12 -0.00113 -0.00012 0.00193
Hf13 -0.14163 0.01687 -0.00183
Hf14 -0.00237 0.00044 -0.00282
Hf15 0.04181 0.00117 0.01378
Hf16 0.00060 0.00166 -0.00035

Hf13 moved by 0.00001 0.00000 -0.01500; energy -298994.993980
Ga1 -0.00182 -0.00010 0.00159
Ga2 0.00160 0.00010 -0.00146
Mo1 -0.00153 -0.00007 -0.01052
Mo2 0.00073 -0.00073 -0.00199
Mo3 -0.01093 -0.00006 -0.01280
Mo4 0.01059 -0.00009 -0.02531
Mo5 0.02637 0.00007 -0.01594
Mo6 -0.00490 0.00011 0.01118
Mo7 -0.00160 0.00079 0.00364
Mo8 0.00029 0.00002 -0.01991
Hf1 -0.00024 0.00004 0.00075
Hf2 0.00151 -0.00031 -0.00199
Hf3 -0.00190 0.00015 -0.00319
Hf4 0.01413 0.00007 -0.04610
Hf5 0.00031 -0.00002 -0.00107
Hf6 -0.00209 0.00031 0.00080
Hf7 -0.00029 -0.00016 0.00135
Hf8 0.00347 0.00025 0.00128
Hf9 -0.00004 0.00013 -0.00085
Hf10 -0.00220 -0.00024 -0.00023
Hf11 -0.02173 0.00017 -0.04140
Hf12 0.00218 -0.00011 0.00199
Hf13 -0.00141 -0.00036 0.15901
Hf14 0.00095 -0.00023 -0.00729
Hf15 -0.00975 0.00003 0.00919
Hf16 -0.00170 0.00022 -0.00075

Hf13 moved by -0.00001 0.00000 0.01500; energy -298994.993857
Ga1 -0.00204 -0.00011 0.00193
Ga2 0.00227 0.00011 -0.00210
Mo1 -0.00302 0.00009 0.01846
Mo2 0.00161 -0.00076 -0.00229
Mo3 0.00841 -0.00008 0.00841
Mo4 -0.01089 -0.00014 0.02254
Mo5 -0.02087 -0.00009 0.00778
Mo6 0.00444 0.00013 -0.00842
Mo7 -0.00075 0.00071 0.00064
Mo8 0.00260 0.00011 0.02359
Hf1 0.00032 -0.00009 0.00145
Hf2 0.00223 -0.00042 -0.00079
Hf3 0.00040 0.00030 0.00196
Hf4 -0.01460 -0.00016 0.04432
Hf5 -0.00035 0.00006 -0.00109
Hf6 -0.00161 0.00041 0.00198
Hf7 -0.00319 -0.00023 0.00357
Hf8 0.00202 0.00019 0.00305
Hf9 0.00071 0.00009 -0.00450
Hf10 0.00382 -0.00021 0.00152
Hf11 0.02396 0.00022 0.03533
Hf12 -0.00293 -0.00011 0.00318
Hf13 -0.00011 -0.00011 -0.16345
Hf14 -0.00638 -0.00021 0.00289
Hf15 0.01227 0.00042 -0.00402
Hf16 0.00167 -0.00011 0.00404
```

The force constants are Φ(iα, jβ) = −ΔF(jβ)/Δu(iα), with the forces at rest taken off. In the first cell the force on Ga1 changes by -0.08412 eV/Å along its shift, so its spring that way is 0.08412/0.015 = 5.608 eV/Å² from this one sense. The two senses are averaged, and symmetry supplies the other atoms.

An exact Φ is symmetric, and each row sums to zero over the atoms, since moving the whole crystal costs nothing. The raw one is asymmetric by 0.00025 eV/Å² in root mean square and 0.003 at most, and its sums miss zero by up to 0.00039. Both faults were taken out. That repair, weighted by the masses and applied to a mode's eigenvector, measures the mode's noise, which is taken as no less than the root-mean-square asymmetry divided by the mode's mean mass, weighted by the squared displacements. For the lowest mode its size is 2.21e-06 eV/Å²/amu, which is worth 521.47 × √2.21e-06 = 0.8 cm⁻¹. A mode whose frequency is under its own noise can't be told from zero.

Each site's own block of Φ gives the springs that hold it when all other atoms stand still, and the frequencies at which it would rattle alone:

| Site | Atoms | Principal springs (eV/Å²) | Lone frequencies (cm⁻¹) |
| --- | --- | --- | --- |
| Ga1 | 2 | 5.61 5.88 6.61 | 148 151 161 |
| Mo1 | 2 | 7.15 8.41 10.95 | 142 154 176 |
| Mo2 | 2 | 8.63 9.10 12.17 | 156 161 186 |
| Mo3 | 2 | 7.85 8.02 10.95 | 149 151 176 |
| Mo4 | 2 | 8.58 9.48 10.58 | 156 164 173 |
| Hf1 | 2 | 7.06 8.12 10.83 | 104 111 128 |
| Hf2 | 2 | 6.29 8.90 10.04 | 98 116 124 |
| Hf3 | 2 | 7.31 9.71 11.15 | 106 122 130 |
| Hf4 | 2 | 6.23 7.36 10.28 | 97 106 125 |
| Hf7 | 2 | 5.71 8.18 11.00 | 93 112 129 |
| Hf8 | 2 | 6.34 8.72 11.84 | 98 115 134 |
| Hf9 | 2 | 5.84 6.99 10.17 | 94 103 124 |
| Hf13 | 2 | 5.97 9.53 10.75 | 95 121 128 |

### The modes

Dividing Φ by the square roots of the two masses gives the dynamical matrix, whose eigenvalues are the squared frequencies. Three are the crystal's rigid translations, which leaves 75 optical modes. The matrix was first split by the point group's representations, so that each mode has a label however close two frequencies lie. By symmetry the optical modes are 39Ag, allowed in Raman spectra alone; 36Au, allowed in infrared spectra alone.

For the highest mode the eigenvalue is 0.1755 eV/Å²/amu, and 521.47 × √0.1755 = 218.4 cm⁻¹. The number of atoms that take part is the inverse of the sum of the squares of their shares of the kinetic energy.

| Mode | cm⁻¹ | THz | Symmetry | Allowed in | Atoms taking part | Kinetic energy and motion |
| --- | --- | --- | --- | --- | --- | --- |
| 1 | 41.5 | 1.24 | Ag | Raman | 15.0 | Hf 83% |
| 2 | 44.1 | 1.32 | Ag | Raman | 14.9 | Hf 82% |
| 3 | 44.3 | 1.33 | Au | infrared | 14.0 | Hf 78%, Mo 18% |
| 4 | 44.8 | 1.34 | Au | infrared | 15.3 | Hf 77%, Mo 20% |
| 5 | 63.3 | 1.90 | Ag | Raman | 10.6 | Hf 78% |
| 6 | 65.4 | 1.96 | Au | infrared | 15.4 | Hf 74% |
| 7 | 69.9 | 2.10 | Ag | Raman | 6.4 | Hf 97% |
| 8 | 73.7 | 2.21 | Au | infrared | 16.7 | Hf 74%, Mo 22% |
| 9 | 74.0 | 2.22 | Ag | Raman | 14.4 | Hf 86% |
| 10 | 74.5 | 2.23 | Au | infrared | 10.3 | Hf 99% |
| 11 | 76.9 | 2.30 | Ag | Raman | 15.3 | Hf 79% |
| 12 | 78.0 | 2.34 | Au | infrared | 10.9 | Hf 93% |
| 13 | 78.7 | 2.36 | Au | infrared | 13.9 | Hf 94% |
| 14 | 80.3 | 2.41 | Ag | Raman | 6.6 | Hf 95% |
| 15 | 82.1 | 2.46 | Ag | Raman | 11.9 | Hf 73%, Mo 19% |
| 16 | 86.0 | 2.58 | Ag | Raman | 11.0 | Hf 89% |
| 17 | 87.2 | 2.62 | Au | infrared | 15.0 | Hf 88% |
| 18 | 89.4 | 2.68 | Ag | Raman | 4.2 | Hf 96% |
| 19 | 91.8 | 2.75 | Au | infrared | 12.6 | Mo 51%, Hf 46% |
| 20 | 92.4 | 2.77 | Ag | Raman | 10.0 | Hf 82% |
| 21 | 94.0 | 2.82 | Au | infrared | 11.5 | Hf 86% |
| 22 | 95.3 | 2.86 | Au | infrared | 14.0 | Hf 83% |
| 23 | 96.7 | 2.90 | Ag | Raman | 15.1 | Hf 64%, Mo 23% |
| 24 | 97.3 | 2.92 | Ag | Raman | 11.6 | Hf 93% |
| 25 | 98.2 | 2.95 | Au | infrared | 8.0 | Hf 93% |
| 26 | 102.6 | 3.08 | Au | infrared | 11.8 | Hf 78%, Mo 16% |
| 27 | 106.8 | 3.20 | Ag | Raman | 9.0 | Hf 98% |
| 28 | 110.0 | 3.30 | Au | infrared | 8.9 | Hf 91% |
| 29 | 110.1 | 3.30 | Ag | Raman | 9.8 | Hf 84%, Mo 16% |
| 30 | 110.9 | 3.33 | Ag | Raman | 11.7 | Hf 83%, Mo 15% |
| 31 | 111.4 | 3.34 | Au | infrared | 11.5 | Hf 94% |
| 32 | 111.7 | 3.35 | Au | infrared | 14.8 | Hf 84% |
| 33 | 112.4 | 3.37 | Ag | Raman | 15.5 | Hf 84% |
| 34 | 112.8 | 3.38 | Ag | Raman | 3.9 | Hf 97% |
| 35 | 121.8 | 3.65 | Ag | Raman | 9.1 | Hf 87% |
| 36 | 123.9 | 3.72 | Au | infrared | 12.2 | Hf 88% |
| 37 | 127.1 | 3.81 | Ag | Raman | 9.2 | Hf 71%, Mo 28% |
| 38 | 127.6 | 3.83 | Au | infrared | 13.6 | Hf 56%, Mo 42% |
| 39 | 129.1 | 3.87 | Au | infrared | 6.7 | Mo 85% |
| 40 | 131.9 | 3.95 | Ag | Raman | 12.0 | Hf 90% |
| 41 | 135.1 | 4.05 | Au | infrared | 11.4 | Hf 73%, Mo 23% |
| 42 | 137.8 | 4.13 | Ag | Raman | 6.8 | Hf 91% |
| 43 | 138.1 | 4.14 | Au | infrared | 17.4 | Hf 77%, Mo 20% |
| 44 | 142.2 | 4.26 | Au | infrared | 11.8 | Hf 71%, Mo 20% |
| 45 | 144.6 | 4.34 | Au | infrared | 14.5 | Hf 83% |
| 46 | 145.1 | 4.35 | Ag | Raman | 9.5 | Hf 80%, Mo 17% |
| 47 | 145.2 | 4.35 | Ag | Raman | 8.5 | Mo 65%, Hf 28% |
| 48 | 152.8 | 4.58 | Ag | Raman | 9.4 | Hf 79%, Mo 19% |
| 49 | 154.2 | 4.62 | Ag | Raman | 3.0 | Ga 81% |
| 50 | 155.1 | 4.65 | Au | infrared | 10.8 | Hf 53%, Mo 45% |
| 51 | 157.0 | 4.71 | Au | infrared | 2.9 | Ga 83%, Hf 15% |
| 52 | 160.1 | 4.80 | Au | infrared | 16.7 | Mo 56%, Hf 42% |
| 53 | 160.9 | 4.82 | Au | infrared | 6.4 | Mo 82%, Hf 18% |
| 54 | 162.3 | 4.87 | Ag | Raman | 7.5 | Hf 92% |
| 55 | 163.8 | 4.91 | Au | infrared | 7.6 | Mo 71%, Hf 28% |
| 56 | 164.9 | 4.94 | Au | infrared | 15.8 | Hf 47%, Mo 43% |
| 57 | 165.2 | 4.95 | Ag | Raman | 4.6 | Mo 91% |
| 58 | 166.1 | 4.98 | Ag | Raman | 8.9 | Mo 64%, Hf 31% |
| 59 | 170.3 | 5.11 | Au | infrared | 15.6 | Mo 45%, Hf 39%, Ga 16% |
| 60 | 170.5 | 5.11 | Ag | Raman | 11.3 | Mo 63%, Hf 31% |
| 61 | 174.8 | 5.24 | Au | infrared | 7.3 | Mo 75%, Hf 22% |
| 62 | 176.8 | 5.30 | Ag | Raman | 5.8 | Mo 63%, Hf 30% |
| 63 | 178.3 | 5.34 | Au | infrared | 7.7 | Ga 47%, Hf 38%, Mo 15% |
| 64 | 179.8 | 5.39 | Ag | Raman | 2.3 | Mo 94% |
| 65 | 183.6 | 5.50 | Au | infrared | 8.4 | Mo 36%, Ga 33%, Hf 31% |
| 66 | 187.1 | 5.61 | Ag | Raman | 8.3 | Ga 43%, Hf 36%, Mo 20% |
| 67 | 189.4 | 5.68 | Ag | Raman | 5.8 | Ga 56%, Hf 31% |
| 68 | 191.1 | 5.73 | Au | infrared | 8.3 | Mo 74%, Hf 19% |
| 69 | 192.9 | 5.78 | Ag | Raman | 6.9 | Mo 78%, Hf 18% |
| 70 | 197.5 | 5.92 | Ag | Raman | 9.5 | Mo 79% |
| 71 | 198.9 | 5.96 | Ag | Raman | 3.0 | Mo 83%, Hf 16% |
| 72 | 199.1 | 5.97 | Au | infrared | 2.7 | Mo 86% |
| 73 | 208.1 | 6.24 | Ag | Raman | 6.6 | Mo 94% |
| 74 | 209.1 | 6.27 | Au | infrared | 5.1 | Mo 89% |
| 75 | 218.4 | 6.55 | Ag | Raman | 3.4 | Mo 96% |

The eigenvectors of the lowest and highest modes follow, weighted by mass and of unit length, with one partner of any degenerate set:

| Atom | 42 cm⁻¹ (Ag) | 44 cm⁻¹ (Ag) | 44 cm⁻¹ (Au) | 209 cm⁻¹ (Au) | 218 cm⁻¹ (Ag) |
| --- | --- | --- | --- | --- | --- |
| Ga1 | 0.001 -0.102 0.000 | 0.127 0.001 -0.005 | -0.001 -0.138 0.000 | 0.000 0.000 0.012 | 0.013 0.000 0.032 |
| Ga2 | -0.001 0.102 0.000 | -0.127 -0.001 0.005 | -0.001 -0.138 0.000 | 0.000 0.000 0.012 | -0.013 0.000 -0.032 |
| Mo1 | 0.002 -0.118 0.001 | 0.124 0.001 -0.007 | 0.001 0.174 0.000 | -0.447 -0.001 0.228 | -0.117 0.001 -0.233 |
| Mo2 | 0.001 -0.140 0.000 | 0.125 0.001 -0.034 | -0.001 -0.133 0.000 | -0.005 -0.005 0.058 | 0.011 0.000 0.028 |
| Mo3 | 0.002 -0.194 0.001 | 0.195 0.001 0.001 | 0.001 0.054 0.000 | 0.389 0.000 -0.188 | 0.145 0.000 0.124 |
| Mo4 | 0.001 -0.061 0.000 | 0.063 0.001 -0.004 | 0.002 0.200 0.000 | -0.011 0.000 0.041 | 0.473 -0.002 0.390 |
| Mo5 | -0.002 0.118 -0.001 | -0.124 -0.001 0.007 | 0.001 0.174 0.000 | -0.447 -0.001 0.228 | 0.117 -0.001 0.233 |
| Mo6 | -0.001 0.061 0.000 | -0.063 -0.001 0.004 | 0.002 0.200 0.000 | -0.011 0.000 0.041 | -0.473 0.002 -0.390 |
| Mo7 | -0.001 0.140 0.000 | -0.125 -0.001 0.034 | -0.001 -0.133 0.000 | -0.005 -0.005 0.058 | -0.011 0.000 -0.028 |
| Mo8 | -0.002 0.194 -0.001 | -0.195 -0.001 -0.001 | 0.001 0.054 0.000 | 0.389 0.000 -0.188 | -0.145 0.000 -0.124 |
| Hf1 | -0.001 0.102 0.000 | -0.106 0.000 0.000 | -0.003 -0.286 0.000 | 0.013 0.001 -0.017 | 0.013 0.000 0.028 |
| Hf2 | 0.000 0.065 0.000 | -0.041 0.000 0.051 | -0.003 -0.302 0.000 | -0.015 0.001 -0.026 | -0.003 0.000 -0.002 |
| Hf3 | 0.002 -0.303 -0.001 | 0.294 0.004 -0.008 | 0.000 -0.007 0.000 | 0.016 0.001 0.009 | 0.005 0.000 -0.033 |
| Hf4 | 0.003 -0.284 0.000 | 0.293 0.003 -0.007 | 0.001 0.098 0.000 | 0.085 0.000 -0.064 | -0.047 0.000 0.048 |
| Hf5 | 0.001 -0.102 0.000 | 0.106 0.000 0.000 | -0.003 -0.286 0.000 | 0.013 0.001 -0.017 | -0.013 0.000 -0.028 |
| Hf6 | 0.000 -0.065 0.000 | 0.041 0.000 -0.051 | -0.003 -0.302 0.000 | -0.015 0.001 -0.026 | 0.003 0.000 0.002 |
| Hf7 | 0.003 -0.245 0.000 | 0.245 0.003 -0.017 | 0.003 0.264 -0.001 | -0.051 0.000 0.050 | -0.066 -0.001 0.042 |
| Hf8 | 0.002 -0.269 0.000 | 0.294 0.002 -0.030 | -0.001 -0.093 0.000 | -0.126 0.001 0.005 | -0.051 -0.001 -0.021 |
| Hf9 | 0.003 -0.289 0.001 | 0.265 0.002 -0.039 | -0.002 -0.138 -0.001 | 0.005 0.000 0.012 | 0.002 0.001 0.004 |
| Hf10 | -0.002 0.303 0.001 | -0.294 -0.004 0.008 | 0.000 -0.007 0.000 | 0.016 0.001 0.009 | -0.005 0.000 0.033 |
| Hf11 | -0.003 0.245 0.000 | -0.245 -0.003 0.017 | 0.003 0.264 -0.001 | -0.051 0.000 0.050 | 0.066 0.001 -0.042 |
| Hf12 | -0.003 0.289 -0.001 | -0.265 -0.002 0.039 | -0.002 -0.138 -0.001 | 0.005 0.000 0.012 | -0.002 -0.001 -0.004 |
| Hf13 | 0.000 0.104 -0.001 | -0.039 -0.001 -0.032 | 0.003 0.333 0.001 | 0.128 0.001 -0.076 | 0.041 0.000 -0.018 |
| Hf14 | -0.002 0.269 0.000 | -0.294 -0.002 0.030 | -0.001 -0.093 0.000 | -0.126 0.001 0.005 | 0.051 0.001 0.021 |
| Hf15 | 0.000 -0.104 0.001 | 0.039 0.001 0.032 | 0.003 0.333 0.001 | 0.128 0.001 -0.076 | -0.041 0.000 0.018 |
| Hf16 | -0.003 0.284 0.000 | -0.293 -0.003 0.007 | 0.001 0.098 0.000 | 0.085 0.000 -0.064 | 0.047 0.000 -0.048 |

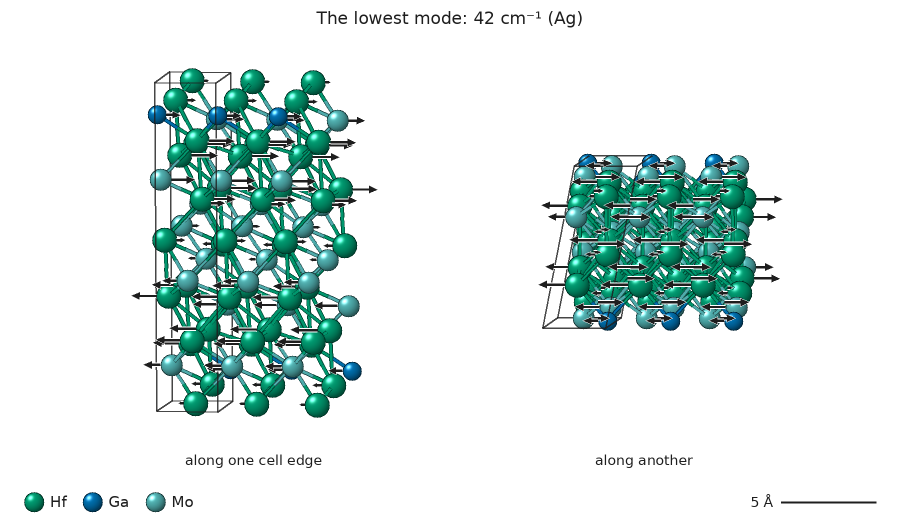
The lowest mode of polymorph F2 of Hf8GaMo4, at 42 cm⁻¹ (Ag). Its kinetic energy and motion: Hf 83%. The arrows give the atoms' displacements, much enlarged and seen along two edges of the cell. Those under 15% of the largest are left out.

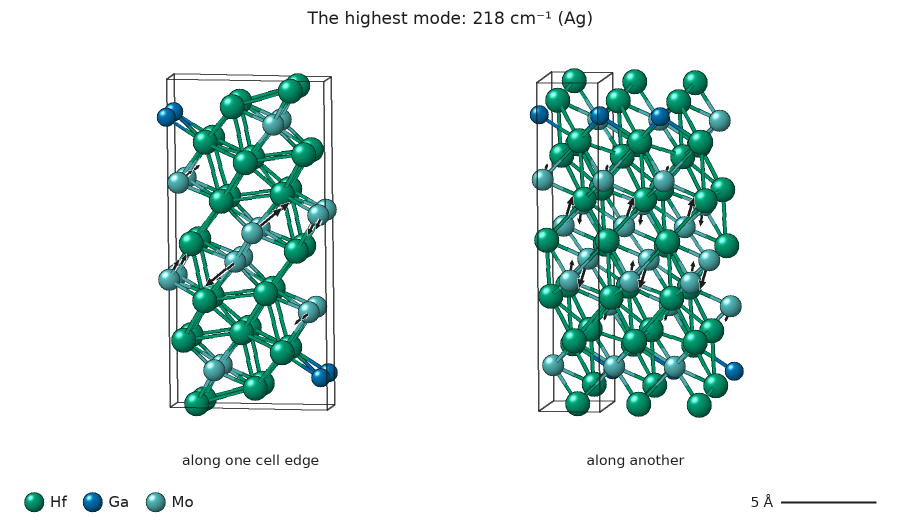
The highest mode of polymorph F2 of Hf8GaMo4, at 218 cm⁻¹ (Ag). Its kinetic energy and motion: Mo 96%. The arrows give the atoms' displacements, much enlarged and seen along two edges of the cell. Those under 15% of the largest are left out.

### Convergence and error bars

To test the settings, a mode was frozen in, by 0.03 Å for the atom that moves most, in both senses. The table has its normal coordinate Q in Å √amu, and the returned forces projected on it, in eV/(Å √amu). The frequency is 521.47 times the root of (F₋ − F₊)/2Q.

| Mode | k-mesh | Cutoff (eV) | Q | F₊ | F₋ | cm⁻¹ |
| --- | --- | --- | --- | --- | --- | --- |
| 42 cm⁻¹ (Ag) | 11×4×2 | 500 | 1.32091 | -0.008338 | 0.008412 | 41.52 |
| 42 cm⁻¹ (Ag) | 16×6×3 | 500 | 1.32091 | -0.007905 | 0.008523 | 41.12 |
| 42 cm⁻¹ (Ag) | 11×4×2 | 650 | 1.32091 | -0.008340 | 0.008414 | 41.53 |
| 218 cm⁻¹ (Ag) | 11×4×2 | 500 | 0.47933 | -0.089753 | 0.077718 | 217.95 |
| 218 cm⁻¹ (Ag) | 16×6×3 | 500 | 0.47933 | -0.089510 | 0.076363 | 216.91 |
| 218 cm⁻¹ (Ag) | 11×4×2 | 650 | 0.47933 | -0.089885 | 0.077640 | 217.99 |

So the mode at 42 cm⁻¹ (Ag) moves by 0.40 for the finer mesh, 0.00 for the higher cutoff, 0.00 for freezing the mode in place of single atoms and 0.01 for the noise in the force constants, which add in quadrature to ±0.5 cm⁻¹.

So the mode at 218 cm⁻¹ (Ag) moves by 1.04 for the finer mesh, 0.04 for the higher cutoff, 0.49 for freezing the mode in place of single atoms and 0.01 for the noise in the force constants, which add in quadrature to ±1.2 cm⁻¹.

The error bars are numerical, and rounded up. They leave out the functional's own error, which is usually the larger, and all effects of temperature.

### Against the learned potential

The search for structures calculated the same modes in its learned interatomic potential, which is neither PET-MAD nor PET-OMat, and returned the frequencies in the last column.

| Place | DFT (cm⁻¹) | Potential (cm⁻¹) |
| --- | --- | --- |
| 1 | 42 | 41 |
| 2 | 44 | 43 |
| 3 | 44 | 43 |
| 4 | 45 | 43 |
| 5 | 63 | 60 |
| 6 | 65 | 62 |
| 7 | 70 | 71 |
| 8 | 74 | 72 |
| 9 | 74 | 73 |
| 10 | 74 | 73 |
| 11 | 77 | 74 |
| 12 | 78 | 76 |
| 13 | 79 | 77 |
| 14 | 80 | 79 |
| 15 | 82 | 81 |
| 16 | 86 | 86 |
| 17 | 87 | 87 |
| 18 | 89 | 88 |
| 19 | 92 | 88 |
| 20 | 92 | 89 |
| 21 | 94 | 91 |
| 22 | 95 | 94 |
| 23 | 97 | 95 |
| 24 | 97 | 96 |
| 25 | 98 | 99 |
| 26 | 103 | 99 |
| 27 | 107 | 106 |
| 28 | 110 | 108 |
| 29 | 110 | 109 |
| 30 | 111 | 110 |
| 31 | 111 | 111 |
| 32 | 112 | 112 |
| 33 | 112 | 112 |
| 34 | 113 | 112 |
| 35 | 122 | 121 |
| 36 | 124 | 123 |
| 37 | 127 | 125 |
| 38 | 128 | 126 |
| 39 | 129 | 129 |
| 40 | 132 | 132 |
| 41 | 135 | 133 |
| 42 | 138 | 137 |
| 43 | 138 | 138 |
| 44 | 142 | 140 |
| 45 | 145 | 141 |
| 46 | 145 | 144 |
| 47 | 145 | 145 |
| 48 | 153 | 152 |
| 49 | 154 | 153 |
| 50 | 155 | 153 |
| 51 | 157 | 155 |
| 52 | 160 | 156 |
| 53 | 161 | 159 |
| 54 | 162 | 159 |
| 55 | 164 | 162 |
| 56 | 165 | 163 |
| 57 | 165 | 164 |
| 58 | 166 | 165 |
| 59 | 170 | 167 |
| 60 | 170 | 168 |
| 61 | 175 | 171 |
| 62 | 177 | 177 |
| 63 | 178 | 177 |
| 64 | 180 | 178 |
| 65 | 184 | 181 |
| 66 | 187 | 182 |
| 67 | 189 | 182 |
| 68 | 191 | 183 |
| 69 | 193 | 186 |
| 70 | 197 | 187 |
| 71 | 199 | 188 |
| 72 | 199 | 189 |
| 73 | 208 | 198 |
| 74 | 209 | 200 |
| 75 | 218 | 201 |

Paired in order of frequency, the learned potential's 75 optical modes differ from DFT's by 4 cm⁻¹ in root mean square, and by 17 at most. Above 100 cm⁻¹ the potential is 1.2% lower at the median. Its lowest is 41 cm⁻¹ and its highest 201. Each method is on its own relaxed cell.

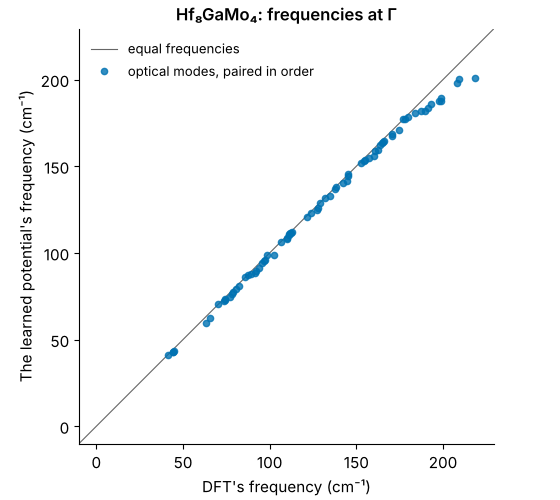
The optical frequencies at Γ of polymorph F2 of Hf8GaMo4, in the learned potential against DFT, paired in order of frequency and not by symmetry. An imaginary frequency is drawn as negative.


```
Our DFT code, r²SCAN+rVV10, a relaxation of the cell and the atoms: 26 atoms (P-1 at rest), 11×4×2 k-points, 500 eV, 32 s on one NVIDIA GB200 GPU
Our DFT code, r²SCAN+rVV10, the forces and stress at rest: 26 atoms (P-1 at rest), 11×4×2 k-points, 500 eV, 6 s on one NVIDIA GB200 GPU
Our DFT code, r²SCAN+rVV10, the forces of a displaced cell: 26 atoms (P-1 at rest), 11×4×2 k-points, 500 eV, 8 s (median of 78 runs) on one NVIDIA GB200 GPU
Our DFT code, r²SCAN+rVV10, the forces of a frozen mode: 26 atoms (P-1 at rest), 11×4×2 k-points, 500 eV, 7 s (median of 4 runs) on one NVIDIA GB200 GPU
Our DFT code, r²SCAN+rVV10, the forces of a frozen mode: 26 atoms (P-1 at rest), 16×6×3 k-points, 500 eV, 14 s (median of 4 runs) on one NVIDIA GB200 GPU
Our DFT code, r²SCAN+rVV10, the forces of a frozen mode: 26 atoms (P-1 at rest), 11×4×2 k-points, 650 eV, 8 s (median of 4 runs) on one NVIDIA GB200 GPU
```

### Limits

Only Γ was calculated, so these modes say nothing of distortions that enlarge the cell. They are harmonic, at 0 K.

## Isotope shifts of the vibrations: polymorph F2 of Hf8GaMo4

The state of this polymorph that was run is F2-1.

The modes are from r²SCAN+rVV10, in our DFT code. The log of the vibrations tells of the occupations.

Changing an isotope changes the masses and leaves the force constants alone, so the shifts show which atoms each line belongs to. The dynamical matrix was built again from the force constants that were calculated for the vibrations at Γ, with each of the elements below in turn given another mass, and modes were paired by the overlap of their eigenvectors. A star marks a pair whose squared overlap is under 0.7, where the new mass mixes neighbouring modes and the shift means little. The masses are physical constants.

| Element | Usual mass (amu) | Substituted mass (amu) |
| --- | --- | --- |
| Ga | 69.723 | 70.925 |
| Mo | 95.950 | 99.907 |

| cm⁻¹ | Symmetry | Ga's share (%), and shift with ⁷¹Ga (cm⁻¹) | Mo's share (%), and shift with ¹⁰⁰Mo (cm⁻¹) |
| --- | --- | --- | --- |
| 41.5 | Ag | 2, -0.01 | 15, -0.13 |
| 44.1 | Ag | 3, -0.01 | 15, -0.14 |
| 44.3 | Au | 4, -0.01 | 18, -0.17 |
| 44.8 | Au | 3, -0.01 | 20, -0.18 |
| 63.3 | Ag | 12, -0.06 | 10, -0.13 |
| 65.4 | Au | 13, -0.07 | 13, -0.18 |
| 69.9 | Ag | 1, 0.00 | 2, -0.04 |
| 73.7 | Au | 4, -0.03 | 22, -0.33 |
| 74.0 | Ag | 7, -0.05 | 7, -0.11 |
| 74.5 | Au | 0, 0.00 | 1, -0.02 |
| 76.9 | Ag | 7, -0.05 | 14, -0.23 |
| 78.0 | Au | 1, -0.01 | 6, -0.09 |
| 78.7 | Au | 0, 0.00 | 6, -0.10 |
| 80.3 | Ag | 1, -0.01 | 5, -0.08 |
| 82.1 | Ag | 7, -0.05 | 19, -0.33 |
| 86.0 | Ag | 2, -0.01 | 10, -0.17 |
| 87.2 | Au | 8, -0.06 | 4, -0.08 |
| 89.4 | Ag | 1, -0.01 | 3, -0.06 |
| 91.8 | Au | 3, -0.02 | 51, -0.99 |
| 92.4 | Ag | 3, -0.03 | 14, -0.28 |
| 94.0 | Au | 4, -0.04 | 9, -0.19 |
| 95.3 | Au | 2, -0.02 | 15, -0.27 |
| 96.7 | Ag | 13, -0.11 | 23, -0.45 |
| 97.3 | Ag | 3, -0.03 | 4, -0.08 |
| 98.2 | Au | 1, -0.01 | 6, -0.12 |
| 102.6 | Au | 6, -0.05 | 16, -0.33 |
| 106.8 | Ag | 1, -0.01 | 1, -0.02 |
| 110.0 | Au | 1, -0.01 | 9, -0.20 |
| 110.1 | Ag | 0, 0.00 | 16, -0.36 |
| 110.9 | Ag | 2, -0.02 | 15, -0.35 |
| 111.4 | Au | 1, -0.01 | 4, -0.11 |
| 111.7 | Au | 6, -0.06 | 9, -0.21 |
| 112.4 | Ag | 4, -0.04 | 12, -0.28 |
| 112.8 | Ag | 0, 0.00 | 3, -0.06 |
| 121.8 | Ag | 2, -0.02 | 11, -0.27 |
| 123.9 | Au | 6, -0.06 | 7, -0.19 |
| 127.1 | Ag | 1, -0.02 | 28, -0.72 |
| 127.6 | Au | 2, -0.02 | 42, -1.10 |
| 129.1 | Au | 0, -0.01 | 85, -2.18 |
| 131.9 | Ag | 2, -0.02 | 8, -0.22 |
| 135.1 | Au | 4, -0.05 | 23, -0.60 |
| 137.8 | Ag | 0, 0.00 | 9, -0.23 |
| 138.1 | Au | 3, -0.03 | 20, -0.55 |
| 142.2 | Au | 9, -0.11 | 20, -0.63 |
| 144.6 | Au | 4, -0.05 | 14, -0.40 |
| 145.1 | Ag | 3, -0.01* | 17, -0.21 |
| 145.2 | Ag | 7, -0.13* | 65, -2.18 |
| 152.8 | Ag | 3, -0.03 | 19, -0.61 |
| 154.2 | Ag | 81, -1.05 | 8, -0.27 |
| 155.1 | Au | 2, -0.03 | 45, -1.45 |
| 157.0 | Au | 83, -1.10 | 2, -0.15 |
| 160.1 | Au | 3, -0.04 | 56, -1.70* |
| 160.9 | Au | 0, 0.00 | 82, -2.67* |
| 162.3 | Ag | 2, -0.03 | 6, -0.29 |
| 163.8 | Au | 1, -0.01 | 71, -2.28 |
| 164.9 | Au | 10, -0.14 | 43, -1.32 |
| 165.2 | Ag | 2, -0.02 | 91, -2.96 |
| 166.1 | Ag | 5, -0.07 | 64, -2.04 |
| 170.3 | Au | 16, -0.24 | 45, -1.57 |
| 170.5 | Ag | 6, -0.09 | 63, -2.13 |
| 174.8 | Au | 3, -0.05 | 75, -2.65 |
| 176.8 | Ag | 7, -0.12 | 63, -2.26 |
| 178.3 | Au | 47, -0.70 | 15, -0.58 |
| 179.8 | Ag | 0, 0.00 | 94, -3.38 |
| 183.6 | Au | 33, -0.50 | 36, -1.19 |
| 187.1 | Ag | 43, -0.68 | 20, -0.79 |
| 189.4 | Ag | 56, -0.90 | 14, -0.70 |
| 191.1 | Au | 7, -0.11 | 74, -2.71 |
| 192.9 | Ag | 4, -0.05 | 78, -2.86 |
| 197.5 | Ag | 6, -0.09 | 79, -2.94 |
| 198.9 | Ag | 0, 0.00 | 83, -3.31 |
| 199.1 | Au | 0, 0.00 | 86, -3.42 |
| 208.1 | Ag | 0, 0.00 | 94, -3.92 |
| 209.1 | Au | 0, 0.00 | 89, -3.69 |
| 218.4 | Ag | 0, 0.00 | 96, -4.20 |

For a small change of mass, or a mode that the element dominates, and unless the mode mixes with a near one of its own symmetry, a shift is close to ω[√(1 − s(1 − m/m′)) − 1], where m and m′ are the two masses and s is the element's share of the kinetic energy. That is exact for a diatomic molecule, and for any mode to first order in the change of mass. For the mode at 218 cm⁻¹ (Ag) with ¹⁰⁰Mo that is 218.4 × [√(1 − 0.962 × 0.0396) − 1] = -4.20 cm⁻¹, against -4.20 from the whole matrix. The shifts are harmonic, and leave out the change of volume and the disorder of a mixture of isotopes.

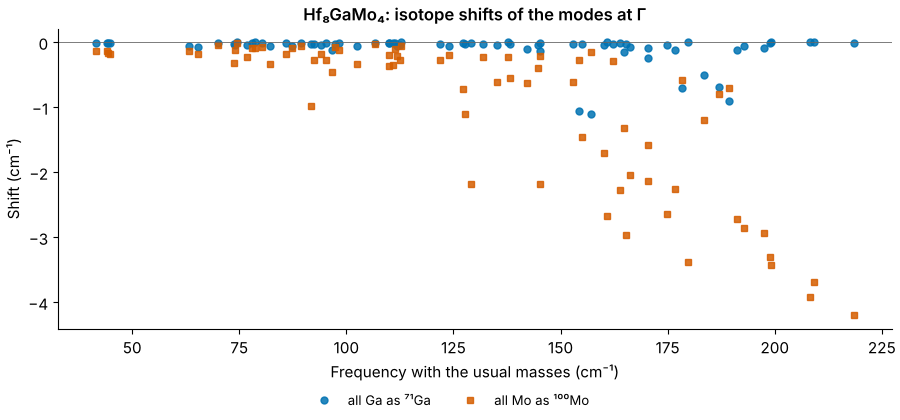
How far each real mode at Γ of polymorph F2 of Hf8GaMo4 moves when all atoms of one element are given another isotope's mass.

## The vibrations under pressure: polymorph F2 of Hf8GaMo4

The state of this polymorph that was run is F2-1.

The modes are from r²SCAN+rVV10, in our DFT code. The log of the vibrations tells of the occupations.

Pressure shortens bonds and usually raises their frequencies, and a mode that falls instead may point to a coming distortion. The elastic constants and the atoms' shifts under strain, from strained cells, gave the cell and the atoms for a small pressure of each sign. Each of those cells then had its force constants calculated as the relaxed one had, by displacements of 0.015 Å in r²SCAN+rVV10, in our DFT code.

The relaxed cell was strained in each of the six ways, in both senses, with the atoms held at their fractional places. The stress in GPa, positive in tension, and the forces in eV/Å are from r²SCAN+rVV10 on a mesh of 12×5×3 k-points. Shears are engineering strains, and tensors are listed as xx, yy, zz, yz, xz and xy. Our DFT code returned:

```
strain xx +1%
stress 2.2449 1.0169 1.0433 0.0155 -0.0366 -0.0071
Ga1 -0.01303 -0.00061 -0.01420
Ga2 0.01303 0.00061 0.01420
Mo1 0.05196 0.00230 0.02581
Mo2 -0.00928 -0.00195 -0.01052
Mo3 -0.07322 -0.00112 -0.01606
Mo4 -0.04622 0.00406 -0.03755
Mo5 -0.05196 -0.00230 -0.02581
Mo6 0.04622 -0.00406 0.03755
Mo7 0.00928 0.00195 0.01052
Mo8 0.07322 0.00112 0.01606
Hf1 -0.07827 -0.00088 0.01256
Hf2 0.06512 -0.00194 0.05267
Hf3 0.03295 -0.00019 0.04824
Hf4 0.01840 -0.00576 -0.02677
Hf5 0.07827 0.00088 -0.01256
Hf6 -0.06512 0.00194 -0.05267
Hf7 0.00753 -0.00275 -0.00694
Hf8 -0.01510 0.00130 0.01896
Hf9 -0.03013 -0.00025 -0.02719
Hf10 -0.03295 0.00019 -0.04824
Hf11 -0.00753 0.00275 0.00694
Hf12 0.03013 0.00025 0.02719
Hf13 0.03901 -0.00301 0.01768
Hf14 0.01510 -0.00130 -0.01896
Hf15 -0.03901 0.00301 -0.01768
Hf16 -0.01840 0.00576 0.02677

strain xx -1%
stress -2.4364 -1.0098 -1.1351 0.0163 -0.0170 -0.0103
Ga1 0.00564 -0.00048 0.01921
Ga2 -0.00564 0.00048 -0.01921
Mo1 -0.06882 0.00128 -0.02974
Mo2 -0.00477 -0.00154 -0.01954
Mo3 0.05936 -0.00120 0.02872
Mo4 0.05916 0.00471 0.02749
Mo5 0.06882 -0.00128 0.02974
Mo6 -0.05916 -0.00471 -0.02749
Mo7 0.00477 0.00154 0.01954
Mo8 -0.05936 0.00120 -0.02872
Hf1 0.07590 -0.00005 -0.02025
Hf2 -0.05313 -0.00179 -0.03931
Hf3 -0.03400 -0.00010 -0.03490
Hf4 -0.00647 -0.00622 0.00656
Hf5 -0.07590 0.00005 0.02025
Hf6 0.05313 0.00179 0.03931
Hf7 0.01699 -0.00172 0.00327
Hf8 0.04747 0.00148 -0.00690
Hf9 0.03278 -0.00078 0.01610
Hf10 0.03400 0.00010 0.03490
Hf11 -0.01699 0.00172 -0.00327
Hf12 -0.03278 0.00078 -0.01610
Hf13 -0.03563 -0.00319 -0.00984
Hf14 -0.04747 -0.00148 0.00690
Hf15 0.03563 0.00319 0.00984
Hf16 0.00647 0.00622 -0.00656

strain yy +1%
stress 0.9563 2.4344 0.9860 0.0150 -0.0903 -0.0075
Ga1 -0.00738 -0.00039 -0.00933
Ga2 0.00738 0.00039 0.00933
Mo1 0.00263 0.00148 0.04072
Mo2 -0.02278 -0.00165 -0.01221
Mo3 -0.01599 -0.00122 -0.00076
Mo4 -0.01498 0.00376 -0.03111
Mo5 -0.00263 -0.00148 -0.04072
Mo6 0.01498 -0.00376 0.03111
Mo7 0.02278 0.00165 0.01221
Mo8 0.01599 0.00122 0.00076
Hf1 -0.02130 -0.00062 -0.00132
Hf2 0.00326 -0.00175 0.02833
Hf3 -0.00360 0.00005 0.02459
Hf4 0.02113 -0.00563 -0.02143
Hf5 0.02130 0.00062 0.00132
Hf6 -0.00326 0.00175 -0.02833
Hf7 -0.00277 -0.00203 -0.01401
Hf8 0.02461 0.00140 0.00656
Hf9 0.02178 -0.00071 -0.00858
Hf10 0.00360 -0.00005 -0.02459
Hf11 0.00277 0.00203 0.01401
Hf12 -0.02178 0.00071 0.00858
Hf13 -0.00194 -0.00358 0.00577
Hf14 -0.02461 -0.00140 -0.00656
Hf15 0.00194 0.00358 -0.00577
Hf16 -0.02113 0.00563 0.02143

strain yy -1%
stress -1.0711 -2.5294 -1.0706 0.0169 0.0515 -0.0105
Ga1 -0.00279 -0.00069 0.01268
Ga2 0.00279 0.00069 -0.01268
Mo1 -0.01858 0.00227 -0.04878
Mo2 0.00858 -0.00180 -0.01772
Mo3 0.00069 -0.00112 0.01870
Mo4 0.02788 0.00485 0.02182
Mo5 0.01858 -0.00227 0.04878
Mo6 -0.02788 -0.00485 -0.02182
Mo7 -0.00858 0.00180 0.01772
Mo8 -0.00069 0.00112 -0.01870
Hf1 0.01501 -0.00026 -0.00961
Hf2 0.00997 -0.00195 -0.01277
Hf3 0.00429 -0.00034 -0.01159
Hf4 -0.00960 -0.00642 0.00094
Hf5 -0.01501 0.00026 0.00961
Hf6 -0.00997 0.00195 0.01277
Hf7 0.02648 -0.00241 0.01057
Hf8 0.00750 0.00136 0.00527
Hf9 -0.02065 -0.00040 -0.00467
Hf10 -0.00429 0.00034 0.01159
Hf11 -0.02648 0.00241 -0.01057
Hf12 0.02065 0.00040 0.00467
Hf13 0.00729 -0.00236 0.00285
Hf14 -0.00750 -0.00136 -0.00527
Hf15 -0.00729 0.00236 -0.00285
Hf16 0.00960 0.00642 -0.00094

strain zz +1%
stress 1.0270 1.0301 2.2862 0.0166 0.0904 -0.0096
Ga1 -0.01654 -0.00063 0.01240
Ga2 0.01654 0.00063 -0.01240
Mo1 0.00701 0.00182 0.05708
Mo2 -0.00850 -0.00152 -0.00134
Mo3 -0.00819 -0.00089 -0.07468
Mo4 -0.01473 0.00408 -0.09331
Mo5 -0.00701 -0.00182 -0.05708
Mo6 0.01473 -0.00408 0.09331
Mo7 0.00850 0.00152 0.00134
Mo8 0.00819 0.00089 0.07468
Hf1 -0.04539 -0.00063 0.05569
Hf2 0.02534 -0.00175 0.07433
Hf3 0.01902 0.00018 0.08958
Hf4 0.03271 -0.00629 -0.08271
Hf5 0.04539 0.00063 -0.05569
Hf6 -0.02534 0.00175 -0.07433
Hf7 0.00801 -0.00221 -0.00293
Hf8 0.01456 0.00121 0.00324
Hf9 -0.01385 -0.00065 -0.06122
Hf10 -0.01902 -0.00018 -0.08958
Hf11 -0.00801 0.00221 0.00293
Hf12 0.01385 0.00065 0.06122
Hf13 -0.00599 -0.00230 0.02605
Hf14 -0.01456 -0.00121 -0.00324
Hf15 0.00599 0.00230 -0.02605
Hf16 -0.03271 0.00629 0.08271

strain zz -1%
stress -1.1516 -1.0260 -2.4465 0.0154 -0.1309 -0.0082
Ga1 0.00701 -0.00044 -0.00933
Ga2 -0.00701 0.00044 0.00933
Mo1 -0.02133 0.00158 -0.06579
Mo2 -0.00501 -0.00204 -0.02818
Mo3 -0.00761 -0.00134 0.09360
Mo4 0.02439 0.00464 0.08854
Mo5 0.02133 -0.00158 0.06579
Mo6 -0.02439 -0.00464 -0.08854
Mo7 0.00501 0.00204 0.02818
Mo8 0.00761 0.00134 -0.09360
Hf1 0.03607 -0.00014 -0.06710
Hf2 -0.01271 -0.00209 -0.05948
Hf3 -0.01907 -0.00051 -0.07849
Hf4 -0.02068 -0.00552 0.06449
Hf5 -0.03607 0.00014 0.06710
Hf6 0.01271 0.00209 0.05948
Hf7 0.01561 -0.00228 -0.00022
Hf8 0.01590 0.00150 0.01132
Hf9 0.01345 -0.00036 0.05100
Hf10 0.01907 0.00051 0.07849
Hf11 -0.01561 0.00228 0.00022
Hf12 -0.01345 0.00036 -0.05100
Hf13 0.01031 -0.00370 -0.01643
Hf14 -0.01590 -0.00150 -0.01132
Hf15 -0.01031 0.00370 0.01643
Hf16 0.02068 0.00552 -0.06449

strain yz +2%
stress -0.0758 0.0019 -0.0673 1.4499 -0.0392 0.2535
Ga1 -0.00507 -0.01674 0.00354
Ga2 0.00507 0.01674 -0.00354
Mo1 -0.01325 -0.01515 -0.00541
Mo2 -0.00738 -0.01187 -0.01455
Mo3 -0.00556 0.00612 0.00561
Mo4 0.00971 -0.00106 -0.00331
Mo5 0.01325 0.01515 0.00541
Mo6 -0.00971 0.00106 0.00331
Mo7 0.00738 0.01187 0.01455
Mo8 0.00556 -0.00612 -0.00561
Hf1 -0.00281 -0.01038 -0.00064
Hf2 0.00358 0.03080 0.00672
Hf3 -0.00189 -0.04087 0.00841
Hf4 0.01296 0.06421 -0.01150
Hf5 0.00281 0.01038 0.00064
Hf6 -0.00358 -0.03080 -0.00672
Hf7 0.00877 -0.03547 0.00218
Hf8 0.01737 0.01320 0.00501
Hf9 0.00077 0.00672 -0.00578
Hf10 0.00189 0.04087 -0.00841
Hf11 -0.00877 0.03547 -0.00218
Hf12 -0.00077 -0.00672 0.00578
Hf13 -0.00026 -0.06958 0.00596
Hf14 -0.01737 -0.01320 -0.00501
Hf15 0.00026 0.06958 -0.00596
Hf16 -0.01296 -0.06421 0.01150

strain yz -2%
stress -0.0750 0.0051 -0.0700 -1.4170 -0.0389 -0.2727
Ga1 -0.00476 0.01566 0.00299
Ga2 0.00476 -0.01566 -0.00299
Mo1 -0.01357 0.01904 -0.00412
Mo2 -0.00748 0.00864 -0.01543
Mo3 -0.00475 -0.00814 0.00543
Mo4 0.00937 0.00977 -0.00322
Mo5 0.01357 -0.01904 0.00412
Mo6 -0.00937 -0.00977 0.00322
Mo7 0.00748 -0.00864 0.01543
Mo8 0.00475 0.00814 -0.00543
Hf1 -0.00284 0.00920 -0.00065
Hf2 0.00441 -0.03451 0.00653
Hf3 -0.00147 0.04034 0.00756
Hf4 0.01270 -0.07685 -0.01229
Hf5 0.00284 -0.00920 0.00065
Hf6 -0.00441 0.03451 -0.00653
Hf7 0.00778 0.03082 0.00133
Hf8 0.01680 -0.01062 0.00570
Hf9 -0.00011 -0.00801 -0.00567
Hf10 0.00147 -0.04034 -0.00756
Hf11 -0.00778 -0.03082 -0.00133
Hf12 0.00011 0.00801 0.00567
Hf13 -0.00116 0.06455 0.00507
Hf14 -0.01680 0.01062 -0.00570
Hf15 0.00116 -0.06455 -0.00507
Hf16 -0.01270 0.07685 0.01229

strain xz +2%
stress -0.0655 -0.1622 0.1764 0.0154 1.5555 -0.0079
Ga1 -0.02149 -0.00041 -0.01228
Ga2 0.02149 0.00041 0.01228
Mo1 -0.01425 0.00105 -0.00315
Mo2 -0.00579 -0.00181 0.03785
Mo3 -0.00684 -0.00116 0.04520
Mo4 -0.00932 0.00406 0.01101
Mo5 0.01425 -0.00105 0.00315
Mo6 0.00932 -0.00406 -0.01101
Mo7 0.00579 0.00181 -0.03785
Mo8 0.00684 0.00116 -0.04520
Hf1 0.02112 -0.00011 0.00655
Hf2 0.03260 -0.00184 -0.00647
Hf3 0.02144 0.00034 0.00650
Hf4 0.04291 -0.00547 -0.02997
Hf5 -0.02112 0.00011 -0.00655
Hf6 -0.03260 0.00184 0.00647
Hf7 0.01336 -0.00204 -0.00100
Hf8 0.02873 0.00170 0.00315
Hf9 0.03605 -0.00078 0.01153
Hf10 -0.02144 -0.00034 -0.00650
Hf11 -0.01336 0.00204 0.00100
Hf12 -0.03605 0.00078 -0.01153
Hf13 -0.01331 -0.00343 -0.03450
Hf14 -0.02873 -0.00170 -0.00315
Hf15 0.01331 0.00343 0.03450
Hf16 -0.04291 0.00547 0.02997

strain xz -2%
stress -0.0246 0.1215 -0.2651 0.0159 -1.6140 -0.0097
Ga1 0.01234 -0.00070 0.01817
Ga2 -0.01234 0.00070 -0.01817
Mo1 -0.01042 0.00254 -0.01407
Mo2 -0.00637 -0.00194 -0.06441
Mo3 -0.00230 -0.00111 -0.02453
Mo4 0.01976 0.00418 -0.01379
Mo5 0.01042 -0.00254 0.01407
Mo6 -0.01976 -0.00418 0.01379
Mo7 0.00637 0.00194 0.06441
Mo8 0.00230 0.00111 0.02453
Hf1 -0.02809 -0.00080 -0.01385
Hf2 -0.01945 -0.00198 0.01421
Hf3 -0.02369 -0.00035 0.00061
Hf4 -0.02308 -0.00662 0.00949
Hf5 0.02809 0.00080 0.01385
Hf6 0.01945 0.00198 -0.01421
Hf7 0.01168 -0.00201 -0.00363
Hf8 0.00714 0.00104 0.00442
Hf9 -0.03663 -0.00032 -0.01931
Hf10 0.02369 0.00035 -0.00061
Hf11 -0.01168 0.00201 0.00363
Hf12 0.03663 0.00032 0.01931
Hf13 0.01334 -0.00251 0.03851
Hf14 -0.00714 -0.00104 -0.00442
Hf15 -0.01334 0.00251 -0.03851
Hf16 0.02308 0.00662 -0.00949

strain xy +2%
stress -0.0730 0.0103 -0.0720 0.2779 -0.0130 1.3523
Ga1 -0.00491 -0.00415 0.00302
Ga2 0.00491 0.00415 -0.00302
Mo1 -0.00891 -0.01924 -0.00558
Mo2 -0.00800 0.00321 -0.01393
Mo3 -0.00482 0.00286 0.00933
Mo4 0.00452 0.01092 -0.00445
Mo5 0.00891 0.01924 0.00558
Mo6 -0.00452 -0.01092 0.00445
Mo7 0.00800 -0.00321 0.01393
Mo8 0.00482 -0.00286 -0.00933
Hf1 -0.00541 0.03440 -0.00612
Hf2 0.00624 -0.00780 0.00508
Hf3 0.00336 -0.06106 0.00537
Hf4 0.00527 -0.00657 -0.00839
Hf5 0.00541 -0.03440 0.00612
Hf6 -0.00624 0.00780 -0.00508
Hf7 0.01529 -0.02447 -0.00281
Hf8 0.01747 -0.02843 0.00357
Hf9 -0.00228 0.05466 -0.00738
Hf10 -0.00336 0.06106 -0.00537
Hf11 -0.01529 0.02447 0.00281
Hf12 0.00228 -0.05466 0.00738
Hf13 0.00355 -0.04727 0.00417
Hf14 -0.01747 0.02843 -0.00357
Hf15 -0.00355 0.04727 -0.00417
Hf16 -0.00527 0.00657 0.00839

strain xy -2%
stress -0.0784 0.0056 -0.0695 -0.2458 -0.0142 -1.3693
Ga1 -0.00527 0.00306 0.00325
Ga2 0.00527 -0.00306 -0.00325
Mo1 -0.00808 0.02266 -0.00699
Mo2 -0.00915 -0.00636 -0.01296
Mo3 -0.00552 -0.00493 0.00837
Mo4 0.00384 -0.00158 -0.00506
Mo5 0.00808 -0.02266 0.00699
Mo6 -0.00384 0.00158 0.00506
Mo7 0.00915 0.00636 0.01296
Mo8 0.00552 0.00493 -0.00837
Hf1 -0.00607 -0.03535 -0.00564
Hf2 0.00522 0.00423 0.00601
Hf3 0.00363 0.06101 0.00645
Hf4 0.00447 -0.00566 -0.00793
Hf5 0.00607 0.03535 0.00564
Hf6 -0.00522 -0.00423 -0.00601
Hf7 0.01543 0.01939 -0.00334
Hf8 0.01806 0.03086 0.00349
Hf9 -0.00162 -0.05569 -0.00804
Hf10 -0.00363 -0.06101 -0.00645
Hf11 -0.01543 -0.01939 0.00334
Hf12 0.00162 0.05569 0.00804
Hf13 0.00496 0.04112 0.00331
Hf14 -0.01806 -0.03086 -0.00349
Hf15 -0.00496 -0.04112 -0.00331
Hf16 -0.00447 0.00566 0.00793
```

### The squeezed cell

Its vectors, as rows in Å, are:

```
  0.0004   -3.3225   -0.0005
 -8.5055    1.6623   -0.0038
  0.0079   -0.0028  -17.3082
```

It returned this stress in GPa, positive in tension:

```
-1.7265   0.0000   0.0038
 0.0000  -1.7088  -0.0007
 0.0038  -0.0007  -1.7379
```

So its pressure is +1.7241 GPa from the relaxed cell's 0.0003, at a volume -1.20% from it. The largest force left on an atom is 4.9 meV/Å. Its displaced cells returned these forces in eV/Å, with the shifts in Å:

```
at rest
Ga1 -0.00212 -0.00020 0.00157
Ga2 0.00212 0.00020 -0.00157
Mo1 -0.00032 -0.00063 0.00225
Mo2 0.00147 -0.00022 -0.00292
Mo3 -0.00314 -0.00001 -0.00382
Mo4 -0.00155 0.00000 -0.00349
Mo5 0.00032 0.00063 -0.00225
Mo6 0.00155 0.00000 0.00349
Mo7 -0.00147 0.00022 0.00292
Mo8 0.00314 0.00001 0.00382
Hf1 0.00091 -0.00022 0.00265
Hf2 0.00223 -0.00005 -0.00096
Hf3 -0.00183 0.00070 0.00021
Hf4 -0.00048 -0.00046 -0.00115
Hf5 -0.00091 0.00022 -0.00265
Hf6 -0.00223 0.00005 0.00096
Hf7 -0.00279 0.00009 0.00344
Hf8 0.00291 0.00027 0.00325
Hf9 0.00163 -0.00012 -0.00221
Hf10 0.00183 -0.00070 -0.00021
Hf11 0.00279 -0.00009 -0.00344
Hf12 -0.00163 0.00012 0.00221
Hf13 -0.00112 0.00033 -0.00218
Hf14 -0.00291 -0.00027 -0.00325
Hf15 0.00112 -0.00033 0.00218
Hf16 0.00048 0.00046 0.00115

Ga1 moved by 0.00000 -0.01500 0.00000
Ga1 -0.00203 0.08857 0.00170
Ga2 0.00212 -0.00110 -0.00158
Mo1 -0.00030 -0.00078 0.00221
Mo2 0.00140 -0.00707 -0.00295
Mo3 -0.00316 -0.00347 -0.00382
Mo4 -0.00154 -0.00001 -0.00341
Mo5 0.00034 0.00065 -0.00225
Mo6 0.00155 0.00005 0.00345
Mo7 -0.00144 -0.00066 0.00290
Mo8 0.00314 -0.00043 0.00380
Hf1 0.00090 -0.00016 0.00265
Hf2 0.00250 -0.01779 -0.00052
Hf3 -0.00182 0.00289 0.00022
Hf4 -0.00048 -0.00013 -0.00114
Hf5 -0.00088 -0.00223 -0.00262
Hf6 -0.00270 -0.01832 0.00128
Hf7 -0.00279 0.00036 0.00343
Hf8 0.00262 -0.02064 0.00274
Hf9 0.00205 -0.02090 -0.00260
Hf10 0.00183 -0.00022 -0.00020
Hf11 0.00279 0.00008 -0.00347
Hf12 -0.00165 0.00059 0.00224
Hf13 -0.00111 0.00042 -0.00217
Hf14 -0.00293 0.00034 -0.00323
Hf15 0.00112 -0.00032 0.00218
Hf16 0.00046 0.00026 0.00116

Ga1 moved by 0.00000 0.01500 0.00000
Ga1 -0.00215 -0.08897 0.00162
Ga2 0.00212 0.00151 -0.00157
Mo1 -0.00031 -0.00048 0.00231
Mo2 0.00143 0.00664 -0.00296
Mo3 -0.00308 0.00344 -0.00393
Mo4 -0.00155 0.00001 -0.00351
Mo5 0.00031 0.00060 -0.00225
Mo6 0.00155 -0.00005 0.00351
Mo7 -0.00151 0.00110 0.00297
Mo8 0.00314 0.00046 0.00383
Hf1 0.00091 -0.00028 0.00265
Hf2 0.00250 0.01768 -0.00049
Hf3 -0.00180 -0.00149 0.00026
Hf4 -0.00052 -0.00080 -0.00120
Hf5 -0.00089 0.00266 -0.00266
Hf6 -0.00260 0.01842 0.00129
Hf7 -0.00279 -0.00019 0.00344
Hf8 0.00264 0.02119 0.00286
Hf9 0.00202 0.02067 -0.00260
Hf10 0.00182 -0.00118 -0.00024
Hf11 0.00279 -0.00026 -0.00342
Hf12 -0.00162 -0.00036 0.00222
Hf13 -0.00112 0.00023 -0.00220
Hf14 -0.00289 -0.00089 -0.00325
Hf15 0.00111 -0.00033 0.00220
Hf16 0.00048 0.00066 0.00113

Ga1 moved by -0.01472 0.00288 -0.00001
Ga1 0.09126 -0.01717 -0.00260
Ga2 0.00039 0.00045 -0.00070
Mo1 -0.00006 -0.00059 0.00196
Mo2 0.00600 0.00111 -0.00190
Mo3 -0.00639 0.00054 -0.00496
Mo4 -0.00158 0.00009 -0.00235
Mo5 0.00082 0.00068 -0.00225
Mo6 0.00093 -0.00005 0.00292
Mo7 -0.00236 0.00036 0.00058
Mo8 0.00268 0.00011 0.00369
Hf1 -0.00238 -0.00026 0.00351
Hf2 -0.00569 0.00325 -0.02531
Hf3 -0.00573 0.00029 -0.00200
Hf4 0.00085 -0.00052 -0.00263
Hf5 0.00181 0.00069 0.00059
Hf6 -0.03512 0.00373 0.03153
Hf7 -0.00183 0.00001 0.00434
Hf8 -0.01217 0.00443 -0.02912
Hf9 -0.03271 0.00367 0.02852
Hf10 0.00249 -0.00077 0.00010
Hf11 0.00305 -0.00013 -0.00352
Hf12 -0.00141 0.00002 0.00173
Hf13 -0.00136 0.00027 -0.00208
Hf14 -0.00292 -0.00037 -0.00355
Hf15 0.00126 -0.00030 0.00180
Hf16 0.00014 0.00046 0.00168

Ga1 moved by 0.01472 -0.00288 0.00001
Ga1 -0.09493 0.01674 0.00598
Ga2 0.00382 -0.00004 -0.00240
Mo1 -0.00059 -0.00069 0.00253
Mo2 -0.00358 -0.00153 -0.00405
Mo3 0.00011 -0.00055 -0.00271
Mo4 -0.00155 -0.00008 -0.00462
Mo5 -0.00018 0.00057 -0.00224
Mo6 0.00217 0.00005 0.00406
Mo7 -0.00062 0.00008 0.00517
Mo8 0.00359 -0.00008 0.00394
Hf1 0.00423 -0.00018 0.00180
Hf2 0.01014 -0.00355 0.02374
Hf3 0.00206 0.00112 0.00233
Hf4 -0.00179 -0.00041 0.00039
Hf5 -0.00364 -0.00028 -0.00578
Hf6 0.02987 -0.00330 -0.02869
Hf7 -0.00374 0.00017 0.00255
Hf8 0.01804 -0.00364 0.03515
Hf9 0.03673 -0.00426 -0.03392
Hf10 0.00117 -0.00062 -0.00049
Hf11 0.00252 -0.00005 -0.00338
Hf12 -0.00185 0.00021 0.00269
Hf13 -0.00087 0.00038 -0.00230
Hf14 -0.00291 -0.00018 -0.00292
Hf15 0.00095 -0.00036 0.00258
Hf16 0.00082 0.00047 0.00061

Ga1 moved by 0.00001 0.00000 -0.01500
Ga1 -0.00650 -0.00017 0.10339
Ga2 0.00299 0.00020 -0.00881
Mo1 0.00051 -0.00063 0.00145
Mo2 0.00320 -0.00022 -0.00619
Mo3 -0.00316 -0.00002 0.00325
Mo4 -0.00045 -0.00001 -0.00387
Mo5 -0.00009 0.00062 -0.00312
Mo6 0.00143 -0.00003 0.00380
Mo7 -0.00280 0.00022 -0.00102
Mo8 0.00310 0.00002 0.00342
Hf1 0.00032 -0.00023 0.00124
Hf2 -0.01739 -0.00006 -0.02848
Hf3 -0.00147 0.00063 0.00000
Hf4 -0.00300 -0.00041 -0.00285
Hf5 0.00046 0.00021 -0.00317
Hf6 0.02321 0.00004 -0.01422
Hf7 -0.00381 0.00009 0.00305
Hf8 -0.02915 0.00030 -0.03445
Hf9 0.03208 -0.00004 -0.01517
Hf10 0.00198 -0.00065 0.00035
Hf11 0.00291 -0.00010 -0.00353
Hf12 -0.00235 0.00010 0.00457
Hf13 -0.00128 0.00028 -0.00234
Hf14 -0.00268 -0.00025 -0.00028
Hf15 0.00132 -0.00031 0.00250
Hf16 0.00060 0.00044 0.00047

Ga1 moved by -0.00001 0.00000 0.01500
Ga1 0.00238 -0.00024 -0.10015
Ga2 0.00125 0.00021 0.00567
Mo1 -0.00118 -0.00063 0.00300
Mo2 -0.00014 -0.00021 0.00039
Mo3 -0.00315 -0.00001 -0.01088
Mo4 -0.00266 0.00001 -0.00311
Mo5 0.00072 0.00064 -0.00137
Mo6 0.00168 0.00003 0.00318
Mo7 -0.00014 0.00021 0.00686
Mo8 0.00318 0.00000 0.00424
Hf1 0.00148 -0.00021 0.00406
Hf2 0.02277 -0.00005 0.02758
Hf3 -0.00222 0.00077 0.00045
Hf4 0.00207 -0.00051 0.00053
Hf5 -0.00227 0.00023 -0.00218
Hf6 -0.02840 0.00007 0.01619
Hf7 -0.00174 0.00008 0.00382
Hf8 0.03395 0.00025 0.03990
Hf9 -0.02818 -0.00019 0.01068
Hf10 0.00168 -0.00074 -0.00077
Hf11 0.00267 -0.00007 -0.00335
Hf12 -0.00089 0.00013 -0.00016
Hf13 -0.00094 0.00038 -0.00201
Hf14 -0.00320 -0.00029 -0.00624
Hf15 0.00090 -0.00035 0.00186
Hf16 0.00037 0.00048 0.00183

Mo1 moved by 0.00000 -0.01500 0.00000
Ga1 -0.00208 -0.00035 0.00152
Ga2 0.00218 0.00023 -0.00159
Mo1 -0.00037 0.11022 0.00204
Mo2 0.00153 0.00222 -0.00285
Mo3 -0.00234 -0.02138 -0.00290
Mo4 -0.00193 0.00060 -0.00336
Mo5 0.00028 -0.00833 -0.00234
Mo6 0.00152 0.00403 0.00323
Mo7 -0.00138 0.00061 0.00290
Mo8 0.00321 0.00176 0.00395
Hf1 0.00084 -0.00040 0.00268
Hf2 0.00224 -0.00063 -0.00101
Hf3 -0.00194 0.00389 0.00020
Hf4 -0.00088 -0.02586 -0.00110
Hf5 -0.00095 -0.00015 -0.00252
Hf6 -0.00226 -0.00147 0.00084
Hf7 -0.00303 -0.01200 0.00352
Hf8 0.00311 -0.00923 0.00311
Hf9 0.00158 0.00514 -0.00223
Hf10 0.00179 -0.00052 -0.00010
Hf11 0.00284 0.00344 -0.00331
Hf12 -0.00175 0.00042 0.00228
Hf13 -0.00136 -0.02285 -0.00274
Hf14 -0.00283 -0.00100 -0.00328
Hf15 0.00138 -0.02876 0.00190
Hf16 0.00061 0.00038 0.00114

Mo1 moved by 0.00000 0.01500 0.00000
Ga1 -0.00212 -0.00006 0.00153
Ga2 0.00206 0.00018 -0.00156
Mo1 -0.00049 -0.11145 0.00210
Mo2 0.00146 -0.00266 -0.00288
Mo3 -0.00267 0.02137 -0.00310
Mo4 -0.00154 -0.00058 -0.00357
Mo5 0.00039 0.00960 -0.00237
Mo6 0.00172 -0.00406 0.00353
Mo7 -0.00159 -0.00017 0.00298
Mo8 0.00309 -0.00174 0.00369
Hf1 0.00102 -0.00004 0.00261
Hf2 0.00223 0.00051 -0.00085
Hf3 -0.00210 -0.00249 0.00037
Hf4 -0.00095 0.02490 -0.00096
Hf5 -0.00092 0.00059 -0.00283
Hf6 -0.00227 0.00158 0.00110
Hf7 -0.00281 0.01216 0.00355
Hf8 0.00306 0.00977 0.00321
Hf9 0.00178 -0.00538 -0.00216
Hf10 0.00187 -0.00088 -0.00024
Hf11 0.00277 -0.00360 -0.00358
Hf12 -0.00148 -0.00019 0.00220
Hf13 -0.00131 0.02348 -0.00259
Hf14 -0.00303 0.00046 -0.00318
Hf15 0.00143 0.02811 0.00169
Hf16 0.00041 0.00057 0.00129

Mo1 moved by -0.01472 0.00288 -0.00001
Ga1 -0.00186 -0.00017 0.00241
Ga2 0.00263 0.00021 -0.00198
Mo1 0.15193 -0.02177 -0.01692
Mo2 -0.00113 -0.00063 -0.00449
Mo3 -0.05095 0.00397 -0.01165
Mo4 -0.00885 0.00010 -0.01480
Mo5 0.00468 0.00227 -0.00983
Mo6 -0.00468 -0.00079 0.01177
Mo7 -0.00136 0.00017 0.00346
Mo8 0.00414 -0.00036 0.00801
Hf1 0.00133 -0.00016 0.00178
Hf2 0.00297 0.00005 -0.00085
Hf3 -0.00768 0.00013 0.00544
Hf4 -0.02936 0.00454 0.01697
Hf5 0.00000 0.00028 -0.00074
Hf6 -0.00166 0.00032 0.00076
Hf7 -0.02429 0.00239 -0.00199
Hf8 0.02060 0.00201 0.00586
Hf9 -0.00104 -0.00126 -0.00924
Hf10 0.00385 -0.00078 -0.00032
Hf11 0.00190 -0.00060 -0.00863
Hf12 -0.00371 0.00009 0.00119
Hf13 -0.01618 0.00476 -0.00238
Hf14 -0.00302 -0.00020 -0.00351
Hf15 -0.03642 0.00491 0.02543
Hf16 -0.00183 0.00050 0.00425

Mo1 moved by 0.01472 -0.00288 0.00001
Ga1 -0.00239 -0.00024 0.00075
Ga2 0.00165 0.00019 -0.00118
Mo1 -0.15362 0.02061 0.02008
Mo2 0.00429 0.00019 -0.00125
Mo3 0.04601 -0.00445 0.00614
Mo4 0.00522 0.00002 0.00788
Mo5 -0.00398 -0.00106 0.00566
Mo6 0.00769 0.00075 -0.00498
Mo7 -0.00159 0.00026 0.00246
Mo8 0.00222 0.00043 -0.00037
Hf1 0.00055 -0.00026 0.00349
Hf2 0.00150 -0.00017 -0.00109
Hf3 0.00400 0.00124 -0.00525
Hf4 0.02657 -0.00506 -0.01870
Hf5 -0.00193 0.00015 -0.00451
Hf6 -0.00284 -0.00019 0.00120
Hf7 0.01997 -0.00221 0.00942
Hf8 -0.01457 -0.00150 0.00082
Hf9 0.00426 0.00105 0.00448
Hf10 -0.00011 -0.00063 -0.00003
Hf11 0.00364 0.00042 0.00178
Hf12 0.00033 0.00014 0.00319
Hf13 0.01360 -0.00390 -0.00245
Hf14 -0.00283 -0.00035 -0.00307
Hf15 0.03942 -0.00588 -0.02241
Hf16 0.00294 0.00045 -0.00203

Mo1 moved by 0.00001 0.00000 -0.01500
Ga1 -0.00239 -0.00025 0.00080
Ga2 0.00214 0.00020 -0.00247
Mo1 -0.02006 -0.00066 0.14333
Mo2 0.00242 -0.00040 -0.00105
Mo3 -0.01192 0.00011 -0.05590
Mo4 -0.00895 -0.00026 -0.00926
Mo5 -0.00744 0.00065 -0.01816
Mo6 0.01430 0.00021 0.00812
Mo7 -0.00152 0.00023 0.00301
Mo8 0.00797 -0.00007 0.00492
Hf1 0.00035 -0.00024 0.00247
Hf2 0.00301 0.00001 0.00021
Hf3 0.00273 0.00063 0.00062
Hf4 0.02810 -0.00038 -0.02531
Hf5 0.00091 0.00027 -0.00021
Hf6 -0.00297 -0.00001 0.00068
Hf7 -0.01868 0.00031 0.01487
Hf8 0.01080 0.00050 -0.01713
Hf9 -0.00542 -0.00012 -0.01391
Hf10 0.00288 -0.00071 0.00097
Hf11 -0.00149 -0.00011 -0.00754
Hf12 -0.00221 0.00020 0.00129
Hf13 -0.00121 0.00038 -0.01809
Hf14 -0.00293 -0.00036 -0.00197
Hf15 0.01134 -0.00035 -0.01132
Hf16 0.00024 0.00022 0.00101

Mo1 moved by -0.00001 0.00000 0.01500
Ga1 -0.00179 -0.00015 0.00236
Ga2 0.00214 0.00020 -0.00072
Mo1 0.01788 -0.00059 -0.14177
Mo2 0.00054 -0.00005 -0.00497
Mo3 0.00818 -0.00012 0.05203
Mo4 0.00562 0.00027 0.00277
Mo5 0.00834 0.00061 0.01340
Mo6 -0.01120 -0.00023 -0.00138
Mo7 -0.00140 0.00020 0.00281
Mo8 -0.00151 0.00008 0.00272
Hf1 0.00148 -0.00020 0.00290
Hf2 0.00141 -0.00011 -0.00212
Hf3 -0.00648 0.00077 -0.00022
Hf4 -0.03019 -0.00056 0.02239
Hf5 -0.00289 0.00018 -0.00522
Hf6 -0.00144 0.00011 0.00133
Hf7 0.01350 -0.00014 -0.00763
Hf8 -0.00520 0.00005 0.02499
Hf9 0.00874 -0.00012 0.00955
Hf10 0.00091 -0.00070 -0.00129
Hf11 0.00688 -0.00005 0.00061
Hf12 -0.00119 0.00004 0.00307
Hf13 -0.00128 0.00026 0.01316
Hf14 -0.00291 -0.00017 -0.00453
Hf15 -0.00868 -0.00029 0.01442
Hf16 0.00055 0.00071 0.00138

Mo2 moved by 0.00000 -0.01500 0.00000
Ga1 -0.00197 -0.00706 0.00158
Ga2 0.00208 -0.00067 -0.00154
Mo1 -0.00034 0.00181 0.00209
Mo2 0.00165 0.18658 -0.00305
Mo3 -0.00312 0.00200 -0.00356
Mo4 -0.00158 0.00222 -0.00343
Mo5 0.00035 0.00102 -0.00222
Mo6 0.00160 0.00054 0.00349
Mo7 -0.00136 0.00158 0.00298
Mo8 0.00294 -0.00124 0.00378
Hf1 0.00102 -0.00206 0.00275
Hf2 0.00221 0.00111 -0.00109
Hf3 -0.00231 -0.05018 -0.00053
Hf4 -0.00040 -0.00501 -0.00120
Hf5 -0.00202 -0.04558 -0.00217
Hf6 -0.00163 -0.04287 0.00186
Hf7 -0.00278 0.00155 0.00337
Hf8 0.00358 -0.03499 0.00274
Hf9 0.00145 -0.00416 -0.00232
Hf10 0.00178 -0.00273 -0.00033
Hf11 0.00288 -0.00030 -0.00347
Hf12 -0.00154 0.00081 0.00230
Hf13 -0.00119 -0.00118 -0.00220
Hf14 -0.00293 0.00073 -0.00329
Hf15 0.00111 -0.00209 0.00224
Hf16 0.00053 0.00020 0.00122

Mo2 moved by 0.00000 0.01500 0.00000
Ga1 -0.00198 0.00665 0.00159
Ga2 0.00213 0.00108 -0.00154
Mo1 -0.00046 -0.00307 0.00244
Mo2 0.00162 -0.18700 -0.00300
Mo3 -0.00325 -0.00202 -0.00394
Mo4 -0.00139 -0.00221 -0.00348
Mo5 0.00029 0.00024 -0.00226
Mo6 0.00144 -0.00055 0.00342
Mo7 -0.00130 -0.00114 0.00274
Mo8 0.00324 0.00127 0.00382
Hf1 0.00089 0.00162 0.00279
Hf2 0.00216 -0.00122 -0.00107
Hf3 -0.00251 0.05157 -0.00073
Hf4 -0.00051 0.00409 -0.00116
Hf5 -0.00194 0.04602 -0.00205
Hf6 -0.00152 0.04298 0.00180
Hf7 -0.00266 -0.00138 0.00349
Hf8 0.00373 0.03553 0.00295
Hf9 0.00161 0.00393 -0.00218
Hf10 0.00183 0.00133 -0.00004
Hf11 0.00272 0.00013 -0.00345
Hf12 -0.00174 -0.00057 0.00212
Hf13 -0.00101 0.00183 -0.00221
Hf14 -0.00300 -0.00128 -0.00324
Hf15 0.00116 0.00144 0.00211
Hf16 0.00043 0.00073 0.00108

Mo2 moved by -0.01472 0.00288 -0.00001
Ga1 0.00280 0.00107 0.00327
Ga2 0.00126 0.00041 -0.00292
Mo1 -0.00308 -0.00105 0.00309
Mo2 0.13526 -0.03610 -0.00026
Mo3 -0.01119 -0.00042 0.00737
Mo4 -0.00272 -0.00059 -0.00466
Mo5 0.00046 0.00066 -0.00229
Mo6 0.00048 -0.00004 0.00439
Mo7 -0.00341 -0.00008 0.00357
Mo8 0.00317 0.00013 0.00407
Hf1 0.00695 0.00010 0.00658
Hf2 -0.00617 -0.00033 0.00078
Hf3 -0.02785 0.01066 -0.01566
Hf4 0.00774 0.00056 -0.00070
Hf5 -0.04358 0.00934 0.01114
Hf6 -0.02865 0.00816 -0.01150
Hf7 -0.00491 -0.00028 -0.00055
Hf8 -0.02926 0.00688 0.00276
Hf9 0.00206 0.00062 0.00001
Hf10 0.00274 -0.00026 0.00024
Hf11 0.00264 0.00002 -0.00326
Hf12 -0.00302 -0.00001 0.00075
Hf13 -0.00044 0.00057 -0.00273
Hf14 -0.00349 -0.00048 -0.00603
Hf15 0.00179 0.00001 0.00176
Hf16 0.00042 0.00044 0.00080

Mo2 moved by 0.01472 -0.00288 0.00001
Ga1 -0.00676 -0.00153 0.00000
Ga2 0.00298 0.00000 -0.00031
Mo1 0.00236 -0.00018 0.00118
Mo2 -0.13281 0.03554 -0.00631
Mo3 0.00466 0.00046 -0.01478
Mo4 -0.00041 0.00060 -0.00236
Mo5 0.00020 0.00061 -0.00217
Mo6 0.00268 0.00003 0.00262
Mo7 0.00053 0.00050 0.00239
Mo8 0.00306 -0.00011 0.00350
Hf1 -0.00485 -0.00055 -0.00133
Hf2 0.01099 0.00019 -0.00286
Hf3 0.02403 -0.00887 0.01512
Hf4 -0.00849 -0.00152 -0.00148
Hf5 0.03965 -0.00823 -0.01489
Hf6 0.02463 -0.00841 0.01440
Hf7 -0.00055 0.00043 0.00753
Hf8 0.03639 -0.00678 0.00271
Hf9 0.00139 -0.00090 -0.00448
Hf10 0.00091 -0.00114 -0.00056
Hf11 0.00294 -0.00020 -0.00363
Hf12 -0.00040 0.00024 0.00370
Hf13 -0.00180 0.00009 -0.00169
Hf14 -0.00229 -0.00007 -0.00049
Hf15 0.00041 -0.00069 0.00272
Hf16 0.00056 0.00048 0.00147

Mo2 moved by 0.00001 0.00000 -0.01500
Ga1 -0.00094 -0.00020 -0.00168
Ga2 -0.00023 0.00017 -0.00551
Mo1 -0.00201 -0.00062 0.00414
Mo2 0.00398 -0.00023 0.13110
Mo3 0.00629 0.00010 -0.01310
Mo4 0.00068 -0.00005 -0.00068
Mo5 0.00081 0.00058 -0.00207
Mo6 0.00126 0.00011 0.00206
Mo7 -0.00094 0.00034 0.00239
Mo8 0.00271 0.00009 0.00314
Hf1 0.00084 -0.00017 0.00145
Hf2 0.00323 -0.00014 -0.00851
Hf3 -0.01339 0.00068 -0.03419
Hf4 -0.00349 -0.00047 -0.00554
Hf5 0.01213 0.00020 -0.02061
Hf6 -0.02284 0.00006 -0.03727
Hf7 -0.01205 -0.00007 -0.00583
Hf8 0.02431 0.00022 -0.01105
Hf9 -0.00106 -0.00006 0.00378
Hf10 0.00128 -0.00079 -0.00086
Hf11 0.00273 0.00005 -0.00338
Hf12 -0.00205 0.00007 0.00219
Hf13 -0.00071 0.00026 -0.00193
Hf14 -0.00356 -0.00032 -0.00501
Hf15 0.00238 -0.00030 0.00371
Hf16 0.00061 0.00048 0.00325

Mo2 moved by -0.00001 0.00000 0.01500
Ga1 -0.00313 -0.00021 0.00490
Ga2 0.00445 0.00024 0.00236
Mo1 0.00128 -0.00065 0.00022
Mo2 -0.00201 -0.00020 -0.13861
Mo3 -0.01255 -0.00012 0.00561
Mo4 -0.00376 0.00004 -0.00633
Mo5 -0.00019 0.00067 -0.00229
Mo6 0.00181 -0.00012 0.00490
Mo7 -0.00219 0.00010 0.00341
Mo8 0.00360 -0.00006 0.00437
Hf1 0.00144 -0.00028 0.00383
Hf2 0.00129 0.00003 0.00637
Hf3 0.00825 0.00072 0.03363
Hf4 0.00260 -0.00045 0.00349
Hf5 -0.01516 0.00024 0.01519
Hf6 0.02042 0.00005 0.04183
Hf7 0.00647 0.00026 0.01262
Hf8 -0.01726 0.00033 0.01716
Hf9 0.00432 -0.00017 -0.00786
Hf10 0.00240 -0.00061 0.00047
Hf11 0.00285 -0.00024 -0.00359
Hf12 -0.00134 0.00017 0.00240
Hf13 -0.00150 0.00040 -0.00244
Hf14 -0.00228 -0.00024 -0.00142
Hf15 -0.00012 -0.00035 0.00073
Hf16 0.00030 0.00045 -0.00095

Mo3 moved by 0.00000 -0.01500 0.00000
Ga1 -0.00224 -0.00366 0.00157
Ga2 0.00212 -0.00024 -0.00157
Mo1 -0.00096 -0.02199 0.00140
Mo2 0.00139 0.00179 -0.00279
Mo3 -0.00309 0.12168 -0.00385
Mo4 -0.00140 0.00450 -0.00336
Mo5 0.00033 0.00237 -0.00232
Mo6 0.00169 0.00305 0.00352
Mo7 -0.00160 -0.00104 0.00302
Mo8 0.00311 -0.00103 0.00369
Hf1 0.00092 -0.00052 0.00257
Hf2 0.00231 0.00167 -0.00090
Hf3 -0.00175 -0.00292 0.00029
Hf4 -0.00058 -0.01239 -0.00130
Hf5 -0.00092 -0.00035 -0.00294
Hf6 -0.00228 0.00046 0.00096
Hf7 -0.00242 -0.02613 0.00322
Hf8 0.00295 -0.02216 0.00355
Hf9 0.00196 -0.03070 -0.00129
Hf10 0.00186 -0.00003 -0.00018
Hf11 0.00265 -0.00240 -0.00352
Hf12 -0.00145 -0.00042 0.00215
Hf13 -0.00101 0.00081 -0.00215
Hf14 -0.00300 0.00081 -0.00324
Hf15 0.00102 -0.01068 0.00230
Hf16 0.00039 -0.00051 0.00116

Mo3 moved by 0.00000 0.01500 0.00000
Ga1 -0.00200 0.00325 0.00158
Ga2 0.00210 0.00065 -0.00158
Mo1 -0.00119 0.02073 0.00118
Mo2 0.00150 -0.00223 -0.00301
Mo3 -0.00277 -0.12170 -0.00391
Mo4 -0.00166 -0.00450 -0.00350
Mo5 0.00045 -0.00112 -0.00217
Mo6 0.00146 -0.00306 0.00344
Mo7 -0.00136 0.00147 0.00287
Mo8 0.00319 0.00106 0.00391
Hf1 0.00096 0.00009 0.00281
Hf2 0.00215 -0.00178 -0.00094
Hf3 -0.00177 0.00432 0.00028
Hf4 -0.00032 0.01146 -0.00130
Hf5 -0.00109 0.00079 -0.00279
Hf6 -0.00224 -0.00036 0.00106
Hf7 -0.00253 0.02631 0.00335
Hf8 0.00278 0.02271 0.00349
Hf9 0.00179 0.03045 -0.00141
Hf10 0.00180 -0.00137 -0.00019
Hf11 0.00296 0.00224 -0.00345
Hf12 -0.00183 0.00065 0.00221
Hf13 -0.00111 -0.00018 -0.00211
Hf14 -0.00283 -0.00137 -0.00328
Hf15 0.00100 0.01004 0.00238
Hf16 0.00055 0.00144 0.00109

Mo3 moved by -0.01472 0.00288 -0.00001
Ga1 -0.00533 0.00043 0.00165
Ga2 0.00168 0.00029 -0.00164
Mo1 -0.04950 0.00380 -0.00852
Mo2 -0.00622 -0.00057 0.00621
Mo3 0.15560 -0.02357 -0.02060
Mo4 -0.00954 -0.00107 0.00852
Mo5 0.00138 0.00032 0.00237
Mo6 -0.00014 -0.00031 0.00098
Mo7 -0.00140 0.00032 0.00242
Mo8 0.00155 0.00019 0.00472
Hf1 0.00264 -0.00024 0.00547
Hf2 0.00074 -0.00034 -0.00411
Hf3 -0.00569 0.00146 0.00128
Hf4 -0.01825 0.00177 -0.00071
Hf5 -0.00383 0.00037 -0.01010
Hf6 -0.00220 0.00000 0.00113
Hf7 -0.03227 0.00492 0.01471
Hf8 -0.03677 0.00471 0.02183
Hf9 -0.00650 0.00576 -0.01028
Hf10 0.00155 -0.00072 0.00028
Hf11 0.00440 0.00019 -0.00344
Hf12 -0.00156 0.00018 0.00215
Hf13 -0.00255 0.00030 -0.01147
Hf14 -0.00288 -0.00037 -0.00448
Hf15 0.01258 0.00161 0.00124
Hf16 0.00252 0.00057 0.00041

Mo3 moved by 0.01472 -0.00288 0.00001
Ga1 0.00113 -0.00083 0.00166
Ga2 0.00259 0.00012 -0.00155
Mo1 0.04743 -0.00471 0.01130
Mo2 0.00959 0.00008 -0.01223
Mo3 -0.16120 0.02340 0.01355
Mo4 0.00642 0.00112 -0.01513
Mo5 -0.00059 0.00088 -0.00695
Mo6 0.00320 0.00036 0.00584
Mo7 -0.00151 0.00013 0.00332
Mo8 0.00499 -0.00014 0.00301
Hf1 -0.00077 -0.00021 -0.00008
Hf2 0.00368 0.00021 0.00231
Hf3 0.00204 -0.00008 -0.00087
Hf4 0.01633 -0.00270 -0.00218
Hf5 0.00173 0.00010 0.00466
Hf6 -0.00232 0.00010 0.00092
Hf7 0.02849 -0.00509 -0.00871
Hf8 0.04192 -0.00384 -0.01417
Hf9 0.00998 -0.00619 0.00681
Hf10 0.00217 -0.00070 -0.00068
Hf11 0.00107 -0.00037 -0.00341
Hf12 -0.00181 0.00006 0.00224
Hf13 0.00045 0.00039 0.00733
Hf14 -0.00299 -0.00020 -0.00194
Hf15 -0.01039 -0.00227 0.00313
Hf16 -0.00165 0.00037 0.00181

Mo3 moved by 0.00001 0.00000 -0.01500
Ga1 -0.00319 -0.00015 0.00862
Ga2 0.00199 0.00019 -0.00195
Mo1 -0.01061 -0.00051 -0.05363
Mo2 0.01297 -0.00003 -0.01226
Mo3 -0.02009 0.00001 0.12855
Mo4 0.00405 -0.00009 -0.00167
Mo5 0.00462 0.00077 -0.00101
Mo6 -0.00108 -0.00008 0.00111
Mo7 -0.00118 0.00019 0.00228
Mo8 0.00404 -0.00010 0.00609
Hf1 0.00234 -0.00017 0.00667
Hf2 0.00227 -0.00003 -0.00182
Hf3 -0.00683 0.00059 0.00037
Hf4 -0.01482 -0.00038 0.01289
Hf5 -0.00948 0.00015 -0.01019
Hf6 -0.00318 0.00000 0.00406
Hf7 0.02481 -0.00019 -0.01953
Hf8 0.01539 0.00026 -0.00699
Hf9 -0.00471 -0.00001 -0.02483
Hf10 0.00132 -0.00071 -0.00101
Hf11 0.00405 -0.00013 -0.00010
Hf12 -0.00167 0.00014 0.00179
Hf13 -0.01027 0.00024 -0.01276
Hf14 -0.00438 -0.00028 -0.00484
Hf15 0.01257 -0.00027 -0.02074
Hf16 0.00106 0.00060 0.00091

Mo3 moved by -0.00001 0.00000 0.01500
Ga1 -0.00092 -0.00026 -0.00550
Ga2 0.00225 0.00022 -0.00114
Mo1 0.00744 -0.00072 0.05433
Mo2 -0.00966 -0.00041 0.00644
Mo3 0.01488 -0.00004 -0.13410
Mo4 -0.00735 0.00009 -0.00483
Mo5 -0.00398 0.00050 -0.00322
Mo6 0.00399 0.00007 0.00564
Mo7 -0.00175 0.00024 0.00350
Mo8 0.00235 0.00012 0.00134
Hf1 -0.00049 -0.00027 -0.00140
Hf2 0.00220 -0.00008 0.00014
Hf3 0.00347 0.00081 -0.00011
Hf4 0.01361 -0.00057 -0.01540
Hf5 0.00734 0.00029 0.00467
Hf6 -0.00133 0.00011 -0.00210
Hf7 -0.02945 0.00036 0.02672
Hf8 -0.01000 0.00030 0.01442
Hf9 0.00856 -0.00023 0.02190
Hf10 0.00234 -0.00069 0.00056
Hf11 0.00149 -0.00006 -0.00673
Hf12 -0.00167 0.00010 0.00272
Hf13 0.00829 0.00042 0.00874
Hf14 -0.00146 -0.00026 -0.00166
Hf15 -0.01014 -0.00041 0.02368
Hf16 -0.00002 0.00033 0.00137

Mo4 moved by 0.00000 -0.01500 0.00000
Ga1 -0.00203 -0.00022 0.00157
Ga2 0.00207 0.00026 -0.00161
Mo1 -0.00003 -0.00005 0.00195
Mo2 0.00124 0.00199 -0.00297
Mo3 -0.00339 0.00449 -0.00388
Mo4 -0.00131 0.13312 -0.00348
Mo5 0.00035 0.00468 -0.00198
Mo6 0.00080 -0.03727 0.00254
Mo7 -0.00142 0.00076 0.00301
Mo8 0.00338 0.00307 0.00376
Hf1 0.00101 -0.00017 0.00262
Hf2 0.00222 0.00046 -0.00104
Hf3 -0.00173 -0.00343 0.00044
Hf4 0.00004 -0.03285 -0.00022
Hf5 -0.00100 -0.00160 -0.00267
Hf6 -0.00220 -0.00054 0.00097
Hf7 -0.00305 -0.02660 0.00371
Hf8 0.00286 0.00238 0.00328
Hf9 0.00164 -0.00132 -0.00213
Hf10 0.00181 0.00122 -0.00029
Hf11 0.00255 -0.00950 -0.00340
Hf12 -0.00175 0.00049 0.00221
Hf13 -0.00051 -0.02506 -0.00221
Hf14 -0.00299 -0.00332 -0.00329
Hf15 0.00090 -0.01290 0.00205
Hf16 0.00053 0.00192 0.00107

Mo4 moved by 0.00000 0.01500 0.00000
Ga1 -0.00219 -0.00019 0.00159
Ga2 0.00216 0.00015 -0.00154
Mo1 -0.00036 -0.00123 0.00248
Mo2 0.00159 -0.00243 -0.00288
Mo3 -0.00293 -0.00452 -0.00369
Mo4 -0.00145 -0.13311 -0.00275
Mo5 0.00033 -0.00341 -0.00242
Mo6 0.00072 0.03726 0.00211
Mo7 -0.00157 -0.00033 0.00277
Mo8 0.00287 -0.00304 0.00391
Hf1 0.00084 -0.00026 0.00274
Hf2 0.00224 -0.00057 -0.00089
Hf3 -0.00194 0.00482 0.00020
Hf4 0.00006 0.03194 -0.00082
Hf5 -0.00087 0.00204 -0.00267
Hf6 -0.00222 0.00065 0.00092
Hf7 -0.00307 0.02677 0.00369
Hf8 0.00278 -0.00182 0.00312
Hf9 0.00158 0.00108 -0.00235
Hf10 0.00199 -0.00262 -0.00022
Hf11 0.00287 0.00934 -0.00325
Hf12 -0.00153 -0.00026 0.00222
Hf13 -0.00086 0.02570 -0.00233
Hf14 -0.00278 0.00276 -0.00324
Hf15 0.00141 0.01227 0.00211
Hf16 0.00033 -0.00099 0.00121

Mo4 moved by -0.01472 0.00288 -0.00001
Ga1 -0.00215 -0.00020 0.00266
Ga2 0.00151 0.00019 -0.00169
Mo1 -0.00719 -0.00097 -0.00489
Mo2 0.00030 -0.00074 -0.00069
Mo3 -0.01101 -0.00076 0.00178
Mo4 0.15872 -0.02551 -0.00436
Mo5 -0.00589 -0.00023 0.01038
Mo6 -0.05956 0.00739 -0.01549
Mo7 -0.00251 0.00019 0.00265
Mo8 0.00141 -0.00043 0.00133
Hf1 0.00194 -0.00024 0.00407
Hf2 0.00234 -0.00017 -0.00066
Hf3 -0.00062 0.00154 -0.00515
Hf4 -0.01687 0.00578 -0.00456
Hf5 -0.00045 0.00061 -0.00418
Hf6 -0.00256 0.00017 -0.00111
Hf7 -0.03428 0.00522 0.02703
Hf8 0.00340 -0.00024 -0.00202
Hf9 0.00249 0.00014 -0.00019
Hf10 0.00409 -0.00116 0.00417
Hf11 0.01593 0.00191 -0.00628
Hf12 0.00010 -0.00003 0.00067
Hf13 -0.02440 0.00500 0.00903
Hf14 -0.00303 0.00030 -0.00256
Hf15 -0.02129 0.00197 -0.00282
Hf16 -0.00040 0.00026 -0.00713

Mo4 moved by 0.01472 -0.00288 0.00001
Ga1 -0.00209 -0.00021 0.00048
Ga2 0.00273 0.00022 -0.00145
Mo1 0.00703 -0.00036 0.00935
Mo2 0.00257 0.00030 -0.00506
Mo3 0.00482 0.00072 -0.00943
Mo4 -0.16142 0.02540 -0.00143
Mo5 0.00650 0.00152 -0.01459
Mo6 0.06138 -0.00699 0.02056
Mo7 -0.00031 0.00025 0.00323
Mo8 0.00480 0.00051 0.00629
Hf1 -0.00011 -0.00019 0.00121
Hf2 0.00213 0.00006 -0.00131
Hf3 -0.00318 -0.00008 0.00553
Hf4 0.01640 -0.00700 0.00300
Hf5 -0.00136 -0.00017 -0.00111
Hf6 -0.00189 -0.00007 0.00305
Hf7 0.02784 -0.00472 -0.01928
Hf8 0.00240 0.00078 0.00851
Hf9 0.00085 -0.00039 -0.00423
Hf10 -0.00032 -0.00027 -0.00451
Hf11 -0.01046 -0.00209 -0.00088
Hf12 -0.00337 0.00026 0.00370
Hf13 0.02406 -0.00472 -0.01414
Hf14 -0.00288 -0.00086 -0.00392
Hf15 0.02236 -0.00260 0.00690
Hf16 0.00153 0.00072 0.00952

Mo4 moved by 0.00001 0.00000 -0.01500
Ga1 -0.00096 -0.00016 0.00120
Ga2 0.00154 0.00017 -0.00126
Mo1 -0.01172 -0.00051 -0.00411
Mo2 0.00028 -0.00020 -0.00005
Mo3 0.00893 0.00006 -0.00220
Mo4 -0.00244 -0.00036 0.14346
Mo5 0.00879 0.00048 0.00282
Mo6 -0.01811 0.00022 -0.06241
Mo7 -0.00053 0.00026 0.00152
Mo8 0.00062 0.00005 0.00149
Hf1 0.00071 -0.00030 0.00231
Hf2 0.00205 -0.00010 -0.00033
Hf3 -0.00263 0.00064 -0.00093
Hf4 -0.00220 -0.00049 -0.01601
Hf5 -0.00047 0.00020 -0.00393
Hf6 -0.00228 0.00014 0.00044
Hf7 0.00600 -0.00002 -0.00851
Hf8 -0.00351 0.00014 -0.00452
Hf9 0.00186 0.00003 -0.00333
Hf10 0.00257 -0.00073 0.00063
Hf11 0.01135 0.00014 -0.02266
Hf12 -0.00022 0.00002 0.00157
Hf13 0.02432 0.00016 -0.02669
Hf14 -0.00193 -0.00019 0.00112
Hf15 -0.01361 -0.00017 0.01228
Hf16 -0.00838 0.00050 -0.01192

Mo4 moved by -0.00001 0.00000 0.01500
Ga1 -0.00329 -0.00026 0.00195
Ga2 0.00270 0.00023 -0.00188
Mo1 0.01131 -0.00072 0.00795
Mo2 0.00262 -0.00025 -0.00569
Mo3 -0.01519 -0.00008 -0.00536
Mo4 0.00096 0.00037 -0.14720
Mo5 -0.00822 0.00078 -0.00668
Mo6 0.01844 -0.00022 0.06561
Mo7 -0.00234 0.00019 0.00435
Mo8 0.00554 -0.00004 0.00601
Hf1 0.00109 -0.00014 0.00299
Hf2 0.00243 -0.00001 -0.00163
Hf3 -0.00141 0.00077 0.00120
Hf4 0.00191 -0.00047 0.01443
Hf5 -0.00139 0.00025 -0.00132
Hf6 -0.00213 -0.00003 0.00144
Hf7 -0.01202 0.00018 0.01655
Hf8 0.00937 0.00041 0.01104
Hf9 0.00147 -0.00028 -0.00108
Hf10 0.00111 -0.00067 -0.00090
Hf11 -0.00555 -0.00032 0.01440
Hf12 -0.00304 0.00022 0.00288
Hf13 -0.02551 0.00049 0.02270
Hf14 -0.00387 -0.00036 -0.00768
Hf15 0.01532 -0.00050 -0.00840
Hf16 0.00969 0.00045 0.01433

Hf1 moved by 0.00000 -0.01500 0.00000
Ga1 -0.00217 -0.00014 0.00156
Ga2 0.00218 -0.00224 -0.00162
Mo1 -0.00032 -0.00081 0.00223
Mo2 0.00151 -0.00206 -0.00292
Mo3 -0.00323 -0.00032 -0.00379
Mo4 -0.00156 0.00005 -0.00357
Mo5 0.00035 0.00026 -0.00219
Mo6 0.00160 -0.00182 0.00345
Mo7 -0.00248 -0.04558 0.00359
Mo8 0.00321 -0.00056 0.00368
Hf1 0.00153 0.10797 0.00244
Hf2 0.00241 -0.00387 -0.00093
Hf3 -0.00179 -0.00056 0.00031
Hf4 -0.00051 0.00037 -0.00114
Hf5 -0.00125 -0.02345 -0.00296
Hf6 -0.00188 -0.02158 0.00075
Hf7 -0.00285 0.00045 0.00343
Hf8 0.00289 0.00208 0.00327
Hf9 0.00172 0.00101 -0.00219
Hf10 0.00189 0.00231 -0.00033
Hf11 0.00280 0.00000 -0.00347
Hf12 -0.00149 -0.01994 0.00237
Hf13 -0.00109 0.00068 -0.00213
Hf14 -0.00299 0.00735 -0.00319
Hf15 0.00114 0.00074 0.00217
Hf16 0.00037 -0.00033 0.00117

Hf1 moved by 0.00000 0.01500 0.00000
Ga1 -0.00211 -0.00026 0.00159
Ga2 0.00214 0.00265 -0.00161
Mo1 -0.00035 -0.00045 0.00227
Mo2 0.00157 0.00162 -0.00303
Mo3 -0.00308 0.00030 -0.00389
Mo4 -0.00153 -0.00004 -0.00342
Mo5 0.00036 0.00100 -0.00228
Mo6 0.00152 0.00182 0.00350
Mo7 -0.00248 0.04601 0.00363
Mo8 0.00316 0.00058 0.00382
Hf1 0.00150 -0.10839 0.00227
Hf2 0.00243 0.00376 -0.00090
Hf3 -0.00176 0.00196 0.00011
Hf4 -0.00044 -0.00129 -0.00117
Hf5 -0.00140 0.02388 -0.00296
Hf6 -0.00192 0.02169 0.00081
Hf7 -0.00275 -0.00028 0.00350
Hf8 0.00292 -0.00153 0.00333
Hf9 0.00166 -0.00124 -0.00210
Hf10 0.00176 -0.00371 -0.00028
Hf11 0.00271 -0.00018 -0.00339
Hf12 -0.00138 0.02018 0.00244
Hf13 -0.00112 -0.00003 -0.00223
Hf14 -0.00295 -0.00790 -0.00330
Hf15 0.00109 -0.00140 0.00221
Hf16 0.00047 0.00125 0.00108

Hf1 moved by -0.01472 0.00288 -0.00001
Ga1 -0.00542 -0.00022 0.00100
Ga2 0.00482 0.00066 -0.00024
Mo1 0.00004 -0.00068 0.00169
Mo2 0.00735 0.00021 -0.00330
Mo3 -0.00142 0.00003 -0.00242
Mo4 -0.00051 0.00008 -0.00367
Mo5 0.00131 0.00068 -0.00034
Mo6 0.00198 0.00029 0.00394
Mo7 -0.04407 0.00931 0.01704
Mo8 0.00037 0.00020 -0.00453
Hf1 0.12554 -0.02118 0.00236
Hf2 -0.02703 0.00062 -0.01603
Hf3 -0.00197 0.00091 0.00056
Hf4 -0.00038 -0.00062 -0.00109
Hf5 -0.00794 0.00498 -0.01619
Hf6 -0.03134 0.00403 0.00877
Hf7 -0.00239 0.00009 0.00335
Hf8 0.00130 -0.00014 0.00591
Hf9 0.00004 -0.00033 -0.00408
Hf10 0.01070 -0.00120 0.02578
Hf11 0.00148 -0.00009 -0.00477
Hf12 -0.02138 0.00388 -0.01811
Hf13 -0.00187 0.00025 -0.00254
Hf14 -0.00817 -0.00182 0.00427
Hf15 0.00138 -0.00045 0.00252
Hf16 -0.00241 0.00055 0.00013

Hf1 moved by 0.01472 -0.00288 0.00001
Ga1 0.00118 -0.00019 0.00213
Ga2 -0.00063 -0.00029 -0.00292
Mo1 -0.00070 -0.00058 0.00280
Mo2 -0.00450 -0.00063 -0.00270
Mo3 -0.00486 -0.00005 -0.00520
Mo4 -0.00259 -0.00008 -0.00333
Mo5 -0.00062 0.00057 -0.00405
Mo6 0.00111 -0.00029 0.00303
Mo7 0.03917 -0.00818 -0.00971
Mo8 0.00591 -0.00019 0.01197
Hf1 -0.12125 0.02029 0.00200
Hf2 0.02993 -0.00077 0.01361
Hf3 -0.00166 0.00047 -0.00018
Hf4 -0.00055 -0.00030 -0.00120
Hf5 0.00606 -0.00425 0.01089
Hf6 0.02766 -0.00420 -0.00713
Hf7 -0.00322 0.00010 0.00356
Hf8 0.00455 0.00069 0.00058
Hf9 0.00332 0.00008 -0.00031
Hf10 -0.00709 -0.00011 -0.02622
Hf11 0.00406 -0.00009 -0.00208
Hf12 0.01871 -0.00379 0.02302
Hf13 -0.00029 0.00040 -0.00190
Hf14 0.00208 0.00123 -0.01057
Hf15 0.00085 -0.00021 0.00188
Hf16 0.00337 0.00037 0.00204

Hf1 moved by 0.00001 0.00000 -0.01500
Ga1 -0.00128 -0.00021 0.00017
Ga2 0.00543 0.00023 -0.00208
Mo1 -0.00119 -0.00060 0.00204
Mo2 0.00552 -0.00024 -0.00414
Mo3 -0.00029 -0.00013 0.00022
Mo4 -0.00010 -0.00006 -0.00381
Mo5 0.00229 0.00079 0.00027
Mo6 0.00000 0.00000 0.00219
Mo7 0.01137 0.00015 -0.01511
Mo8 -0.00440 -0.00006 -0.00358
Hf1 0.00155 -0.00015 0.16904
Hf2 0.00495 -0.00003 0.00761
Hf3 -0.00123 0.00081 -0.00003
Hf4 0.00115 -0.00053 -0.00202
Hf5 -0.01520 0.00022 -0.05286
Hf6 0.00776 0.00009 -0.01262
Hf7 -0.00342 0.00008 0.00343
Hf8 0.00056 0.00029 0.00067
Hf9 -0.00301 -0.00008 -0.00966
Hf10 -0.00109 -0.00082 -0.04870
Hf11 0.00464 -0.00005 -0.00234
Hf12 -0.01754 0.00002 -0.02004
Hf13 -0.00197 0.00033 -0.00245
Hf14 0.00618 -0.00024 -0.00994
Hf15 0.00148 -0.00030 0.00219
Hf16 -0.00215 0.00050 0.00156

Hf1 moved by -0.00001 0.00000 0.01500
Ga1 -0.00303 -0.00020 0.00298
Ga2 -0.00107 0.00018 -0.00110
Mo1 0.00054 -0.00067 0.00246
Mo2 -0.00254 -0.00019 -0.00177
Mo3 -0.00588 0.00011 -0.00787
Mo4 -0.00299 0.00006 -0.00313
Mo5 -0.00161 0.00048 -0.00474
Mo6 0.00313 0.00000 0.00479
Mo7 -0.01513 0.00028 0.02069
Mo8 0.01066 0.00009 0.01129
Hf1 0.00139 -0.00029 -0.16471
Hf2 -0.00055 -0.00008 -0.00932
Hf3 -0.00240 0.00059 0.00034
Hf4 -0.00206 -0.00039 -0.00036
Hf5 0.01236 0.00022 0.04589
Hf6 -0.01197 0.00003 0.01472
Hf7 -0.00220 0.00010 0.00349
Hf8 0.00528 0.00026 0.00577
Hf9 0.00628 -0.00015 0.00544
Hf10 0.00456 -0.00057 0.05086
Hf11 0.00073 -0.00013 -0.00466
Hf12 0.01504 0.00021 0.02483
Hf13 -0.00025 0.00033 -0.00193
Hf14 -0.01231 -0.00032 0.00332
Hf15 0.00071 -0.00035 0.00221
Hf16 0.00331 0.00043 0.00048

Hf2 moved by 0.00000 -0.01500 0.00000
Ga1 -0.00240 -0.01794 0.00109
Ga2 0.00166 -0.01817 -0.00128
Mo1 -0.00033 -0.00120 0.00228
Mo2 0.00133 0.00095 -0.00288
Mo3 -0.00303 0.00172 -0.00381
Mo4 -0.00158 0.00052 -0.00354
Mo5 0.00030 -0.00090 -0.00231
Mo6 0.00157 -0.00060 0.00359
Mo7 -0.00093 -0.04272 0.00380
Mo8 0.00317 0.00042 0.00379
Hf1 0.00084 -0.00403 0.00259
Hf2 0.00211 0.09811 -0.00142
Hf3 -0.00188 0.00209 0.00027
Hf4 -0.00046 0.00004 -0.00120
Hf5 -0.00043 -0.02142 -0.00297
Hf6 -0.00203 -0.00082 0.00103
Hf7 -0.00281 -0.00001 0.00341
Hf8 0.00287 -0.00367 0.00325
Hf9 0.00157 0.00180 -0.00218
Hf10 0.00181 0.01110 -0.00020
Hf11 0.00276 -0.00021 -0.00348
Hf12 -0.00160 -0.00214 0.00229
Hf13 -0.00113 -0.00006 -0.00213
Hf14 -0.00297 -0.00490 -0.00327
Hf15 0.00113 -0.00020 0.00213
Hf16 0.00044 0.00224 0.00113

Hf2 moved by 0.00000 0.01500 0.00000
Ga1 -0.00238 0.01753 0.00110
Ga2 0.00167 0.01857 -0.00125
Mo1 -0.00032 -0.00006 0.00217
Mo2 0.00140 -0.00139 -0.00270
Mo3 -0.00315 -0.00174 -0.00386
Mo4 -0.00155 -0.00051 -0.00345
Mo5 0.00038 0.00215 -0.00219
Mo6 0.00156 0.00060 0.00343
Mo7 -0.00102 0.04316 0.00379
Mo8 0.00311 -0.00039 0.00390
Hf1 0.00091 0.00359 0.00253
Hf2 0.00205 -0.09822 -0.00133
Hf3 -0.00182 -0.00069 0.00005
Hf4 -0.00046 -0.00096 -0.00107
Hf5 -0.00036 0.02186 -0.00303
Hf6 -0.00205 0.00092 0.00097
Hf7 -0.00274 0.00019 0.00351
Hf8 0.00290 0.00422 0.00309
Hf9 0.00148 -0.00204 -0.00205
Hf10 0.00182 -0.01249 -0.00022
Hf11 0.00277 0.00003 -0.00348
Hf12 -0.00169 0.00237 0.00221
Hf13 -0.00109 0.00072 -0.00224
Hf14 -0.00296 0.00435 -0.00329
Hf15 0.00109 -0.00046 0.00224
Hf16 0.00046 -0.00132 0.00114

Hf2 moved by -0.01472 0.00288 -0.00001
Ga1 -0.01007 0.00329 -0.01840
Ga2 -0.03079 0.00383 0.02425
Mo1 0.00041 -0.00052 0.00301
Mo2 -0.00718 -0.00040 -0.00198
Mo3 -0.00457 -0.00026 -0.00373
Mo4 -0.00143 -0.00011 -0.00365
Mo5 0.00094 0.00093 -0.00298
Mo6 0.00120 0.00013 0.00339
Mo7 -0.02808 0.00819 -0.01799
Mo8 0.00317 -0.00009 0.00293
Hf1 -0.02682 0.00051 0.00545
Hf2 0.15392 -0.01878 0.00268
Hf3 -0.00388 0.00035 0.00078
Hf4 0.00061 -0.00058 -0.00119
Hf5 -0.03007 0.00425 0.00682
Hf6 -0.02086 0.00021 -0.00137
Hf7 -0.00292 0.00009 0.00469
Hf8 0.00297 0.00104 0.00544
Hf9 0.00108 -0.00053 -0.00002
Hf10 -0.00205 -0.00285 -0.00637
Hf11 0.00322 -0.00011 -0.00440
Hf12 -0.00382 0.00057 -0.00037
Hf13 -0.00132 0.00040 -0.00252
Hf14 0.00486 0.00065 0.00136
Hf15 0.00110 -0.00036 0.00198
Hf16 0.00039 0.00015 0.00219

Hf2 moved by 0.01472 -0.00288 0.00001
Ga1 0.00577 -0.00351 0.02104
Ga2 0.03422 -0.00312 -0.02637
Mo1 -0.00107 -0.00075 0.00145
Mo2 0.00996 0.00000 -0.00390
Mo3 -0.00163 0.00025 -0.00379
Mo4 -0.00164 0.00011 -0.00330
Mo5 -0.00026 0.00033 -0.00150
Mo6 0.00186 -0.00013 0.00356
Mo7 0.02522 -0.00818 0.02449
Mo8 0.00306 0.00011 0.00472
Hf1 0.03014 -0.00092 0.00008
Hf2 -0.14966 0.01878 -0.00561
Hf3 0.00022 0.00105 -0.00034
Hf4 -0.00156 -0.00035 -0.00111
Hf5 0.02891 -0.00408 -0.01249
Hf6 0.01557 -0.00014 0.00323
Hf7 -0.00268 0.00008 0.00222
Hf8 0.00276 -0.00049 0.00099
Hf9 0.00221 0.00029 -0.00462
Hf10 0.00565 0.00149 0.00613
Hf11 0.00234 -0.00006 -0.00248
Hf12 0.00051 -0.00034 0.00478
Hf13 -0.00093 0.00026 -0.00189
Hf14 -0.01068 -0.00118 -0.00782
Hf15 0.00113 -0.00030 0.00239
Hf16 0.00056 0.00079 0.00012

Hf2 moved by 0.00001 0.00000 -0.01500
Ga1 -0.02752 -0.00022 -0.02711
Ga2 0.03249 0.00020 -0.01664
Mo1 -0.00020 -0.00071 0.00342
Mo2 0.00329 -0.00023 -0.01023
Mo3 -0.00641 0.00001 -0.00486
Mo4 -0.00125 -0.00007 -0.00283
Mo5 0.00009 0.00050 -0.00258
Mo6 -0.00058 0.00003 0.00297
Mo7 -0.01386 0.00025 -0.03563
Mo8 0.00322 -0.00003 0.00688
Hf1 -0.01406 -0.00024 0.01104
Hf2 0.00626 -0.00011 0.13879
Hf3 0.00113 0.00086 0.00118
Hf4 -0.00075 -0.00054 -0.00095
Hf5 0.00732 0.00019 -0.01642
Hf6 -0.00461 0.00009 -0.00612
Hf7 -0.00282 0.00000 0.00237
Hf8 0.00687 0.00023 0.00753
Hf9 0.00777 -0.00011 -0.00985
Hf10 -0.00453 -0.00070 -0.01159
Hf11 0.00413 0.00005 -0.00117
Hf12 -0.00351 0.00014 0.00144
Hf13 -0.00143 0.00038 -0.00281
Hf14 0.00490 -0.00025 -0.03048
Hf15 0.00154 -0.00022 0.00153
Hf16 0.00251 0.00050 0.00212

Hf2 moved by -0.00001 0.00000 0.01500
Ga1 0.02244 -0.00019 0.02896
Ga2 -0.02891 0.00021 0.01376
Mo1 -0.00041 -0.00055 0.00109
Mo2 -0.00043 -0.00021 0.00465
Mo3 0.00012 -0.00003 -0.00290
Mo4 -0.00188 0.00007 -0.00413
Mo5 0.00060 0.00076 -0.00193
Mo6 0.00365 -0.00003 0.00397
Mo7 0.01247 0.00020 0.04346
Mo8 0.00303 0.00006 0.00072
Hf1 0.01612 -0.00020 -0.00588
Hf2 -0.00192 0.00000 -0.14176
Hf3 -0.00476 0.00054 -0.00084
Hf4 -0.00021 -0.00039 -0.00131
Hf5 -0.00891 0.00025 0.01092
Hf6 0.00004 0.00002 0.00797
Hf7 -0.00273 0.00018 0.00452
Hf8 -0.00097 0.00032 -0.00113
Hf9 -0.00443 -0.00013 0.00505
Hf10 0.00828 -0.00070 0.01123
Hf11 0.00145 -0.00023 -0.00571
Hf12 0.00021 0.00010 0.00297
Hf13 -0.00082 0.00027 -0.00158
Hf14 -0.01114 -0.00030 0.02482
Hf15 0.00068 -0.00043 0.00284
Hf16 -0.00156 0.00042 0.00024

Hf3 moved by 0.00000 -0.01500 0.00000
Ga1 -0.00208 0.00199 0.00145
Ga2 0.00212 0.00069 -0.00153
Mo1 -0.00020 0.00256 0.00222
Mo2 0.00214 -0.05110 -0.00199
Mo3 -0.00313 -0.00363 -0.00392
Mo4 -0.00153 -0.00412 -0.00362
Mo5 0.00030 0.00080 -0.00221
Mo6 0.00152 0.00192 0.00353
Mo7 -0.00142 -0.00181 0.00281
Mo8 0.00326 0.00068 0.00379
Hf1 0.00095 -0.00148 0.00277
Hf2 0.00217 0.00134 -0.00082
Hf3 -0.00220 0.11246 -0.00039
Hf4 -0.00029 -0.02356 -0.00115
Hf5 -0.00088 0.00323 -0.00290
Hf6 -0.00212 0.01185 0.00098
Hf7 -0.00293 -0.02018 0.00323
Hf8 0.00266 -0.00210 0.00350
Hf9 0.00118 -0.02766 -0.00200
Hf10 0.00177 -0.00117 -0.00025
Hf11 0.00283 -0.00046 -0.00340
Hf12 -0.00171 0.00070 0.00228
Hf13 -0.00100 -0.00152 -0.00230
Hf14 -0.00291 -0.00052 -0.00332
Hf15 0.00095 0.00098 0.00218
Hf16 0.00056 0.00011 0.00108

Hf3 moved by 0.00000 0.01500 0.00000
Ga1 -0.00209 -0.00240 0.00159
Ga2 0.00209 -0.00028 -0.00161
Mo1 -0.00033 -0.00382 0.00236
Mo2 0.00213 0.05066 -0.00196
Mo3 -0.00330 0.00361 -0.00370
Mo4 -0.00156 0.00413 -0.00350
Mo5 0.00038 0.00045 -0.00221
Mo6 0.00168 -0.00192 0.00360
Mo7 -0.00153 0.00225 0.00298
Mo8 0.00303 -0.00066 0.00381
Hf1 0.00100 0.00105 0.00255
Hf2 0.00234 -0.00145 -0.00113
Hf3 -0.00200 -0.11106 -0.00052
Hf4 -0.00005 0.02261 -0.00137
Hf5 -0.00094 -0.00279 -0.00264
Hf6 -0.00232 -0.01174 0.00098
Hf7 -0.00297 0.02035 0.00301
Hf8 0.00278 0.00266 0.00315
Hf9 0.00121 0.02740 -0.00203
Hf10 0.00188 -0.00023 -0.00016
Hf11 0.00277 0.00029 -0.00348
Hf12 -0.00162 -0.00046 0.00220
Hf13 -0.00120 0.00219 -0.00212
Hf14 -0.00295 -0.00004 -0.00315
Hf15 0.00125 -0.00164 0.00222
Hf16 0.00036 0.00082 0.00114

Hf3 moved by -0.01472 0.00288 -0.00001
Ga1 -0.00600 -0.00064 0.00196
Ga2 0.00279 0.00011 -0.00144
Mo1 -0.00618 -0.00114 0.00669
Mo2 -0.02433 0.00942 -0.01316
Mo3 -0.00710 0.00069 -0.00873
Mo4 -0.00023 0.00089 -0.00414
Mo5 0.00231 0.00055 -0.00126
Mo6 0.00375 -0.00046 0.00424
Mo7 -0.00058 0.00059 0.00239
Mo8 0.00280 -0.00009 0.00331
Hf1 0.00079 0.00001 0.00313
Hf2 0.00021 -0.00036 0.00192
Hf3 0.15611 -0.02072 -0.01107
Hf4 -0.02362 0.00363 0.02326
Hf5 0.00800 -0.00033 -0.00563
Hf6 -0.00604 -0.00220 -0.00529
Hf7 -0.02123 0.00400 -0.00750
Hf8 -0.03084 0.00069 0.00218
Hf9 -0.04772 0.00537 0.01792
Hf10 0.00219 -0.00067 -0.00041
Hf11 0.00253 -0.00005 -0.00296
Hf12 -0.00252 0.00002 0.00169
Hf13 -0.00143 0.00076 -0.00337
Hf14 -0.00245 -0.00014 -0.00288
Hf15 -0.00092 -0.00051 -0.00071
Hf16 -0.00027 0.00058 -0.00014

Hf3 moved by 0.01472 -0.00288 0.00001
Ga1 0.00179 0.00022 0.00121
Ga2 0.00147 0.00029 -0.00171
Mo1 0.00549 -0.00008 -0.00238
Mo2 0.02753 -0.01030 0.00809
Mo3 0.00066 -0.00072 0.00136
Mo4 -0.00282 -0.00090 -0.00294
Mo5 -0.00165 0.00070 -0.00319
Mo6 -0.00066 0.00045 0.00279
Mo7 -0.00238 -0.00013 0.00345
Mo8 0.00346 0.00011 0.00431
Hf1 0.00110 -0.00045 0.00201
Hf2 0.00428 0.00024 -0.00379
Hf3 -0.16066 0.02232 0.01053
Hf4 0.02296 -0.00494 -0.02624
Hf5 -0.00981 0.00069 -0.00008
Hf6 0.00169 0.00234 0.00730
Hf7 0.01597 -0.00364 0.01430
Hf8 0.03872 -0.00007 0.00465
Hf9 0.04898 -0.00521 -0.02130
Hf10 0.00147 -0.00074 -0.00002
Hf11 0.00307 -0.00013 -0.00396
Hf12 -0.00078 0.00022 0.00274
Hf13 -0.00078 -0.00009 -0.00104
Hf14 -0.00337 -0.00041 -0.00361
Hf15 0.00305 -0.00015 0.00507
Hf16 0.00121 0.00035 0.00247

Hf3 moved by 0.00001 0.00000 -0.01500
Ga1 -0.00430 -0.00023 0.00134
Ga2 0.00242 0.00023 -0.00102
Mo1 0.00501 -0.00071 0.00266
Mo2 -0.01335 -0.00012 -0.03626
Mo3 -0.00201 0.00000 -0.00345
Mo4 -0.00692 0.00012 -0.00445
Mo5 0.00022 0.00069 -0.00110
Mo6 0.00595 -0.00003 0.00425
Mo7 -0.00113 0.00007 0.00227
Mo8 0.00363 0.00002 0.00303
Hf1 0.00136 -0.00012 0.00233
Hf2 0.00287 0.00005 0.00004
Hf3 -0.01331 0.00075 0.15841
Hf4 0.02743 -0.00060 -0.02882
Hf5 0.02517 0.00021 -0.05116
Hf6 -0.00852 0.00007 -0.01036
Hf7 -0.01489 0.00014 -0.02863
Hf8 -0.02058 0.00025 0.00938
Hf9 0.01437 -0.00027 -0.01220
Hf10 0.00160 -0.00074 0.00053
Hf11 0.00306 -0.00018 -0.00297
Hf12 -0.00225 0.00011 0.00217
Hf13 -0.00138 0.00043 -0.00485
Hf14 -0.00239 -0.00024 -0.00216
Hf15 -0.00204 -0.00040 0.00133
Hf16 -0.00001 0.00049 -0.00032

Hf3 moved by -0.00001 0.00000 0.01500
Ga1 0.00011 -0.00018 0.00180
Ga2 0.00181 0.00018 -0.00215
Mo1 -0.00586 -0.00053 0.00181
Mo2 0.01793 -0.00031 0.03156
Mo3 -0.00419 -0.00002 -0.00395
Mo4 0.00391 -0.00012 -0.00232
Mo5 0.00049 0.00056 -0.00335
Mo6 -0.00288 0.00003 0.00272
Mo7 -0.00189 0.00037 0.00361
Mo8 0.00265 0.00001 0.00460
Hf1 0.00056 -0.00032 0.00271
Hf2 0.00168 -0.00017 -0.00199
Hf3 0.00896 0.00064 -0.16065
Hf4 -0.02751 -0.00034 0.02590
Hf5 -0.02787 0.00023 0.04838
Hf6 0.00419 0.00004 0.01246
Hf7 0.00880 0.00004 0.03500
Hf8 0.02612 0.00029 -0.00279
Hf9 -0.01152 0.00003 0.00766
Hf10 0.00201 -0.00065 -0.00101
Hf11 0.00257 0.00000 -0.00394
Hf12 -0.00107 0.00011 0.00226
Hf13 -0.00077 0.00023 0.00044
Hf14 -0.00346 -0.00031 -0.00437
Hf15 0.00423 -0.00025 0.00300
Hf16 0.00100 0.00044 0.00263

Hf4 moved by 0.00000 -0.01500 0.00000
Ga1 -0.00212 0.00013 0.00161
Ga2 0.00208 0.00000 -0.00158
Mo1 0.00014 -0.02599 0.00200
Mo2 0.00162 -0.00477 -0.00290
Mo3 -0.00314 -0.01193 -0.00362
Mo4 -0.00180 -0.03240 -0.00404
Mo5 0.00036 0.00054 -0.00241
Mo6 0.00154 0.00146 0.00358
Mo7 -0.00153 -0.00005 0.00292
Mo8 0.00302 -0.00096 0.00389
Hf1 0.00091 0.00061 0.00259
Hf2 0.00221 0.00045 -0.00103
Hf3 -0.00244 -0.02238 0.00041
Hf4 -0.00049 0.09573 -0.00126
Hf5 -0.00099 -0.00057 -0.00262
Hf6 -0.00220 0.00183 0.00099
Hf7 -0.00251 0.00430 0.00342
Hf8 0.00305 -0.02373 0.00347
Hf9 0.00173 0.00321 -0.00224
Hf10 0.00189 -0.00106 -0.00017
Hf11 0.00273 0.00176 -0.00336
Hf12 -0.00164 0.00036 0.00209
Hf13 -0.00109 0.00519 -0.00193
Hf14 -0.00289 0.00005 -0.00315
Hf15 0.00102 0.00747 0.00224
Hf16 0.00052 0.00076 0.00113

Hf4 moved by 0.00000 0.01500 0.00000
Ga1 -0.00213 -0.00054 0.00151
Ga2 0.00217 0.00040 -0.00153
Mo1 0.00027 0.02475 0.00183
Mo2 0.00129 0.00433 -0.00288
Mo3 -0.00304 0.01192 -0.00382
Mo4 -0.00216 0.03240 -0.00403
Mo5 0.00034 0.00072 -0.00192
Mo6 0.00144 -0.00146 0.00354
Mo7 -0.00138 0.00048 0.00288
Mo8 0.00320 0.00098 0.00362
Hf1 0.00091 -0.00105 0.00273
Hf2 0.00224 -0.00055 -0.00089
Hf3 -0.00215 0.02378 0.00068
Hf4 -0.00056 -0.09670 -0.00105
Hf5 -0.00085 0.00101 -0.00269
Hf6 -0.00224 -0.00172 0.00090
Hf7 -0.00279 -0.00414 0.00364
Hf8 0.00332 0.02428 0.00366
Hf9 0.00153 -0.00345 -0.00229
Hf10 0.00180 -0.00034 -0.00023
Hf11 0.00290 -0.00193 -0.00361
Hf12 -0.00165 -0.00012 0.00240
Hf13 -0.00120 -0.00453 -0.00211
Hf14 -0.00300 -0.00059 -0.00328
Hf15 0.00125 -0.00813 0.00183
Hf16 0.00052 0.00018 0.00111

Hf4 moved by -0.01472 0.00288 -0.00001
Ga1 -0.00079 -0.00025 -0.00097
Ga2 0.00179 0.00024 -0.00147
Mo1 -0.02753 0.00406 0.03029
Mo2 0.00963 0.00070 -0.00588
Mo3 -0.01995 0.00215 -0.01763
Mo4 -0.01851 0.00638 -0.00562
Mo5 -0.00203 0.00075 -0.00233
Mo6 0.00057 -0.00022 -0.00540
Mo7 -0.00153 0.00032 0.00308
Mo8 0.00520 0.00013 0.00430
Hf1 0.00100 -0.00041 0.00426
Hf2 0.00333 -0.00016 -0.00122
Hf3 -0.02530 0.00515 0.02755
Hf4 0.12249 -0.01887 -0.01914
Hf5 -0.00383 0.00033 -0.00534
Hf6 -0.00231 -0.00029 0.00299
Hf7 -0.03142 -0.00061 -0.00261
Hf8 -0.01840 0.00476 -0.01236
Hf9 -0.00056 -0.00060 0.00048
Hf10 0.00107 -0.00053 -0.00069
Hf11 0.00192 -0.00070 -0.00454
Hf12 -0.00256 0.00008 0.00163
Hf13 0.00930 -0.00050 0.01229
Hf14 -0.00304 -0.00046 -0.00400
Hf15 0.00071 -0.00186 0.00028
Hf16 0.00076 0.00042 0.00206

Hf4 moved by 0.01472 -0.00288 0.00001
Ga1 -0.00343 -0.00016 0.00402
Ga2 0.00245 0.00017 -0.00170
Mo1 0.02838 -0.00574 -0.02685
Mo2 -0.00655 -0.00115 0.00008
Mo3 0.01465 -0.00217 0.01028
Mo4 0.01484 -0.00603 -0.00158
Mo5 0.00271 0.00052 -0.00213
Mo6 0.00247 0.00015 0.01236
Mo7 -0.00144 0.00013 0.00278
Mo8 0.00103 -0.00009 0.00328
Hf1 0.00085 -0.00003 0.00108
Hf2 0.00116 0.00004 -0.00072
Hf3 0.02127 -0.00347 -0.02639
Hf4 -0.12386 0.01795 0.01682
Hf5 0.00194 0.00012 0.00004
Hf6 -0.00213 0.00041 -0.00099
Hf7 0.02463 0.00071 0.00917
Hf8 0.02406 -0.00447 0.01945
Hf9 0.00400 0.00038 -0.00492
Hf10 0.00254 -0.00087 0.00031
Hf11 0.00366 0.00049 -0.00236
Hf12 -0.00073 0.00017 0.00281
Hf13 -0.01156 0.00122 -0.01663
Hf14 -0.00273 -0.00009 -0.00250
Hf15 0.00157 0.00128 0.00403
Hf16 0.00022 0.00053 0.00025

Hf4 moved by 0.00001 0.00000 -0.01500
Ga1 -0.00365 -0.00018 -0.00012
Ga2 0.00266 0.00022 -0.00223
Mo1 0.01813 -0.00069 -0.02159
Mo2 0.00186 -0.00023 -0.00746
Mo3 -0.00236 -0.00001 0.01035
Mo4 -0.00571 0.00030 -0.01893
Mo5 0.00353 0.00055 -0.00232
Mo6 -0.00700 -0.00007 -0.00967
Mo7 -0.00180 0.00029 0.00503
Mo8 0.00238 0.00004 0.00353
Hf1 0.00096 -0.00020 0.00181
Hf2 0.00219 -0.00012 -0.00082
Hf3 0.02305 0.00080 -0.02683
Hf4 -0.01917 -0.00058 0.14812
Hf5 -0.00194 0.00027 -0.00207
Hf6 -0.00113 0.00005 0.00193
Hf7 -0.01976 0.00011 0.00670
Hf8 -0.00806 0.00013 -0.02715
Hf9 0.00388 -0.00018 -0.00298
Hf10 0.00047 -0.00073 -0.00165
Hf11 0.00364 -0.00011 -0.00406
Hf12 -0.00296 0.00015 0.00252
Hf13 0.00939 0.00032 -0.04923
Hf14 -0.00292 -0.00030 -0.00580
Hf15 0.00289 -0.00031 -0.00033
Hf16 0.00143 0.00048 0.00323

Hf4 moved by -0.00001 0.00000 0.01500
Ga1 -0.00058 -0.00023 0.00325
Ga2 0.00156 0.00019 -0.00087
Mo1 -0.01824 -0.00056 0.02612
Mo2 0.00107 -0.00019 0.00156
Mo3 -0.00386 0.00000 -0.01796
Mo4 0.00186 -0.00030 0.01154
Mo5 -0.00285 0.00070 -0.00196
Mo6 0.00997 0.00007 0.01657
Mo7 -0.00114 0.00014 0.00083
Mo8 0.00381 -0.00002 0.00401
Hf1 0.00083 -0.00023 0.00349
Hf2 0.00230 0.00001 -0.00118
Hf3 -0.02747 0.00057 0.02789
Hf4 0.01774 -0.00035 -0.15008
Hf5 -0.00001 0.00018 -0.00316
Hf6 -0.00325 0.00006 0.00005
Hf7 0.01425 0.00007 0.00021
Hf8 0.01462 0.00042 0.03490
Hf9 -0.00053 -0.00006 -0.00152
Hf10 0.00314 -0.00067 0.00129
Hf11 0.00198 -0.00007 -0.00280
Hf12 -0.00033 0.00010 0.00192
Hf13 -0.01096 0.00033 0.04305
Hf14 -0.00287 -0.00025 -0.00073
Hf15 -0.00066 -0.00035 0.00457
Hf16 -0.00042 0.00046 -0.00098

Hf7 moved by 0.00000 -0.01500 0.00000
Ga1 -0.00211 0.00007 0.00156
Ga2 0.00210 0.00038 -0.00157
Mo1 -0.00037 -0.01272 0.00239
Mo2 0.00138 0.00125 -0.00318
Mo3 -0.00377 -0.02623 -0.00370
Mo4 -0.00108 -0.02667 -0.00404
Mo5 0.00049 0.00415 -0.00220
Mo6 0.00169 -0.00943 0.00374
Mo7 -0.00139 0.00000 0.00306
Mo8 0.00292 -0.00231 0.00373
Hf1 0.00098 0.00015 0.00265
Hf2 0.00221 -0.00016 -0.00105
Hf3 -0.00164 -0.01957 0.00063
Hf4 -0.00049 0.00376 -0.00114
Hf5 -0.00092 0.00031 -0.00262
Hf6 -0.00226 -0.00007 0.00111
Hf7 -0.00264 0.08848 0.00367
Hf8 0.00292 0.00725 0.00346
Hf9 0.00166 0.00000 -0.00237
Hf10 0.00181 -0.00108 -0.00033
Hf11 0.00302 0.00390 -0.00359
Hf12 -0.00156 -0.00017 0.00225
Hf13 -0.00119 0.00735 -0.00211
Hf14 -0.00291 0.00048 -0.00333
Hf15 0.00092 -0.02145 0.00185
Hf16 0.00024 0.00232 0.00116

Hf7 moved by 0.00000 0.01500 0.00000
Ga1 -0.00206 -0.00048 0.00155
Ga2 0.00212 0.00003 -0.00154
Mo1 -0.00033 0.01145 0.00193
Mo2 0.00153 -0.00168 -0.00285
Mo3 -0.00372 0.02621 -0.00314
Mo4 -0.00079 0.02668 -0.00384
Mo5 0.00015 -0.00289 -0.00215
Mo6 0.00129 0.00942 0.00327
Mo7 -0.00153 0.00043 0.00277
Mo8 0.00326 0.00233 0.00381
Hf1 0.00085 -0.00058 0.00266
Hf2 0.00224 0.00005 -0.00088
Hf3 -0.00150 0.02096 0.00053
Hf4 -0.00080 -0.00468 -0.00119
Hf5 -0.00095 0.00013 -0.00270
Hf6 -0.00217 0.00018 0.00083
Hf7 -0.00274 -0.08833 0.00354
Hf8 0.00300 -0.00670 0.00310
Hf9 0.00148 -0.00024 -0.00214
Hf10 0.00188 -0.00032 -0.00015
Hf11 0.00263 -0.00407 -0.00338
Hf12 -0.00169 0.00040 0.00220
Hf13 -0.00086 -0.00669 -0.00213
Hf14 -0.00296 -0.00103 -0.00315
Hf15 0.00095 0.02080 0.00187
Hf16 0.00073 -0.00137 0.00120

Hf7 moved by -0.01472 0.00288 -0.00001
Ga1 -0.00115 -0.00026 0.00055
Ga2 0.00239 0.00017 -0.00144
Mo1 -0.02304 0.00155 -0.01384
Mo2 -0.00076 -0.00055 -0.01200
Mo3 -0.03422 0.00525 0.02354
Mo4 -0.03214 0.00498 0.00500
Mo5 -0.00058 -0.00002 -0.00627
Mo6 0.01446 0.00165 0.01170
Mo7 -0.00163 0.00034 0.00285
Mo8 0.00478 0.00030 0.00506
Hf1 0.00129 -0.00034 0.00204
Hf2 0.00210 -0.00007 -0.00097
Hf3 -0.02038 0.00450 -0.01137
Hf4 -0.02788 -0.00108 -0.01769
Hf5 -0.00224 0.00025 -0.00083
Hf6 -0.00174 0.00007 0.00226
Hf7 0.13591 -0.01685 0.02253
Hf8 0.00228 -0.00107 0.00506
Hf9 0.00688 -0.00008 0.00512
Hf10 0.00158 -0.00060 0.00003
Hf11 0.00026 -0.00066 0.00050
Hf12 -0.00158 0.00026 0.00166
Hf13 -0.00262 -0.00112 -0.00087
Hf14 -0.00321 -0.00051 -0.00316
Hf15 -0.01845 0.00387 -0.02142
Hf16 -0.00034 0.00004 0.00197

Hf7 moved by 0.01472 -0.00288 0.00001
Ga1 -0.00306 -0.00015 0.00259
Ga2 0.00186 0.00024 -0.00168
Mo1 0.02124 -0.00286 0.01784
Mo2 0.00358 0.00013 0.00613
Mo3 0.02652 -0.00491 -0.02979
Mo4 0.02991 -0.00526 -0.01271
Mo5 0.00121 0.00126 0.00195
Mo6 -0.01178 -0.00166 -0.00477
Mo7 -0.00133 0.00010 0.00302
Mo8 0.00145 -0.00029 0.00253
Hf1 0.00051 -0.00010 0.00323
Hf2 0.00235 -0.00004 -0.00092
Hf3 0.01679 -0.00331 0.01194
Hf4 0.02816 0.00026 0.01574
Hf5 0.00033 0.00019 -0.00466
Hf6 -0.00263 0.00003 -0.00033
Hf7 -0.14089 0.01695 -0.01559
Hf8 0.00375 0.00155 0.00141
Hf9 -0.00361 -0.00015 -0.00927
Hf10 0.00210 -0.00081 -0.00049
Hf11 0.00535 0.00049 -0.00731
Hf12 -0.00168 -0.00002 0.00273
Hf13 0.00053 0.00180 -0.00355
Hf14 -0.00260 -0.00004 -0.00337
Hf15 0.02061 -0.00430 0.02501
Hf16 0.00135 0.00090 0.00033

Hf7 moved by 0.00001 0.00000 -0.01500
Ga1 -0.00122 -0.00021 0.00121
Ga2 0.00205 0.00018 -0.00165
Mo1 -0.00612 -0.00064 0.01346
Mo2 -0.00271 -0.00028 -0.01220
Mo3 0.00854 -0.00007 -0.02684
Mo4 0.02240 0.00002 -0.01618
Mo5 -0.00489 0.00076 -0.00620
Mo6 -0.00111 -0.00008 -0.01555
Mo7 -0.00129 0.00021 0.00302
Mo8 0.00310 -0.00002 0.00713
Hf1 0.00079 -0.00025 0.00262
Hf2 0.00347 -0.00010 -0.00206
Hf3 -0.01267 0.00081 -0.03127
Hf4 -0.00637 -0.00058 0.00215
Hf5 -0.00228 0.00018 -0.00148
Hf6 -0.00319 0.00005 0.00324
Hf7 0.01683 0.00014 0.16038
Hf8 0.00321 0.00037 0.00263
Hf9 -0.00026 -0.00015 -0.02625
Hf10 0.00235 -0.00066 0.00026
Hf11 0.00676 -0.00019 -0.01363
Hf12 -0.00201 0.00008 0.00197
Hf13 -0.00098 0.00052 -0.00327
Hf14 -0.00276 -0.00025 -0.00410
Hf15 -0.02104 -0.00042 -0.03784
Hf16 -0.00062 0.00059 0.00046

Hf7 moved by -0.00001 0.00000 0.01500
Ga1 -0.00304 -0.00020 0.00198
Ga2 0.00220 0.00023 -0.00147
Mo1 0.00550 -0.00061 -0.00906
Mo2 0.00554 -0.00016 0.00626
Mo3 -0.01533 0.00005 0.01941
Mo4 -0.02484 -0.00001 0.00883
Mo5 0.00566 0.00050 0.00195
Mo6 0.00441 0.00007 0.02152
Mo7 -0.00166 0.00023 0.00281
Mo8 0.00315 0.00005 0.00048
Hf1 0.00102 -0.00018 0.00267
Hf2 0.00097 -0.00001 0.00010
Hf3 0.00945 0.00058 0.03236
Hf4 0.00565 -0.00036 -0.00435
Hf5 0.00048 0.00026 -0.00380
Hf6 -0.00123 0.00006 -0.00130
Hf7 -0.02178 0.00003 -0.15326
Hf8 0.00248 0.00018 0.00390
Hf9 0.00325 -0.00008 0.02330
Hf10 0.00132 -0.00074 -0.00071
Hf11 -0.00116 0.00002 0.00670
Hf12 -0.00128 0.00014 0.00248
Hf13 -0.00130 0.00014 -0.00115
Hf14 -0.00308 -0.00030 -0.00238
Hf15 0.02204 -0.00023 0.04100
Hf16 0.00156 0.00034 0.00172

Hf8 moved by 0.00000 -0.01500 0.00000
Ga1 -0.00177 -0.02112 0.00216
Ga2 0.00214 0.00082 -0.00156
Mo1 -0.00053 -0.01012 0.00244
Mo2 0.00076 -0.03549 -0.00255
Mo3 -0.00254 -0.02244 -0.00443
Mo4 -0.00159 0.00210 -0.00348
Mo5 0.00027 -0.00011 -0.00232
Mo6 0.00150 -0.00305 0.00353
Mo7 -0.00150 0.00123 0.00289
Mo8 0.00326 0.00111 0.00381
Hf1 0.00087 0.00159 0.00271
Hf2 0.00228 -0.00400 -0.00095
Hf3 -0.00169 -0.00169 0.00018
Hf4 -0.00078 -0.02446 -0.00185
Hf5 -0.00094 0.00785 -0.00261
Hf6 -0.00216 -0.00457 0.00097
Hf7 -0.00281 0.00707 0.00359
Hf8 0.00314 0.09939 0.00325
Hf9 0.00142 0.00194 -0.00229
Hf10 0.00192 -0.00094 -0.00020
Hf11 0.00271 0.00067 -0.00344
Hf12 -0.00174 -0.00048 0.00218
Hf13 -0.00101 0.00105 -0.00213
Hf14 -0.00281 -0.00082 -0.00321
Hf15 0.00122 0.00369 0.00217
Hf16 0.00036 0.00079 0.00114

Hf8 moved by 0.00000 0.01500 0.00000
Ga1 -0.00181 0.02071 0.00210
Ga2 0.00209 -0.00041 -0.00160
Mo1 -0.00039 0.00887 0.00199
Mo2 0.00063 0.03505 -0.00244
Mo3 -0.00250 0.02242 -0.00439
Mo4 -0.00136 -0.00210 -0.00321
Mo5 0.00040 0.00135 -0.00213
Mo6 0.00150 0.00304 0.00336
Mo7 -0.00148 -0.00079 0.00296
Mo8 0.00301 -0.00107 0.00383
Hf1 0.00101 -0.00203 0.00268
Hf2 0.00227 0.00389 -0.00086
Hf3 -0.00153 0.00307 0.00021
Hf4 -0.00081 0.02354 -0.00156
Hf5 -0.00081 -0.00741 -0.00269
Hf6 -0.00222 0.00468 0.00093
Hf7 -0.00286 -0.00689 0.00340
Hf8 0.00301 -0.09882 0.00321
Hf9 0.00132 -0.00220 -0.00214
Hf10 0.00174 -0.00046 -0.00027
Hf11 0.00290 -0.00085 -0.00349
Hf12 -0.00154 0.00072 0.00222
Hf13 -0.00118 -0.00039 -0.00217
Hf14 -0.00303 0.00026 -0.00331
Hf15 0.00103 -0.00434 0.00217
Hf16 0.00061 0.00015 0.00119

Hf8 moved by -0.01472 0.00288 -0.00001
Ga1 -0.01718 0.00368 -0.02912
Ga2 0.00210 0.00007 -0.00132
Mo1 0.01712 0.00119 0.01003
Mo2 -0.03177 0.00669 0.01810
Mo3 -0.04208 0.00425 0.00800
Mo4 -0.00097 -0.00036 -0.00970
Mo5 0.00031 0.00086 -0.00223
Mo6 0.00143 0.00047 0.00439
Mo7 -0.00208 0.00007 0.00230
Mo8 0.00316 -0.00027 0.00236
Hf1 -0.00067 -0.00059 0.00031
Hf2 0.00239 0.00067 0.00288
Hf3 -0.03763 0.00105 -0.02306
Hf4 -0.02165 0.00412 -0.01241
Hf5 -0.00613 -0.00129 0.00648
Hf6 0.00553 0.00094 0.00882
Hf7 -0.00344 -0.00127 0.00375
Hf8 0.16979 -0.01872 0.02358
Hf9 -0.03602 -0.00046 -0.01692
Hf10 0.00227 -0.00063 0.00030
Hf11 0.00250 -0.00021 -0.00328
Hf12 -0.00193 0.00026 0.00398
Hf13 -0.00338 0.00019 -0.00149
Hf14 -0.00282 -0.00006 -0.00284
Hf15 0.00077 -0.00112 0.00597
Hf16 0.00037 0.00047 0.00111

Hf8 moved by 0.01472 -0.00288 0.00001
Ga1 0.01305 -0.00433 0.03286
Ga2 0.00213 0.00034 -0.00182
Mo1 -0.01807 -0.00250 -0.00557
Mo2 0.03395 -0.00668 -0.02268
Mo3 0.03659 -0.00450 -0.01690
Mo4 -0.00204 0.00036 0.00291
Mo5 0.00043 0.00038 -0.00224
Mo6 0.00163 -0.00049 0.00251
Mo7 -0.00089 0.00038 0.00355
Mo8 0.00313 0.00031 0.00522
Hf1 0.00255 0.00014 0.00495
Hf2 0.00220 -0.00081 -0.00483
Hf3 0.03190 0.00025 0.02282
Hf4 0.02087 -0.00483 0.00982
Hf5 0.00411 0.00168 -0.01164
Hf6 -0.00999 -0.00081 -0.00688
Hf7 -0.00195 0.00149 0.00307
Hf8 -0.16334 0.01915 -0.01756
Hf9 0.04060 0.00034 0.01321
Hf10 0.00138 -0.00077 -0.00073
Hf11 0.00306 0.00003 -0.00358
Hf12 -0.00138 -0.00003 0.00048
Hf13 0.00111 0.00048 -0.00295
Hf14 -0.00302 -0.00049 -0.00364
Hf15 0.00137 0.00046 -0.00151
Hf16 0.00060 0.00047 0.00116

Hf8 moved by 0.00001 0.00000 -0.01500
Ga1 -0.03426 -0.00026 -0.03500
Ga2 0.00180 0.00022 0.00143
Mo1 0.00233 -0.00068 -0.01928
Mo2 0.00121 -0.00033 -0.01688
Mo3 0.01577 0.00002 -0.01466
Mo4 -0.00682 0.00008 -0.01120
Mo5 0.00008 0.00058 -0.00092
Mo6 0.00218 -0.00003 0.00791
Mo7 -0.00434 0.00020 0.00106
Mo8 0.00185 0.00004 0.00217
Hf1 0.00365 -0.00025 0.00008
Hf2 0.00454 0.00002 0.00337
Hf3 -0.00300 0.00087 0.00631
Hf4 -0.01725 -0.00056 -0.03277
Hf5 0.00657 0.00028 -0.00932
Hf6 0.00237 0.00007 -0.02619
Hf7 -0.00091 0.00027 0.00279
Hf8 0.02361 0.00029 0.15320
Hf9 0.00002 -0.00032 -0.00184
Hf10 0.00220 -0.00078 0.00090
Hf11 0.00288 -0.00018 -0.00430
Hf12 -0.00140 0.00007 0.00220
Hf13 -0.00220 0.00050 -0.00329
Hf14 -0.00249 -0.00022 -0.00131
Hf15 0.00185 -0.00042 -0.00303
Hf16 -0.00026 0.00052 -0.00140

Hf8 moved by -0.00001 0.00000 0.01500
Ga1 0.03121 -0.00014 0.03936
Ga2 0.00244 0.00020 -0.00453
Mo1 -0.00279 -0.00058 0.02284
Mo2 0.00118 -0.00011 0.01135
Mo3 -0.02098 -0.00004 0.00675
Mo4 0.00388 -0.00008 0.00438
Mo5 0.00055 0.00067 -0.00348
Mo6 0.00081 0.00002 -0.00091
Mo7 0.00131 0.00024 0.00464
Mo8 0.00443 -0.00001 0.00535
Hf1 -0.00178 -0.00019 0.00516
Hf2 -0.00001 -0.00013 -0.00529
Hf3 -0.00058 0.00053 -0.00588
Hf4 0.01515 -0.00036 0.02926
Hf5 -0.00859 0.00016 0.00395
Hf6 -0.00702 0.00004 0.02911
Hf7 -0.00470 -0.00010 0.00406
Hf8 -0.01806 0.00025 -0.14668
Hf9 0.00300 0.00008 -0.00253
Hf10 0.00149 -0.00061 -0.00130
Hf11 0.00269 0.00000 -0.00259
Hf12 -0.00186 0.00017 0.00225
Hf13 -0.00006 0.00016 -0.00115
Hf14 -0.00333 -0.00032 -0.00514
Hf15 0.00037 -0.00023 0.00735
Hf16 0.00123 0.00039 0.00367

Hf9 moved by 0.00000 -0.01500 0.00000
Ga1 -0.00259 -0.02099 0.00196
Ga2 0.00212 0.00068 -0.00159
Mo1 -0.00052 0.00463 0.00218
Mo2 0.00150 -0.00426 -0.00288
Mo3 -0.00322 -0.03059 -0.00426
Mo4 -0.00150 -0.00120 -0.00331
Mo5 0.00037 0.00093 -0.00216
Mo6 0.00147 0.00037 0.00341
Mo7 -0.00149 0.00091 0.00286
Mo8 0.00308 -0.00052 0.00381
Hf1 0.00090 0.00091 0.00258
Hf2 0.00220 0.00186 -0.00103
Hf3 -0.00116 -0.02683 -0.00020
Hf4 -0.00040 0.00287 -0.00114
Hf5 -0.00059 -0.01984 -0.00244
Hf6 -0.00231 -0.00220 0.00098
Hf7 -0.00266 0.00021 0.00347
Hf8 0.00317 0.00235 0.00320
Hf9 0.00108 0.09035 -0.00199
Hf10 0.00185 -0.00012 -0.00019
Hf11 0.00288 -0.00037 -0.00350
Hf12 -0.00176 0.00048 0.00231
Hf13 -0.00117 0.00065 -0.00214
Hf14 -0.00288 -0.00087 -0.00327
Hf15 0.00117 -0.00012 0.00217
Hf16 0.00046 0.00070 0.00115

Hf9 moved by 0.00000 0.01500 0.00000
Ga1 -0.00256 0.02058 0.00181
Ga2 0.00213 -0.00027 -0.00156
Mo1 -0.00022 -0.00588 0.00219
Mo2 0.00154 0.00382 -0.00300
Mo3 -0.00344 0.03057 -0.00447
Mo4 -0.00158 0.00120 -0.00362
Mo5 0.00031 0.00032 -0.00231
Mo6 0.00162 -0.00038 0.00361
Mo7 -0.00151 -0.00047 0.00296
Mo8 0.00317 0.00055 0.00378
Hf1 0.00088 -0.00134 0.00251
Hf2 0.00229 -0.00197 -0.00105
Hf3 -0.00119 0.02823 0.00010
Hf4 -0.00070 -0.00379 -0.00102
Hf5 -0.00055 0.02027 -0.00225
Hf6 -0.00235 0.00231 0.00094
Hf7 -0.00277 -0.00004 0.00355
Hf8 0.00317 -0.00178 0.00360
Hf9 0.00121 -0.09061 -0.00227
Hf10 0.00182 -0.00128 -0.00019
Hf11 0.00270 0.00020 -0.00344
Hf12 -0.00152 -0.00025 0.00221
Hf13 -0.00104 0.00000 -0.00221
Hf14 -0.00294 0.00033 -0.00317
Hf15 0.00107 -0.00053 0.00221
Hf16 0.00046 0.00023 0.00110

Hf9 moved by -0.01472 0.00288 -0.00001
Ga1 -0.03728 0.00395 0.03161
Ga2 0.00236 0.00010 -0.00227
Mo1 -0.00294 -0.00173 -0.00469
Mo2 0.00172 0.00048 -0.00570
Mo3 -0.01148 0.00600 -0.01068
Mo4 -0.00075 0.00025 -0.00333
Mo5 -0.00176 0.00044 -0.00275
Mo6 0.00326 -0.00018 0.00489
Mo7 -0.00284 0.00019 0.00251
Mo8 0.00331 0.00031 0.00381
Hf1 -0.00074 -0.00041 -0.00202
Hf2 0.00173 -0.00042 0.00521
Hf3 -0.04904 0.00577 0.01247
Hf4 -0.00280 -0.00100 0.00117
Hf5 -0.02082 0.00391 -0.01844
Hf6 -0.00436 0.00053 -0.00083
Hf7 0.00256 0.00016 0.00172
Hf8 -0.03599 -0.00013 0.00173
Hf9 0.15466 -0.01735 -0.01153
Hf10 0.00096 -0.00086 -0.00076
Hf11 0.00285 0.00003 -0.00381
Hf12 0.00115 -0.00007 0.00280
Hf13 -0.00202 0.00019 -0.00274
Hf14 -0.00320 -0.00026 -0.00303
Hf15 0.00190 -0.00032 0.00480
Hf16 -0.00044 0.00043 -0.00015

Hf9 moved by 0.01472 -0.00288 0.00001
Ga1 0.03216 -0.00404 -0.02747
Ga2 0.00192 0.00032 -0.00085
Mo1 0.00234 0.00048 0.00924
Mo2 0.00106 -0.00092 -0.00040
Mo3 0.00502 -0.00590 0.00236
Mo4 -0.00239 -0.00027 -0.00366
Mo5 0.00235 0.00082 -0.00172
Mo6 -0.00019 0.00018 0.00209
Mo7 -0.00025 0.00026 0.00318
Mo8 0.00297 -0.00027 0.00381
Hf1 0.00252 -0.00004 0.00713
Hf2 0.00283 0.00023 -0.00675
Hf3 0.04766 -0.00475 -0.01295
Hf4 0.00177 0.00008 -0.00317
Hf5 0.01929 -0.00368 0.01352
Hf6 -0.00003 -0.00042 0.00283
Hf7 -0.00795 0.00004 0.00517
Hf8 0.04062 0.00057 0.00462
Hf9 -0.15159 0.01747 0.00715
Hf10 0.00272 -0.00055 0.00040
Hf11 0.00276 -0.00020 -0.00310
Hf12 -0.00440 0.00030 0.00167
Hf13 -0.00028 0.00046 -0.00170
Hf14 -0.00260 -0.00030 -0.00350
Hf15 0.00034 -0.00035 -0.00033
Hf16 0.00139 0.00051 0.00244

Hf9 moved by 0.00001 0.00000 -0.01500
Ga1 0.02937 -0.00020 -0.01121
Ga2 0.00163 0.00021 0.00077
Mo1 -0.00734 -0.00066 -0.00961
Mo2 0.00377 -0.00029 0.00274
Mo3 -0.01222 0.00004 -0.02782
Mo4 0.00049 0.00011 -0.00458
Mo5 -0.00073 0.00067 -0.00310
Mo6 0.00000 -0.00001 0.00280
Mo7 -0.00293 0.00031 0.00285
Mo8 0.00311 -0.00002 0.00335
Hf1 -0.00104 -0.00026 -0.00494
Hf2 0.00450 -0.00012 -0.00823
Hf3 0.01826 0.00071 -0.00962
Hf4 0.00232 -0.00045 -0.00182
Hf5 -0.02152 0.00018 -0.02484
Hf6 -0.00486 0.00009 0.00022
Hf7 0.00472 -0.00002 -0.02205
Hf8 -0.01228 0.00020 0.00372
Hf9 -0.00788 0.00002 0.11045
Hf10 0.00131 -0.00066 -0.00026
Hf11 0.00225 -0.00006 -0.00369
Hf12 -0.00104 0.00016 0.00556
Hf13 -0.00058 0.00027 -0.00033
Hf14 -0.00117 -0.00030 -0.00328
Hf15 0.00198 -0.00024 0.00148
Hf16 -0.00013 0.00031 0.00144

Hf9 moved by -0.00001 0.00000 0.01500
Ga1 -0.03429 -0.00021 0.01465
Ga2 0.00261 0.00020 -0.00395
Mo1 0.00665 -0.00059 0.01389
Mo2 -0.00078 -0.00014 -0.00890
Mo3 0.00515 -0.00007 0.01889
Mo4 -0.00367 -0.00011 -0.00234
Mo5 0.00128 0.00059 -0.00131
Mo6 0.00309 0.00001 0.00411
Mo7 0.00004 0.00013 0.00306
Mo8 0.00322 0.00004 0.00429
Hf1 0.00282 -0.00018 0.01016
Hf2 -0.00017 0.00001 0.00668
Hf3 -0.02175 0.00068 0.01022
Hf4 -0.00320 -0.00049 -0.00036
Hf5 0.02037 0.00025 0.02002
Hf6 0.00037 0.00002 0.00175
Hf7 -0.00992 0.00021 0.02749
Hf8 0.01840 0.00035 0.00305
Hf9 0.01132 -0.00025 -0.11339
Hf10 0.00237 -0.00073 -0.00017
Hf11 0.00332 -0.00011 -0.00319
Hf12 -0.00221 0.00007 -0.00117
Hf13 -0.00161 0.00038 -0.00404
Hf14 -0.00472 -0.00025 -0.00323
Hf15 0.00019 -0.00041 0.00295
Hf16 0.00113 0.00062 0.00085

Hf13 moved by 0.00000 -0.01500 0.00000
Ga1 -0.00215 -0.00011 0.00152
Ga2 0.00216 0.00021 -0.00156
Mo1 -0.00017 -0.02381 0.00268
Mo2 0.00141 -0.00173 -0.00297
Mo3 -0.00301 0.00047 -0.00386
Mo4 -0.00221 -0.02536 -0.00330
Mo5 0.00087 -0.02781 -0.00268
Mo6 0.00135 -0.01260 0.00357
Mo7 -0.00149 -0.00155 0.00293
Mo8 0.00300 -0.01035 0.00378
Hf1 0.00092 0.00014 0.00267
Hf2 0.00221 -0.00044 -0.00090
Hf3 -0.00178 -0.00116 0.00030
Hf4 -0.00034 0.00440 -0.00137
Hf5 -0.00081 0.00128 -0.00265
Hf6 -0.00222 0.00019 0.00105
Hf7 -0.00288 0.00710 0.00371
Hf8 0.00291 0.00099 0.00341
Hf9 0.00153 0.00021 -0.00229
Hf10 0.00198 0.00060 -0.00018
Hf11 0.00256 -0.02120 -0.00395
Hf12 -0.00157 0.00032 0.00230
Hf13 -0.00091 0.09261 -0.00197
Hf14 -0.00292 0.00375 -0.00334
Hf15 0.00111 0.00556 0.00195
Hf16 0.00047 0.00828 0.00115

Hf13 moved by 0.00000 0.01500 0.00000
Ga1 -0.00208 -0.00030 0.00162
Ga2 0.00210 0.00020 -0.00160
Mo1 0.00006 0.02253 0.00256
Mo2 0.00151 0.00128 -0.00283
Mo3 -0.00310 -0.00050 -0.00368
Mo4 -0.00220 0.02539 -0.00297
Mo5 0.00098 0.02906 -0.00261
Mo6 0.00160 0.01258 0.00323
Mo7 -0.00151 0.00199 0.00288
Mo8 0.00310 0.01037 0.00365
Hf1 0.00093 -0.00058 0.00267
Hf2 0.00222 0.00034 -0.00101
Hf3 -0.00192 0.00255 0.00010
Hf4 -0.00049 -0.00533 -0.00134
Hf5 -0.00099 -0.00085 -0.00271
Hf6 -0.00221 -0.00007 0.00084
Hf7 -0.00264 -0.00694 0.00333
Hf8 0.00292 -0.00045 0.00307
Hf9 0.00167 -0.00044 -0.00218
Hf10 0.00183 -0.00201 -0.00002
Hf11 0.00251 0.02105 -0.00376
Hf12 -0.00168 -0.00009 0.00214
Hf13 -0.00105 -0.09196 -0.00172
Hf14 -0.00288 -0.00429 -0.00315
Hf15 0.00070 -0.00621 0.00235
Hf16 0.00062 -0.00732 0.00112

Hf13 moved by -0.01472 0.00288 -0.00001
Ga1 -0.00236 -0.00022 0.00140
Ga2 0.00228 0.00020 -0.00137
Mo1 -0.01503 0.00371 0.00226
Mo2 0.00215 -0.00002 -0.00251
Mo3 -0.00459 -0.00006 -0.01289
Mo4 -0.02653 0.00524 0.02156
Mo5 -0.03714 0.00592 0.00707
Mo6 -0.02080 0.00214 -0.01101
Mo7 -0.00080 0.00053 0.00413
Mo8 0.01449 0.00201 0.01489
Hf1 0.00014 -0.00027 0.00181
Hf2 0.00205 0.00000 -0.00128
Hf3 -0.00214 0.00115 -0.00011
Hf4 0.00999 -0.00138 0.00876
Hf5 -0.00066 0.00004 -0.00228
Hf6 -0.00223 0.00005 0.00135
Hf7 -0.00441 -0.00145 0.00353
Hf8 0.00068 0.00022 0.00218
Hf9 0.00078 -0.00025 -0.00172
Hf10 -0.00014 -0.00110 -0.00322
Hf11 -0.01684 0.00404 -0.02500
Hf12 -0.00087 0.00012 0.00312
Hf13 0.14467 -0.01734 -0.00252
Hf14 -0.00319 -0.00095 -0.00249
Hf15 -0.03957 -0.00122 -0.00851
Hf16 0.00009 -0.00112 0.00283

Hf13 moved by 0.01472 -0.00288 0.00001
Ga1 -0.00189 -0.00019 0.00172
Ga2 0.00198 0.00020 -0.00178
Mo1 0.01471 -0.00512 0.00221
Mo2 0.00080 -0.00042 -0.00332
Mo3 -0.00159 0.00003 0.00533
Mo4 0.02187 -0.00483 -0.02740
Mo5 0.03868 -0.00493 -0.01255
Mo6 0.02288 -0.00218 0.01746
Mo7 -0.00216 -0.00010 0.00169
Mo8 -0.00850 -0.00198 -0.00736
Hf1 0.00171 -0.00017 0.00351
Hf2 0.00245 -0.00011 -0.00066
Hf3 -0.00151 0.00025 0.00054
Hf4 -0.01086 0.00038 -0.01117
Hf5 -0.00117 0.00040 -0.00303
Hf6 -0.00222 0.00006 0.00055
Hf7 -0.00125 0.00157 0.00328
Hf8 0.00514 0.00033 0.00435
Hf9 0.00253 0.00001 -0.00275
Hf10 0.00391 -0.00030 0.00290
Hf11 0.02223 -0.00404 0.01729
Hf12 -0.00244 0.00010 0.00139
Hf13 -0.14671 0.01790 -0.00106
Hf14 -0.00263 0.00040 -0.00397
Hf15 0.04306 0.00065 0.01346
Hf16 0.00097 0.00210 -0.00065

Hf13 moved by 0.00001 0.00000 -0.01500
Ga1 -0.00201 -0.00019 0.00142
Ga2 0.00174 0.00020 -0.00128
Mo1 -0.00018 -0.00071 -0.01323
Mo2 0.00094 -0.00021 -0.00265
Mo3 -0.01263 -0.00003 -0.01445
Mo4 0.00986 0.00007 -0.02805
Mo5 0.02514 0.00074 -0.01531
Mo6 -0.00337 -0.00004 0.01371
Mo7 -0.00196 0.00029 0.00439
Mo8 0.00228 -0.00003 -0.01893
Hf1 0.00061 -0.00018 0.00243
Hf2 0.00193 0.00000 -0.00157
Hf3 -0.00304 0.00061 -0.00249
Hf4 0.01402 -0.00036 -0.04646
Hf5 -0.00059 0.00020 -0.00267
Hf6 -0.00244 0.00000 0.00030
Hf7 -0.00141 0.00010 0.00248
Hf8 0.00369 0.00030 0.00214
Hf9 0.00113 -0.00009 -0.00039
Hf10 -0.00104 -0.00072 -0.00096
Hf11 -0.02149 -0.00010 -0.04355
Hf12 0.00091 0.00010 0.00142
Hf13 -0.00144 0.00019 0.16443
Hf14 0.00089 -0.00027 -0.00843
Hf15 -0.01019 -0.00053 0.00908
Hf16 -0.00137 0.00067 -0.00137

Hf13 moved by -0.00001 0.00000 0.01500
Ga1 -0.00224 -0.00022 0.00174
Ga2 0.00253 0.00021 -0.00192
Mo1 -0.00025 -0.00055 0.01798
Mo2 0.00199 -0.00023 -0.00317
Mo3 0.00653 0.00001 0.00709
Mo4 -0.01380 -0.00005 0.02132
Mo5 -0.02370 0.00052 0.01038
Mo6 0.00652 0.00003 -0.00696
Mo7 -0.00100 0.00016 0.00142
Mo8 0.00420 0.00004 0.02551
Hf1 0.00124 -0.00027 0.00295
Hf2 0.00255 -0.00011 -0.00033
Hf3 -0.00064 0.00079 0.00280
Hf4 -0.01553 -0.00057 0.04580
Hf5 -0.00122 0.00024 -0.00265
Hf6 -0.00199 0.00011 0.00161
Hf7 -0.00415 0.00007 0.00460
Hf8 0.00219 0.00025 0.00428
Hf9 0.00218 -0.00015 -0.00409
Hf10 0.00485 -0.00068 0.00070
Hf11 0.02578 -0.00007 0.03530
Hf12 -0.00431 0.00014 0.00288
Hf13 0.00037 0.00046 -0.16780
Hf14 -0.00673 -0.00027 0.00194
Hf15 0.01224 -0.00013 -0.00494
Hf16 0.00238 0.00027 0.00355
```

### The stretched cell

Its vectors, as rows in Å, are:

```
  0.0005   -3.3447   -0.0006
 -8.5763    1.6736    0.0001
  0.0159   -0.0029  -17.4656
```

It returned this stress in GPa, positive in tension:

```
 1.6497   0.0017  -0.0064
 0.0017   1.6376   0.0025
-0.0064   0.0025   1.6413
```

So its pressure is -1.6431 GPa from the relaxed cell's 0.0003, at a volume +1.20% from it. The largest force left on an atom is 6.7 meV/Å. Its displaced cells returned these forces in eV/Å, with the shifts in Å:

```
at rest
Ga1 -0.00230 -0.00003 0.00180
Ga2 0.00230 0.00003 -0.00180
Mo1 -0.00424 0.00065 0.00515
Mo2 0.00019 -0.00116 -0.00141
Mo3 0.00032 -0.00022 -0.00129
Mo4 0.00161 -0.00021 0.00031
Mo5 0.00424 -0.00065 -0.00515
Mo6 -0.00161 0.00021 -0.00031
Mo7 -0.00019 0.00116 0.00141
Mo8 -0.00032 0.00022 0.00129
Hf1 -0.00281 0.00013 -0.00071
Hf2 0.00271 -0.00061 0.00105
Hf3 0.00086 -0.00029 -0.00071
Hf4 0.00106 0.00016 -0.00157
Hf5 0.00281 -0.00013 0.00071
Hf6 -0.00271 0.00061 -0.00105
Hf7 -0.00103 -0.00051 0.00080
Hf8 0.00146 0.00030 0.00109
Hf9 -0.00098 0.00031 -0.00472
Hf10 -0.00086 0.00029 0.00071
Hf11 0.00103 0.00051 -0.00080
Hf12 0.00098 -0.00031 0.00472
Hf13 -0.00196 -0.00065 -0.00361
Hf14 -0.00146 -0.00030 -0.00109
Hf15 0.00196 0.00065 0.00361
Hf16 -0.00106 -0.00016 0.00157

Ga1 moved by 0.00000 -0.01500 0.00000
Ga1 -0.00220 0.07962 0.00190
Ga2 0.00230 -0.00124 -0.00180
Mo1 -0.00422 0.00051 0.00512
Mo2 0.00011 -0.00797 -0.00144
Mo3 0.00030 -0.00353 -0.00129
Mo4 0.00160 -0.00022 0.00037
Mo5 0.00426 -0.00068 -0.00514
Mo6 -0.00160 0.00027 -0.00033
Mo7 -0.00016 0.00027 0.00139
Mo8 -0.00031 -0.00021 0.00126
Hf1 -0.00281 0.00014 -0.00070
Hf2 0.00295 -0.01614 0.00145
Hf3 0.00088 0.00174 -0.00070
Hf4 0.00106 0.00047 -0.00157
Hf5 0.00284 -0.00259 0.00073
Hf6 -0.00313 -0.01565 -0.00076
Hf7 -0.00103 -0.00023 0.00078
Hf8 0.00119 -0.01815 0.00063
Hf9 -0.00063 -0.01800 -0.00506
Hf10 -0.00087 0.00074 0.00071
Hf11 0.00104 0.00066 -0.00082
Hf12 0.00097 0.00013 0.00474
Hf13 -0.00195 -0.00054 -0.00361
Hf14 -0.00146 0.00025 -0.00106
Hf15 0.00196 0.00065 0.00360
Hf16 -0.00108 -0.00030 0.00158

Ga1 moved by 0.00000 0.01500 0.00000
Ga1 -0.00232 -0.07968 0.00185
Ga2 0.00230 0.00129 -0.00179
Mo1 -0.00423 0.00079 0.00519
Mo2 0.00013 0.00565 -0.00146
Mo3 0.00037 0.00310 -0.00139
Mo4 0.00163 -0.00021 0.00029
Mo5 0.00423 -0.00062 -0.00516
Mo6 -0.00162 0.00015 -0.00029
Mo7 -0.00021 0.00206 0.00146
Mo8 -0.00032 0.00065 0.00130
Hf1 -0.00281 0.00011 -0.00070
Hf2 0.00296 0.01493 0.00148
Hf3 0.00089 -0.00231 -0.00067
Hf4 0.00102 -0.00015 -0.00162
Hf5 0.00282 0.00234 0.00070
Hf6 -0.00305 0.01686 -0.00076
Hf7 -0.00104 -0.00078 0.00080
Hf8 0.00122 0.01875 0.00073
Hf9 -0.00062 0.01862 -0.00507
Hf10 -0.00087 -0.00017 0.00069
Hf11 0.00103 0.00035 -0.00078
Hf12 0.00099 -0.00075 0.00472
Hf13 -0.00196 -0.00076 -0.00361
Hf14 -0.00145 -0.00085 -0.00109
Hf15 0.00195 0.00065 0.00362
Hf16 -0.00106 -0.00002 0.00156

Ga1 moved by -0.01472 0.00287 0.00000
Ga1 0.08260 -0.01523 -0.00248
Ga2 0.00063 0.00027 -0.00097
Mo1 -0.00408 0.00067 0.00486
Mo2 0.00571 0.00016 -0.00036
Mo3 -0.00291 0.00034 -0.00218
Mo4 0.00163 -0.00013 0.00136
Mo5 0.00469 -0.00060 -0.00511
Mo6 -0.00219 0.00016 -0.00085
Mo7 -0.00104 0.00131 -0.00083
Mo8 -0.00075 0.00031 0.00114
Hf1 -0.00603 0.00010 0.00019
Hf2 -0.00437 0.00228 -0.02085
Hf3 -0.00308 -0.00066 -0.00276
Hf4 0.00240 0.00010 -0.00311
Hf5 0.00547 0.00035 0.00389
Hf6 -0.03313 0.00384 0.02714
Hf7 -0.00023 -0.00058 0.00151
Hf8 -0.01254 0.00397 -0.02884
Hf9 -0.03214 0.00364 0.02337
Hf10 -0.00019 0.00022 0.00105
Hf11 0.00132 0.00046 -0.00091
Hf12 0.00125 -0.00039 0.00425
Hf13 -0.00215 -0.00070 -0.00350
Hf14 -0.00156 -0.00040 -0.00136
Hf15 0.00206 0.00068 0.00335
Hf16 -0.00138 -0.00016 0.00199

Ga1 moved by 0.01472 -0.00287 0.00000
Ga1 -0.08665 0.01514 0.00629
Ga2 0.00394 -0.00021 -0.00258
Mo1 -0.00441 0.00061 0.00542
Mo2 -0.00580 -0.00246 -0.00257
Mo3 0.00355 -0.00076 -0.00043
Mo4 0.00156 -0.00028 -0.00075
Mo5 0.00380 -0.00069 -0.00518
Mo6 -0.00102 0.00026 0.00024
Mo7 0.00064 0.00102 0.00356
Mo8 0.00011 0.00012 0.00143
Hf1 0.00045 0.00015 -0.00158
Hf2 0.00980 -0.00366 0.02327
Hf3 0.00480 0.00011 0.00124
Hf4 -0.00026 0.00021 0.00002
Hf5 0.00011 -0.00063 -0.00239
Hf6 0.02695 -0.00235 -0.02839
Hf7 -0.00184 -0.00043 0.00009
Hf8 0.01547 -0.00314 0.03057
Hf9 0.03088 -0.00333 -0.03368
Hf10 -0.00154 0.00035 0.00041
Hf11 0.00075 0.00055 -0.00069
Hf12 0.00071 -0.00023 0.00517
Hf13 -0.00176 -0.00059 -0.00372
Hf14 -0.00135 -0.00020 -0.00078
Hf15 0.00184 0.00062 0.00388
Hf16 -0.00074 -0.00016 0.00114

Ga1 moved by 0.00001 0.00000 -0.01500
Ga1 -0.00678 0.00000 0.09411
Ga2 0.00313 0.00002 -0.00892
Mo1 -0.00347 0.00065 0.00418
Mo2 0.00229 -0.00118 -0.00480
Mo3 0.00031 -0.00022 0.00579
Mo4 0.00270 -0.00022 0.00003
Mo5 0.00398 -0.00066 -0.00595
Mo6 -0.00161 0.00018 -0.00002
Mo7 -0.00182 0.00117 -0.00256
Mo8 -0.00031 0.00023 0.00089
Hf1 -0.00318 0.00013 -0.00234
Hf2 -0.01444 -0.00061 -0.02272
Hf3 0.00140 -0.00035 -0.00102
Hf4 -0.00148 0.00021 -0.00339
Hf5 0.00399 -0.00013 0.00015
Hf6 0.02024 0.00060 -0.01477
Hf7 -0.00209 -0.00050 0.00053
Hf8 -0.02770 0.00031 -0.03335
Hf9 0.02635 0.00039 -0.01623
Hf10 -0.00070 0.00032 0.00136
Hf11 0.00111 0.00050 -0.00087
Hf12 0.00042 -0.00033 0.00702
Hf13 -0.00205 -0.00070 -0.00377
Hf14 -0.00132 -0.00029 0.00181
Hf15 0.00208 0.00067 0.00392
Hf16 -0.00104 -0.00018 0.00088

Ga1 moved by -0.00001 0.00000 0.01500
Ga1 0.00228 -0.00005 -0.09041
Ga2 0.00149 0.00003 0.00532
Mo1 -0.00505 0.00065 0.00608
Mo2 -0.00182 -0.00115 0.00201
Mo3 0.00030 -0.00021 -0.00834
Mo4 0.00051 -0.00021 0.00057
Mo5 0.00449 -0.00063 -0.00434
Mo6 -0.00160 0.00024 -0.00058
Mo7 0.00147 0.00116 0.00539
Mo8 -0.00032 0.00020 0.00171
Hf1 -0.00245 0.00012 0.00094
Hf2 0.02069 -0.00060 0.02578
Hf3 0.00030 -0.00022 -0.00038
Hf4 0.00362 0.00011 0.00021
Hf5 0.00165 -0.00012 0.00121
Hf6 -0.02633 0.00061 0.01272
Hf7 0.00004 -0.00051 0.00105
Hf8 0.02967 0.00029 0.03453
Hf9 -0.02771 0.00023 0.00670
Hf10 -0.00103 0.00025 0.00006
Hf11 0.00097 0.00051 -0.00073
Hf12 0.00157 -0.00029 0.00239
Hf13 -0.00186 -0.00060 -0.00343
Hf14 -0.00163 -0.00032 -0.00401
Hf15 0.00182 0.00063 0.00329
Hf16 -0.00107 -0.00014 0.00226

Mo1 moved by 0.00000 -0.01500 0.00000
Ga1 -0.00228 -0.00017 0.00174
Ga2 0.00235 -0.00001 -0.00181
Mo1 -0.00429 0.10435 0.00485
Mo2 0.00026 0.00113 -0.00133
Mo3 0.00108 -0.01899 -0.00033
Mo4 0.00124 -0.00030 0.00045
Mo5 0.00429 -0.00975 -0.00526
Mo6 -0.00165 0.00421 -0.00053
Mo7 -0.00012 0.00159 0.00137
Mo8 -0.00031 0.00205 0.00141
Hf1 -0.00286 0.00004 -0.00063
Hf2 0.00272 -0.00114 0.00105
Hf3 0.00074 0.00294 -0.00077
Hf4 0.00067 -0.02309 -0.00148
Hf5 0.00276 -0.00056 0.00080
Hf6 -0.00276 -0.00084 -0.00117
Hf7 -0.00125 -0.01281 0.00087
Hf8 0.00165 -0.00938 0.00094
Hf9 -0.00100 0.00494 -0.00473
Hf10 -0.00091 0.00041 0.00080
Hf11 0.00110 0.00364 -0.00068
Hf12 0.00091 0.00001 0.00474
Hf13 -0.00223 -0.02125 -0.00411
Hf14 -0.00140 -0.00102 -0.00109
Hf15 0.00227 -0.02570 0.00330
Hf16 -0.00097 -0.00029 0.00158

Mo1 moved by 0.00000 0.01500 0.00000
Ga1 -0.00228 0.00011 0.00174
Ga2 0.00227 0.00006 -0.00179
Mo1 -0.00448 -0.10304 0.00500
Mo2 0.00015 -0.00346 -0.00139
Mo3 0.00080 0.01857 -0.00063
Mo4 0.00161 -0.00010 0.00018
Mo5 0.00424 0.00846 -0.00526
Mo6 -0.00141 -0.00382 -0.00024
Mo7 -0.00028 0.00075 0.00150
Mo8 -0.00027 -0.00162 0.00118
Hf1 -0.00271 0.00021 -0.00078
Hf2 0.00272 -0.00007 0.00110
Hf3 0.00063 -0.00350 -0.00050
Hf4 0.00066 0.02338 -0.00146
Hf5 0.00280 0.00032 0.00056
Hf6 -0.00274 0.00205 -0.00092
Hf7 -0.00114 0.01179 0.00091
Hf8 0.00163 0.00998 0.00106
Hf9 -0.00089 -0.00433 -0.00465
Hf10 -0.00082 0.00016 0.00070
Hf11 0.00098 -0.00262 -0.00092
Hf12 0.00107 -0.00063 0.00472
Hf13 -0.00208 0.01993 -0.00395
Hf14 -0.00154 0.00041 -0.00106
Hf15 0.00218 0.02702 0.00319
Hf16 -0.00110 -0.00001 0.00171

Mo1 moved by -0.01472 0.00287 0.00000
Ga1 -0.00214 0.00000 0.00257
Ga2 0.00276 0.00005 -0.00205
Mo1 0.13980 -0.01905 -0.01242
Mo2 -0.00266 -0.00157 -0.00299
Mo3 -0.04654 0.00320 -0.00867
Mo4 -0.00497 -0.00003 -0.01064
Mo5 0.00754 0.00110 -0.01280
Mo6 -0.00782 -0.00057 0.00838
Mo7 0.00013 0.00110 0.00153
Mo8 0.00058 -0.00016 0.00540
Hf1 -0.00263 0.00014 -0.00149
Hf2 0.00344 -0.00051 0.00122
Hf3 -0.00561 -0.00088 0.00514
Hf4 -0.02429 0.00470 0.01418
Hf5 0.00382 -0.00004 0.00253
Hf6 -0.00217 0.00086 -0.00127
Hf7 -0.02078 0.00183 -0.00407
Hf8 0.01863 0.00211 0.00273
Hf9 -0.00368 -0.00068 -0.01187
Hf10 0.00118 0.00021 0.00076
Hf11 0.00034 0.00002 -0.00601
Hf12 -0.00102 -0.00035 0.00393
Hf13 -0.01604 0.00331 -0.00240
Hf14 -0.00134 -0.00021 -0.00119
Hf15 -0.03320 0.00557 0.02530
Hf16 -0.00335 -0.00015 0.00420

Mo1 moved by 0.01472 -0.00287 0.00000
Ga1 -0.00247 -0.00006 0.00103
Ga2 0.00188 0.00000 -0.00155
Mo1 -0.14921 0.02045 0.02139
Mo2 0.00321 -0.00076 0.00023
Mo3 0.04846 -0.00410 0.00818
Mo4 0.00768 -0.00028 0.01129
Mo5 0.00104 -0.00244 0.00278
Mo6 0.00456 0.00096 -0.00912
Mo7 -0.00049 0.00122 0.00135
Mo8 -0.00116 0.00065 -0.00284
Hf1 -0.00292 0.00012 0.00005
Hf2 0.00201 -0.00072 0.00087
Hf3 0.00730 0.00029 -0.00676
Hf4 0.02463 -0.00401 -0.01680
Hf5 0.00168 -0.00022 -0.00108
Hf6 -0.00330 0.00037 -0.00079
Hf7 0.01986 -0.00283 0.00612
Hf8 -0.01549 -0.00153 -0.00036
Hf9 0.00164 0.00133 0.00213
Hf10 -0.00284 0.00034 0.00073
Hf11 0.00169 0.00098 0.00441
Hf12 0.00287 -0.00027 0.00547
Hf13 0.01178 -0.00441 -0.00523
Hf14 -0.00160 -0.00040 -0.00105
Hf15 0.03787 -0.00457 -0.01934
Hf16 0.00134 -0.00014 -0.00112

Mo1 moved by 0.00001 0.00000 -0.01500
Ga1 -0.00257 -0.00006 0.00085
Ga2 0.00236 0.00003 -0.00262
Mo1 -0.02241 0.00057 0.13905
Mo2 0.00075 -0.00129 0.00076
Mo3 -0.00802 -0.00011 -0.05252
Mo4 -0.00550 -0.00046 -0.00652
Mo5 -0.00359 -0.00065 -0.02087
Mo6 0.01168 0.00047 0.00476
Mo7 -0.00020 0.00121 0.00133
Mo8 0.00425 0.00015 0.00305
Hf1 -0.00340 0.00011 -0.00099
Hf2 0.00354 -0.00059 0.00226
Hf3 0.00577 -0.00036 -0.00036
Hf4 0.02826 0.00029 -0.02434
Hf5 0.00475 -0.00013 0.00354
Hf6 -0.00338 0.00056 -0.00146
Hf7 -0.01668 -0.00025 0.01154
Hf8 0.00918 0.00048 -0.01796
Hf9 -0.00841 0.00031 -0.01649
Hf10 0.00032 0.00025 0.00158
Hf11 -0.00322 0.00047 -0.00486
Hf12 0.00031 -0.00022 0.00398
Hf13 -0.00046 -0.00062 -0.01724
Hf14 -0.00124 -0.00042 0.00012
Hf15 0.00959 0.00061 -0.00793
Hf16 -0.00168 -0.00035 0.00133

Mo1 moved by -0.00001 0.00000 0.01500
Ga1 -0.00198 0.00001 0.00275
Ga2 0.00228 0.00002 -0.00101
Mo1 0.01230 0.00073 -0.13183
Mo2 -0.00037 -0.00105 -0.00373
Mo3 0.01123 -0.00031 0.05393
Mo4 0.00836 0.00004 0.00740
Mo5 0.01229 -0.00064 0.01030
Mo6 -0.01478 -0.00005 -0.00549
Mo7 -0.00015 0.00111 0.00148
Mo8 -0.00471 0.00027 -0.00046
Hf1 -0.00219 0.00015 -0.00036
Hf2 0.00187 -0.00062 -0.00015
Hf3 -0.00408 -0.00020 -0.00108
Hf4 -0.02721 0.00000 0.02067
Hf5 0.00074 -0.00011 -0.00223
Hf6 -0.00203 0.00065 -0.00057
Hf7 0.01498 -0.00075 -0.00966
Hf8 -0.00645 0.00013 0.02138
Hf9 0.00640 0.00030 0.00701
Hf10 -0.00191 0.00031 -0.00008
Hf11 0.00511 0.00055 0.00315
Hf12 0.00151 -0.00040 0.00540
Hf13 -0.00363 -0.00068 0.00960
Hf14 -0.00168 -0.00018 -0.00229
Hf15 -0.00526 0.00069 0.01397
Hf16 -0.00064 0.00003 0.00190

Mo2 moved by 0.00000 -0.01500 0.00000
Ga1 -0.00215 -0.00683 0.00179
Ga2 0.00226 -0.00087 -0.00176
Mo1 -0.00427 0.00294 0.00504
Mo2 0.00044 0.17728 -0.00154
Mo3 0.00034 0.00161 -0.00107
Mo4 0.00161 0.00183 0.00036
Mo5 0.00427 -0.00023 -0.00509
Mo6 -0.00159 0.00070 -0.00031
Mo7 -0.00008 0.00239 0.00148
Mo8 -0.00045 -0.00096 0.00120
Hf1 -0.00271 -0.00220 -0.00060
Hf2 0.00269 0.00035 0.00094
Hf3 0.00038 -0.04852 -0.00142
Hf4 0.00112 -0.00484 -0.00163
Hf5 0.00170 -0.04294 0.00116
Hf6 -0.00213 -0.03998 -0.00020
Hf7 -0.00100 0.00103 0.00075
Hf8 0.00205 -0.03237 0.00061
Hf9 -0.00115 -0.00432 -0.00481
Hf10 -0.00091 -0.00159 0.00062
Hf11 0.00110 0.00033 -0.00082
Hf12 0.00105 0.00016 0.00478
Hf13 -0.00201 -0.00214 -0.00360
Hf14 -0.00150 0.00068 -0.00113
Hf15 0.00195 -0.00113 0.00362
Hf16 -0.00101 -0.00038 0.00161

Mo2 moved by 0.00000 0.01500 0.00000
Ga1 -0.00217 0.00678 0.00183
Ga2 0.00231 0.00092 -0.00176
Mo1 -0.00435 -0.00165 0.00528
Mo2 0.00029 -0.17960 -0.00151
Mo3 0.00022 -0.00204 -0.00139
Mo4 0.00171 -0.00225 0.00029
Mo5 0.00422 -0.00107 -0.00519
Mo6 -0.00168 -0.00029 -0.00036
Mo7 -0.00002 -0.00007 0.00123
Mo8 -0.00026 0.00139 0.00133
Hf1 -0.00285 0.00245 -0.00056
Hf2 0.00267 -0.00156 0.00093
Hf3 0.00024 0.04794 -0.00163
Hf4 0.00104 0.00516 -0.00157
Hf5 0.00186 0.04268 0.00128
Hf6 -0.00204 0.04120 -0.00022
Hf7 -0.00093 -0.00204 0.00084
Hf8 0.00223 0.03298 0.00079
Hf9 -0.00101 0.00494 -0.00471
Hf10 -0.00087 0.00216 0.00087
Hf11 0.00099 0.00068 -0.00081
Hf12 0.00089 -0.00078 0.00464
Hf13 -0.00188 0.00084 -0.00365
Hf14 -0.00151 -0.00128 -0.00106
Hf15 0.00201 0.00243 0.00358
Hf16 -0.00111 0.00006 0.00155

Mo2 moved by -0.01472 0.00287 0.00000
Ga1 0.00356 0.00124 0.00388
Ga2 0.00148 0.00022 -0.00346
Mo1 -0.00722 0.00028 0.00562
Mo2 0.12836 -0.03534 0.00198
Mo3 -0.00772 -0.00059 0.01029
Mo4 0.00059 -0.00071 -0.00079
Mo5 0.00458 -0.00064 -0.00516
Mo6 -0.00260 0.00014 0.00032
Mo7 -0.00237 0.00089 0.00204
Mo8 -0.00039 0.00034 0.00148
Hf1 0.00264 0.00053 0.00261
Hf2 -0.00563 -0.00082 0.00343
Hf3 -0.02412 0.00913 -0.01496
Hf4 0.00879 0.00123 -0.00129
Hf5 -0.03683 0.00837 0.01285
Hf6 -0.02856 0.00825 -0.01269
Hf7 -0.00323 -0.00088 -0.00335
Hf8 -0.02820 0.00637 -0.00093
Hf9 -0.00166 0.00114 -0.00258
Hf10 -0.00026 0.00072 0.00122
Hf11 0.00102 0.00059 -0.00074
Hf12 -0.00030 -0.00041 0.00322
Hf13 -0.00139 -0.00039 -0.00399
Hf14 -0.00212 -0.00050 -0.00364
Hf15 0.00263 0.00103 0.00329
Hf16 -0.00105 -0.00019 0.00134

Mo2 moved by 0.01472 -0.00287 0.00000
Ga1 -0.00795 -0.00135 -0.00016
Ga2 0.00314 -0.00017 -0.00023
Mo1 -0.00135 0.00105 0.00448
Mo2 -0.12837 0.03287 -0.00550
Mo3 0.00816 0.00021 -0.01266
Mo4 0.00261 0.00030 0.00137
Mo5 0.00394 -0.00064 -0.00510
Mo6 -0.00058 0.00027 -0.00090
Mo7 0.00204 0.00142 0.00089
Mo8 -0.00031 0.00009 0.00102
Hf1 -0.00797 -0.00029 -0.00409
Hf2 0.01139 -0.00042 -0.00151
Hf3 0.02570 -0.00932 0.01258
Hf4 -0.00649 -0.00096 -0.00178
Hf5 0.04036 -0.00797 -0.00994
Hf6 0.02355 -0.00738 0.01157
Hf7 0.00124 -0.00015 0.00502
Hf8 0.03237 -0.00618 0.00213
Hf9 -0.00011 -0.00056 -0.00685
Hf10 -0.00148 -0.00015 0.00031
Hf11 0.00107 0.00042 -0.00086
Hf12 0.00211 -0.00021 0.00622
Hf13 -0.00252 -0.00090 -0.00327
Hf14 -0.00075 -0.00011 0.00146
Hf15 0.00126 0.00026 0.00402
Hf16 -0.00105 -0.00013 0.00179

Mo2 moved by 0.00001 0.00000 -0.01500
Ga1 -0.00108 -0.00002 -0.00158
Ga2 0.00004 -0.00001 -0.00577
Mo1 -0.00591 0.00068 0.00734
Mo2 0.00350 -0.00117 0.12760
Mo3 0.00967 -0.00009 -0.01063
Mo4 0.00374 -0.00028 0.00332
Mo5 0.00431 -0.00071 -0.00516
Mo6 -0.00204 0.00033 -0.00174
Mo7 0.00034 0.00129 0.00100
Mo8 -0.00079 0.00030 0.00064
Hf1 -0.00348 0.00018 -0.00153
Hf2 0.00380 -0.00068 -0.00634
Hf3 -0.01009 -0.00025 -0.03331
Hf4 -0.00185 0.00012 -0.00589
Hf5 0.01482 -0.00016 -0.01714
Hf6 -0.02136 0.00059 -0.03739
Hf7 -0.00995 -0.00062 -0.00843
Hf8 0.02006 0.00023 -0.01198
Hf9 -0.00307 0.00037 0.00056
Hf10 -0.00117 0.00022 -0.00009
Hf11 0.00094 0.00059 -0.00059
Hf12 0.00055 -0.00035 0.00503
Hf13 -0.00148 -0.00070 -0.00355
Hf14 -0.00201 -0.00032 -0.00298
Hf15 0.00325 0.00064 0.00513
Hf16 -0.00075 -0.00015 0.00347

Mo2 moved by -0.00001 0.00000 0.01500
Ga1 -0.00333 -0.00004 0.00523
Ga2 0.00452 0.00006 0.00218
Mo1 -0.00265 0.00061 0.00284
Mo2 -0.00396 -0.00115 -0.13189
Mo3 -0.00902 -0.00033 0.00818
Mo4 -0.00050 -0.00014 -0.00274
Mo5 0.00415 -0.00059 -0.00501
Mo6 -0.00119 0.00009 0.00112
Mo7 -0.00087 0.00104 0.00176
Mo8 0.00020 0.00014 0.00182
Hf1 -0.00166 0.00006 0.00010
Hf2 0.00168 -0.00053 0.00819
Hf3 0.01031 -0.00032 0.03084
Hf4 0.00399 0.00019 0.00300
Hf5 -0.01044 -0.00008 0.01839
Hf6 0.01791 0.00063 0.03787
Hf7 0.00789 -0.00038 0.00996
Hf8 -0.01596 0.00038 0.01377
Hf9 0.00110 0.00025 -0.00963
Hf10 -0.00052 0.00035 0.00155
Hf11 0.00112 0.00041 -0.00108
Hf12 0.00128 -0.00026 0.00453
Hf13 -0.00241 -0.00059 -0.00368
Hf14 -0.00091 -0.00029 0.00088
Hf15 0.00069 0.00066 0.00216
Hf16 -0.00141 -0.00016 -0.00033

Mo3 moved by 0.00000 -0.01500 0.00000
Ga1 -0.00238 -0.00334 0.00179
Ga2 0.00231 -0.00040 -0.00179
Mo1 -0.00493 -0.01813 0.00429
Mo2 0.00011 0.00067 -0.00126
Mo3 0.00039 0.11373 -0.00125
Mo4 0.00172 0.00399 0.00045
Mo5 0.00424 0.00118 -0.00522
Mo6 -0.00145 0.00277 -0.00030
Mo7 -0.00029 -0.00001 0.00151
Mo8 -0.00031 -0.00083 0.00118
Hf1 -0.00280 -0.00024 -0.00078
Hf2 0.00276 0.00120 0.00112
Hf3 0.00091 -0.00432 -0.00065
Hf4 0.00100 -0.01229 -0.00175
Hf5 0.00282 -0.00069 0.00044
Hf6 -0.00274 0.00103 -0.00108
Hf7 -0.00066 -0.02419 0.00061
Hf8 0.00155 -0.01980 0.00134
Hf9 -0.00074 -0.02807 -0.00386
Hf10 -0.00082 0.00102 0.00068
Hf11 0.00084 -0.00172 -0.00085
Hf12 0.00111 -0.00084 0.00468
Hf13 -0.00185 -0.00083 -0.00352
Hf14 -0.00153 0.00074 -0.00111
Hf15 0.00187 -0.00964 0.00372
Hf16 -0.00114 -0.00098 0.00160

Mo3 moved by 0.00000 0.01500 0.00000
Ga1 -0.00221 0.00329 0.00180
Ga2 0.00228 0.00046 -0.00181
Mo1 -0.00504 0.01942 0.00410
Mo2 0.00020 -0.00299 -0.00150
Mo3 0.00069 -0.11416 -0.00134
Mo4 0.00150 -0.00441 0.00022
Mo5 0.00435 -0.00248 -0.00510
Mo6 -0.00170 -0.00237 -0.00027
Mo7 -0.00008 0.00234 0.00135
Mo8 -0.00027 0.00127 0.00137
Hf1 -0.00277 0.00050 -0.00055
Hf2 0.00267 -0.00241 0.00108
Hf3 0.00093 0.00375 -0.00063
Hf4 0.00122 0.01260 -0.00169
Hf5 0.00264 0.00044 0.00057
Hf6 -0.00274 0.00018 -0.00094
Hf7 -0.00086 0.02320 0.00072
Hf8 0.00133 0.02040 0.00132
Hf9 -0.00082 0.02868 -0.00395
Hf10 -0.00090 -0.00045 0.00077
Hf11 0.00126 0.00274 -0.00082
Hf12 0.00083 0.00022 0.00467
Hf13 -0.00196 -0.00049 -0.00358
Hf14 -0.00138 -0.00136 -0.00108
Hf15 0.00184 0.01096 0.00381
Hf16 -0.00101 0.00067 0.00148

Mo3 moved by -0.01472 0.00287 0.00000
Ga1 -0.00550 0.00058 0.00187
Ga2 0.00188 0.00011 -0.00181
Mo1 -0.05241 0.00455 -0.00521
Mo2 -0.00757 -0.00148 0.00767
Mo3 0.14974 -0.02225 -0.01642
Mo4 -0.00638 -0.00118 0.01283
Mo5 0.00519 -0.00104 -0.00076
Mo6 -0.00358 -0.00002 -0.00306
Mo7 -0.00020 0.00130 0.00085
Mo8 -0.00198 0.00040 0.00234
Hf1 -0.00102 0.00015 0.00215
Hf2 0.00125 -0.00093 -0.00193
Hf3 -0.00300 0.00054 0.00044
Hf4 -0.01532 0.00249 -0.00055
Hf5 -0.00026 0.00002 -0.00679
Hf6 -0.00258 0.00056 -0.00102
Hf7 -0.02691 0.00384 0.01008
Hf8 -0.03512 0.00430 0.01736
Hf9 -0.00819 0.00573 -0.01064
Hf10 -0.00112 0.00021 0.00103
Hf11 0.00254 0.00081 -0.00063
Hf12 0.00114 -0.00026 0.00446
Hf13 -0.00353 -0.00053 -0.01302
Hf14 -0.00139 -0.00041 -0.00248
Hf15 0.01325 0.00255 0.00227
Hf16 0.00107 -0.00003 0.00098

Mo3 moved by 0.01472 -0.00287 0.00000
Ga1 0.00093 -0.00062 0.00186
Ga2 0.00275 -0.00006 -0.00181
Mo1 0.04255 -0.00291 0.01378
Mo2 0.00827 -0.00089 -0.01062
Mo3 -0.14848 0.02167 0.01448
Mo4 0.00958 0.00081 -0.01192
Mo5 0.00344 -0.00030 -0.00957
Mo6 0.00031 0.00048 0.00233
Mo7 -0.00013 0.00103 0.00186
Mo8 0.00158 0.00005 0.00031
Hf1 -0.00454 0.00009 -0.00345
Hf2 0.00414 -0.00030 0.00415
Hf3 0.00472 -0.00113 -0.00188
Hf4 0.01650 -0.00216 -0.00311
Hf5 0.00563 -0.00024 0.00804
Hf6 -0.00291 0.00065 -0.00096
Hf7 0.02655 -0.00517 -0.00929
Hf8 0.03745 -0.00339 -0.01415
Hf9 0.00647 -0.00531 0.00212
Hf10 -0.00055 0.00034 0.00040
Hf11 -0.00056 0.00020 -0.00095
Hf12 0.00072 -0.00036 0.00493
Hf13 -0.00025 -0.00073 0.00607
Hf14 -0.00156 -0.00020 0.00038
Hf15 -0.00935 -0.00126 0.00491
Hf16 -0.00327 -0.00028 0.00210

Mo3 moved by 0.00001 0.00000 -0.01500
Ga1 -0.00311 0.00002 0.00883
Ga2 0.00215 0.00001 -0.00217
Mo1 -0.01407 0.00081 -0.05013
Mo2 0.01205 -0.00100 -0.01078
Mo3 -0.01490 -0.00018 0.12459
Mo4 0.00738 -0.00028 0.00258
Mo5 0.00847 -0.00052 -0.00328
Mo6 -0.00458 0.00012 -0.00301
Mo7 0.00005 0.00109 0.00079
Mo8 0.00074 0.00012 0.00308
Hf1 -0.00153 0.00020 0.00334
Hf2 0.00275 -0.00059 0.00040
Hf3 -0.00365 -0.00035 -0.00128
Hf4 -0.01350 0.00018 0.01167
Hf5 -0.00579 -0.00017 -0.00710
Hf6 -0.00365 0.00057 0.00205
Hf7 0.02493 -0.00081 -0.02089
Hf8 0.01125 0.00029 -0.00725
Hf9 -0.00570 0.00040 -0.02448
Hf10 -0.00141 0.00027 -0.00003
Hf11 0.00222 0.00048 0.00226
Hf12 0.00099 -0.00031 0.00408
Hf13 -0.01092 -0.00071 -0.01374
Hf14 -0.00316 -0.00028 -0.00268
Hf15 0.01326 0.00067 -0.01830
Hf16 -0.00030 -0.00004 0.00147

Mo3 moved by -0.00001 0.00000 0.01500
Ga1 -0.00136 -0.00007 -0.00529
Ga2 0.00245 0.00004 -0.00136
Mo1 0.00301 0.00050 0.05635
Mo2 -0.01139 -0.00133 0.00802
Mo3 0.01679 -0.00026 -0.12472
Mo4 -0.00435 -0.00014 -0.00157
Mo5 0.00002 -0.00076 -0.00679
Mo6 0.00120 0.00030 0.00219
Mo7 -0.00039 0.00123 0.00197
Mo8 -0.00129 0.00031 -0.00074
Hf1 -0.00405 0.00005 -0.00480
Hf2 0.00270 -0.00063 0.00192
Hf3 0.00573 -0.00021 -0.00033
Hf4 0.01528 0.00011 -0.01499
Hf5 0.01113 -0.00007 0.00833
Hf6 -0.00185 0.00064 -0.00412
Hf7 -0.02613 -0.00020 0.02272
Hf8 -0.00867 0.00032 0.01033
Hf9 0.00415 0.00022 0.01642
Hf10 -0.00031 0.00031 0.00141
Hf11 -0.00020 0.00053 -0.00385
Hf12 0.00089 -0.00030 0.00544
Hf13 0.00733 -0.00057 0.00704
Hf14 0.00024 -0.00033 0.00052
Hf15 -0.00915 0.00060 0.02422
Hf16 -0.00178 -0.00028 0.00168

Mo4 moved by 0.00000 -0.01500 0.00000
Ga1 -0.00222 -0.00003 0.00180
Ga2 0.00226 0.00008 -0.00183
Mo1 -0.00401 0.00054 0.00487
Mo2 0.00002 0.00087 -0.00149
Mo3 0.00009 0.00399 -0.00134
Mo4 0.00180 0.12429 0.00041
Mo5 0.00426 0.00337 -0.00486
Mo6 -0.00233 -0.03350 -0.00129
Mo7 -0.00018 0.00166 0.00150
Mo8 -0.00007 0.00279 0.00122
Hf1 -0.00274 0.00011 -0.00074
Hf2 0.00273 -0.00011 0.00098
Hf3 0.00095 -0.00488 -0.00050
Hf4 0.00159 -0.02893 -0.00070
Hf5 0.00274 -0.00173 0.00071
Hf6 -0.00270 0.00008 -0.00102
Hf7 -0.00128 -0.02467 0.00095
Hf8 0.00135 0.00218 0.00113
Hf9 -0.00097 -0.00083 -0.00465
Hf10 -0.00088 0.00213 0.00064
Hf11 0.00082 -0.00897 -0.00071
Hf12 0.00088 0.00017 0.00472
Hf13 -0.00135 -0.02357 -0.00367
Hf14 -0.00149 -0.00305 -0.00114
Hf15 0.00175 -0.01244 0.00351
Hf16 -0.00102 0.00046 0.00150

Mo4 moved by 0.00000 0.01500 0.00000
Ga1 -0.00237 -0.00002 0.00181
Ga2 0.00234 -0.00003 -0.00177
Mo1 -0.00423 0.00074 0.00537
Mo2 0.00025 -0.00320 -0.00135
Mo3 0.00047 -0.00442 -0.00120
Mo4 0.00182 -0.12471 0.00099
Mo5 0.00425 -0.00466 -0.00538
Mo6 -0.00245 0.03392 -0.00160
Mo7 -0.00024 0.00067 0.00127
Mo8 -0.00057 -0.00235 0.00140
Hf1 -0.00284 0.00014 -0.00061
Hf2 0.00269 -0.00109 0.00111
Hf3 0.00076 0.00432 -0.00071
Hf4 0.00154 0.02926 -0.00128
Hf5 0.00281 0.00148 0.00066
Hf6 -0.00268 0.00114 -0.00110
Hf7 -0.00130 0.02366 0.00112
Hf8 0.00139 -0.00157 0.00096
Hf9 -0.00103 0.00144 -0.00482
Hf10 -0.00071 -0.00156 0.00070
Hf11 0.00111 0.00999 -0.00067
Hf12 0.00105 -0.00078 0.00471
Hf13 -0.00180 0.02226 -0.00367
Hf14 -0.00136 0.00244 -0.00107
Hf15 0.00228 0.01375 0.00349
Hf16 -0.00118 -0.00077 0.00165

Mo4 moved by -0.01472 0.00287 0.00000
Ga1 -0.00229 -0.00004 0.00287
Ga2 0.00173 0.00003 -0.00179
Mo1 -0.01041 0.00045 -0.00164
Mo2 -0.00084 -0.00160 0.00071
Mo3 -0.00758 -0.00092 0.00446
Mo4 0.15300 -0.02412 0.00068
Mo5 -0.00196 -0.00152 0.00792
Mo6 -0.06150 0.00693 -0.01921
Mo7 -0.00114 0.00112 0.00099
Mo8 -0.00231 -0.00013 -0.00154
Hf1 -0.00184 0.00011 0.00065
Hf2 0.00290 -0.00070 0.00131
Hf3 0.00168 0.00061 -0.00577
Hf4 -0.01422 0.00576 -0.00304
Hf5 0.00310 0.00021 -0.00064
Hf6 -0.00303 0.00069 -0.00299
Hf7 -0.03032 0.00417 0.02233
Hf8 0.00184 -0.00014 -0.00433
Hf9 -0.00020 0.00055 -0.00287
Hf10 0.00120 -0.00013 0.00505
Hf11 0.01354 0.00246 -0.00426
Hf12 0.00265 -0.00045 0.00331
Hf13 -0.02202 0.00362 0.00552
Hf14 -0.00157 0.00020 -0.00030
Hf15 -0.01873 0.00304 -0.00083
Hf16 -0.00168 -0.00019 -0.00658

Mo4 moved by 0.01472 -0.00287 0.00000
Ga1 -0.00232 -0.00001 0.00072
Ga2 0.00288 0.00003 -0.00179
Mo1 0.00236 0.00077 0.01190
Mo2 0.00114 -0.00072 -0.00348
Mo3 0.00826 0.00048 -0.00706
Mo4 -0.14950 0.02356 0.00101
Mo5 0.01045 0.00026 -0.01796
Mo6 0.05707 -0.00610 0.01688
Mo7 0.00087 0.00121 0.00187
Mo8 0.00163 0.00061 0.00411
Hf1 -0.00375 0.00014 -0.00206
Hf2 0.00254 -0.00052 0.00075
Hf3 -0.00006 -0.00113 0.00432
Hf4 0.01681 -0.00572 0.00060
Hf5 0.00251 -0.00046 0.00205
Hf6 -0.00239 0.00052 0.00091
Hf7 0.02739 -0.00486 -0.01996
Hf8 0.00107 0.00074 0.00653
Hf9 -0.00170 0.00005 -0.00654
Hf10 -0.00282 0.00066 -0.00356
Hf11 -0.01152 -0.00146 0.00238
Hf12 -0.00070 -0.00017 0.00607
Hf13 0.01993 -0.00526 -0.01346
Hf14 -0.00143 -0.00081 -0.00187
Hf15 0.02157 -0.00173 0.00782
Hf16 -0.00028 -0.00008 0.00982

Mo4 moved by 0.00001 0.00000 -0.01500
Ga1 -0.00123 0.00001 0.00153
Ga2 0.00175 0.00000 -0.00152
Mo1 -0.01522 0.00079 -0.00210
Mo2 -0.00092 -0.00113 0.00165
Mo3 0.01291 -0.00009 0.00084
Mo4 0.00201 -0.00050 0.14106
Mo5 0.01310 -0.00078 0.00028
Mo6 -0.02123 0.00037 -0.06572
Mo7 0.00046 0.00119 0.00000
Mo8 -0.00308 0.00020 -0.00139
Hf1 -0.00304 0.00005 -0.00084
Hf2 0.00259 -0.00064 0.00157
Hf3 0.00016 -0.00035 -0.00214
Hf4 0.00096 0.00007 -0.01409
Hf5 0.00318 -0.00011 -0.00063
Hf6 -0.00267 0.00067 -0.00163
Hf7 0.00559 -0.00066 -0.00930
Hf8 -0.00518 0.00021 -0.00667
Hf9 -0.00114 0.00041 -0.00571
Hf10 -0.00027 0.00024 0.00164
Hf11 0.00942 0.00076 -0.01896
Hf12 0.00233 -0.00038 0.00407
Hf13 0.02213 -0.00081 -0.02674
Hf14 -0.00047 -0.00026 0.00289
Hf15 -0.01277 0.00078 0.01278
Hf16 -0.00936 -0.00004 -0.01089

Mo4 moved by -0.00001 0.00000 0.01500
Ga1 -0.00340 -0.00007 0.00207
Ga2 0.00287 0.00005 -0.00208
Mo1 0.00704 0.00052 0.01185
Mo2 0.00127 -0.00120 -0.00441
Mo3 -0.01235 -0.00033 -0.00334
Mo4 0.00275 0.00009 -0.13740
Mo5 -0.00468 -0.00049 -0.00997
Mo6 0.01535 0.00005 0.06149
Mo7 -0.00079 0.00114 0.00286
Mo8 0.00240 0.00022 0.00381
Hf1 -0.00258 0.00020 -0.00055
Hf2 0.00285 -0.00057 0.00050
Hf3 0.00124 -0.00020 0.00056
Hf4 0.00170 0.00022 0.01160
Hf5 0.00237 -0.00013 0.00205
Hf6 -0.00270 0.00054 -0.00051
Hf7 -0.00814 -0.00036 0.01192
Hf8 0.00816 0.00039 0.00892
Hf9 -0.00074 0.00020 -0.00370
Hf10 -0.00144 0.00032 -0.00008
Hf11 -0.00707 0.00024 0.01616
Hf12 -0.00037 -0.00023 0.00539
Hf13 -0.02509 -0.00048 0.01975
Hf14 -0.00243 -0.00035 -0.00516
Hf15 0.01614 0.00049 -0.00591
Hf16 0.00763 -0.00026 0.01418

Hf1 moved by 0.00000 -0.01500 0.00000
Ga1 -0.00234 -0.00001 0.00180
Ga2 0.00235 -0.00244 -0.00185
Mo1 -0.00426 0.00056 0.00513
Mo2 0.00021 -0.00348 -0.00141
Mo3 0.00025 -0.00059 -0.00123
Mo4 0.00159 -0.00023 0.00022
Mo5 0.00427 -0.00109 -0.00515
Mo6 -0.00156 -0.00140 -0.00031
Mo7 -0.00118 -0.04165 0.00203
Mo8 -0.00025 -0.00035 0.00117
Hf1 -0.00218 0.10367 -0.00084
Hf2 0.00287 -0.00483 0.00109
Hf3 0.00088 -0.00120 -0.00063
Hf4 0.00105 0.00084 -0.00158
Hf5 0.00246 -0.02381 0.00035
Hf6 -0.00238 -0.01909 -0.00127
Hf7 -0.00107 -0.00016 0.00079
Hf8 0.00145 0.00204 0.00110
Hf9 -0.00090 0.00158 -0.00470
Hf10 -0.00078 0.00237 0.00056
Hf11 0.00101 0.00065 -0.00084
Hf12 0.00110 -0.01884 0.00491
Hf13 -0.00193 -0.00025 -0.00352
Hf14 -0.00151 0.00666 -0.00101
Hf15 0.00198 0.00171 0.00356
Hf16 -0.00115 -0.00068 0.00162

Hf1 moved by 0.00000 0.01500 0.00000
Ga1 -0.00230 -0.00004 0.00179
Ga2 0.00231 0.00249 -0.00183
Mo1 -0.00425 0.00073 0.00517
Mo2 0.00028 0.00116 -0.00153
Mo3 0.00034 0.00016 -0.00138
Mo4 0.00162 -0.00020 0.00037
Mo5 0.00427 -0.00021 -0.00513
Mo6 -0.00162 0.00182 -0.00032
Mo7 -0.00113 0.04397 0.00211
Mo8 -0.00029 0.00078 0.00127
Hf1 -0.00225 -0.10341 -0.00107
Hf2 0.00292 0.00362 0.00108
Hf3 0.00095 0.00063 -0.00079
Hf4 0.00107 -0.00053 -0.00159
Hf5 0.00237 0.02355 0.00042
Hf6 -0.00244 0.02030 -0.00116
Hf7 -0.00103 -0.00085 0.00085
Hf8 0.00144 -0.00143 0.00117
Hf9 -0.00093 -0.00096 -0.00459
Hf10 -0.00093 -0.00180 0.00067
Hf11 0.00099 0.00036 -0.00073
Hf12 0.00121 0.01823 0.00491
Hf13 -0.00196 -0.00105 -0.00368
Hf14 -0.00150 -0.00727 -0.00114
Hf15 0.00193 -0.00041 0.00366
Hf16 -0.00107 0.00037 0.00148

Hf1 moved by -0.01472 0.00287 0.00000
Ga1 -0.00554 -0.00004 0.00142
Ga2 0.00494 0.00049 -0.00065
Mo1 -0.00411 0.00059 0.00455
Mo2 0.00548 -0.00064 -0.00237
Mo3 0.00208 -0.00016 -0.00005
Mo4 0.00258 -0.00016 0.00008
Mo5 0.00533 -0.00059 -0.00312
Mo6 -0.00133 0.00048 0.00008
Mo7 -0.03975 0.00961 0.01451
Mo8 -0.00325 0.00041 -0.00711
Hf1 0.11427 -0.01989 -0.00137
Hf2 -0.02613 0.00015 -0.01386
Hf3 0.00110 -0.00015 -0.00038
Hf4 0.00118 0.00004 -0.00155
Hf5 -0.00415 0.00459 -0.01057
Hf6 -0.02882 0.00422 0.00530
Hf7 -0.00067 -0.00051 0.00073
Hf8 0.00013 -0.00005 0.00371
Hf9 -0.00292 0.00007 -0.00674
Hf10 0.00696 -0.00003 0.02556
Hf11 -0.00017 0.00048 -0.00199
Hf12 -0.01610 0.00318 -0.01291
Hf13 -0.00262 -0.00074 -0.00389
Hf14 -0.00702 -0.00174 0.00632
Hf15 0.00218 0.00050 0.00395
Hf16 -0.00364 -0.00013 0.00035

Hf1 moved by 0.01472 -0.00287 0.00000
Ga1 0.00094 -0.00002 0.00215
Ga2 -0.00042 -0.00047 -0.00296
Mo1 -0.00438 0.00070 0.00573
Mo2 -0.00518 -0.00168 -0.00058
Mo3 -0.00145 -0.00028 -0.00250
Mo4 0.00064 -0.00026 0.00051
Mo5 0.00319 -0.00071 -0.00706
Mo6 -0.00191 -0.00007 -0.00070
Mo7 0.03746 -0.00662 -0.01024
Mo8 0.00263 0.00002 0.00949
Hf1 -0.11742 0.01970 -0.00095
Hf2 0.03006 -0.00140 0.01545
Hf3 0.00064 -0.00044 -0.00110
Hf4 0.00095 0.00029 -0.00159
Hf5 0.00966 -0.00457 0.01195
Hf6 0.02411 -0.00327 -0.00765
Hf7 -0.00142 -0.00050 0.00090
Hf8 0.00280 0.00066 -0.00155
Hf9 0.00107 0.00053 -0.00265
Hf10 -0.00871 0.00069 -0.02415
Hf11 0.00221 0.00052 0.00043
Hf12 0.01865 -0.00394 0.02279
Hf13 -0.00122 -0.00057 -0.00338
Hf14 0.00388 0.00108 -0.00828
Hf15 0.00173 0.00080 0.00328
Hf16 0.00152 -0.00019 0.00267

Hf1 moved by 0.00001 0.00000 -0.01500
Ga1 -0.00143 -0.00003 0.00016
Ga2 0.00556 0.00005 -0.00233
Mo1 -0.00501 0.00072 0.00482
Mo2 0.00360 -0.00118 -0.00222
Mo3 0.00318 -0.00033 0.00278
Mo4 0.00298 -0.00028 0.00017
Mo5 0.00610 -0.00052 -0.00225
Mo6 -0.00297 0.00023 -0.00163
Mo7 0.01101 0.00110 -0.01649
Mo8 -0.00786 0.00015 -0.00637
Hf1 -0.00250 0.00023 0.15705
Hf2 0.00538 -0.00058 0.00962
Hf3 0.00160 -0.00021 -0.00090
Hf4 0.00262 0.00008 -0.00230
Hf5 -0.00921 -0.00016 -0.04591
Hf6 0.00566 0.00063 -0.01385
Hf7 -0.00171 -0.00051 0.00079
Hf8 -0.00076 0.00031 -0.00126
Hf9 -0.00612 0.00034 -0.01279
Hf10 -0.00342 0.00016 -0.04617
Hf11 0.00250 0.00051 0.00007
Hf12 -0.01256 -0.00039 -0.01444
Hf13 -0.00261 -0.00064 -0.00404
Hf14 0.00715 -0.00025 -0.00799
Hf15 0.00226 0.00067 0.00364
Hf16 -0.00347 -0.00011 0.00183

Hf1 moved by -0.00001 0.00000 0.01500
Ga1 -0.00324 -0.00003 0.00344
Ga2 -0.00083 0.00001 -0.00128
Mo1 -0.00347 0.00057 0.00546
Mo2 -0.00321 -0.00114 -0.00060
Mo3 -0.00247 -0.00011 -0.00537
Mo4 0.00026 -0.00015 0.00047
Mo5 0.00239 -0.00076 -0.00803
Mo6 -0.00024 0.00018 0.00105
Mo7 -0.01222 0.00122 0.01904
Mo8 0.00726 0.00029 0.00908
Hf1 -0.00194 0.00002 -0.15921
Hf2 0.00001 -0.00063 -0.00735
Hf3 0.00012 -0.00036 -0.00064
Hf4 -0.00049 0.00024 -0.00090
Hf5 0.01377 -0.00010 0.04549
Hf6 -0.01083 0.00058 0.01188
Hf7 -0.00039 -0.00050 0.00085
Hf8 0.00370 0.00030 0.00337
Hf9 0.00423 0.00028 0.00361
Hf10 0.00156 0.00041 0.05013
Hf11 -0.00064 0.00049 -0.00181
Hf12 0.01513 -0.00023 0.02416
Hf13 -0.00127 -0.00065 -0.00317
Hf14 -0.01037 -0.00036 0.00567
Hf15 0.00161 0.00063 0.00360
Hf16 0.00158 -0.00020 0.00108

Hf2 moved by 0.00000 -0.01500 0.00000
Ga1 -0.00255 -0.01557 0.00136
Ga2 0.00187 -0.01622 -0.00152
Mo1 -0.00424 0.00011 0.00514
Mo2 0.00006 -0.00021 -0.00137
Mo3 0.00039 0.00159 -0.00129
Mo4 0.00160 0.00028 0.00026
Mo5 0.00422 -0.00209 -0.00519
Mo6 -0.00161 -0.00032 -0.00022
Mo7 0.00035 -0.03944 0.00225
Mo8 -0.00028 0.00064 0.00128
Hf1 -0.00288 -0.00410 -0.00077
Hf2 0.00258 0.09005 0.00060
Hf3 0.00082 0.00101 -0.00067
Hf4 0.00106 0.00064 -0.00158
Hf5 0.00327 -0.01982 0.00041
Hf6 -0.00254 -0.00058 -0.00098
Hf7 -0.00105 -0.00065 0.00078
Hf8 0.00143 -0.00320 0.00107
Hf9 -0.00103 0.00173 -0.00468
Hf10 -0.00089 0.01157 0.00073
Hf11 0.00102 0.00028 -0.00085
Hf12 0.00102 -0.00231 0.00478
Hf13 -0.00197 -0.00095 -0.00356
Hf14 -0.00152 -0.00482 -0.00110
Hf15 0.00197 0.00074 0.00357
Hf16 -0.00110 0.00166 0.00154

Hf2 moved by 0.00000 0.01500 0.00000
Ga1 -0.00254 0.01551 0.00137
Ga2 0.00190 0.01628 -0.00151
Mo1 -0.00425 0.00118 0.00510
Mo2 0.00009 -0.00212 -0.00121
Mo3 0.00033 -0.00202 -0.00132
Mo4 0.00159 -0.00070 0.00034
Mo5 0.00429 0.00080 -0.00510
Mo6 -0.00158 0.00074 -0.00035
Mo7 0.00027 0.04177 0.00229
Mo8 -0.00035 -0.00020 0.00135
Hf1 -0.00281 0.00435 -0.00083
Hf2 0.00250 -0.09126 0.00066
Hf3 0.00088 -0.00158 -0.00084
Hf4 0.00109 -0.00032 -0.00153
Hf5 0.00332 0.01957 0.00035
Hf6 -0.00254 0.00179 -0.00105
Hf7 -0.00100 -0.00035 0.00085
Hf8 0.00144 0.00381 0.00096
Hf9 -0.00113 -0.00111 -0.00458
Hf10 -0.00086 -0.01099 0.00069
Hf11 0.00100 0.00073 -0.00081
Hf12 0.00093 0.00169 0.00472
Hf13 -0.00194 -0.00035 -0.00366
Hf14 -0.00149 0.00422 -0.00113
Hf15 0.00193 0.00056 0.00365
Hf16 -0.00107 -0.00198 0.00158

Hf2 moved by -0.01472 0.00287 0.00000
Ga1 -0.00942 0.00303 -0.01567
Ga2 -0.02813 0.00323 0.02151
Mo1 -0.00354 0.00075 0.00595
Mo2 -0.00839 -0.00132 -0.00040
Mo3 -0.00110 -0.00051 -0.00122
Mo4 0.00181 -0.00029 0.00020
Mo5 0.00483 -0.00038 -0.00580
Mo6 -0.00194 0.00031 -0.00031
Mo7 -0.02621 0.00869 -0.01754
Mo8 -0.00018 0.00014 0.00042
Hf1 -0.03016 0.00092 0.00203
Hf2 0.14460 -0.01786 0.00459
Hf3 -0.00098 -0.00060 -0.00012
Hf4 0.00208 0.00007 -0.00174
Hf5 -0.02334 0.00355 0.00860
Hf6 -0.01879 0.00082 -0.00290
Hf7 -0.00122 -0.00049 0.00196
Hf8 0.00145 0.00098 0.00307
Hf9 -0.00165 0.00000 -0.00287
Hf10 -0.00514 -0.00179 -0.00532
Hf11 0.00161 0.00053 -0.00163
Hf12 -0.00088 0.00007 0.00199
Hf13 -0.00226 -0.00063 -0.00403
Hf14 0.00615 0.00061 0.00320
Hf15 0.00207 0.00064 0.00336
Hf16 -0.00126 -0.00047 0.00266

Hf2 moved by 0.01472 -0.00287 0.00000
Ga1 0.00475 -0.00292 0.01881
Ga2 0.03196 -0.00290 -0.02415
Mo1 -0.00496 0.00054 0.00431
Mo2 0.00862 -0.00097 -0.00249
Mo3 0.00179 0.00009 -0.00125
Mo4 0.00144 -0.00013 0.00043
Mo5 0.00369 -0.00091 -0.00449
Mo6 -0.00131 0.00012 -0.00031
Mo7 0.02594 -0.00678 0.02102
Mo8 -0.00050 0.00030 0.00218
Hf1 0.02603 -0.00065 -0.00319
Hf2 -0.13948 0.01677 -0.00351
Hf3 0.00271 0.00004 -0.00129
Hf4 0.00005 0.00025 -0.00140
Hf5 0.02958 -0.00405 -0.00752
Hf6 0.01263 0.00036 0.00077
Hf7 -0.00087 -0.00052 -0.00035
Hf8 0.00137 -0.00038 -0.00096
Hf9 -0.00029 0.00061 -0.00674
Hf10 0.00336 0.00240 0.00691
Hf11 0.00044 0.00048 0.00003
Hf12 0.00280 -0.00070 0.00739
Hf13 -0.00166 -0.00067 -0.00322
Hf14 -0.00907 -0.00119 -0.00534
Hf15 0.00184 0.00066 0.00385
Hf16 -0.00087 0.00017 0.00049

Hf2 moved by 0.00001 0.00000 -0.01500
Ga1 -0.02516 -0.00004 -0.02306
Ga2 0.03031 0.00003 -0.01541
Mo1 -0.00406 0.00062 0.00636
Mo2 0.00267 -0.00116 -0.00857
Mo3 -0.00279 -0.00020 -0.00210
Mo4 0.00187 -0.00028 0.00085
Mo5 0.00400 -0.00077 -0.00560
Mo6 -0.00360 0.00025 -0.00089
Mo7 -0.01177 0.00118 -0.03521
Mo8 -0.00037 0.00015 0.00436
Hf1 -0.01759 0.00013 0.00771
Hf2 0.00660 -0.00064 0.12956
Hf3 0.00358 -0.00015 0.00016
Hf4 0.00066 0.00008 -0.00138
Hf5 0.00951 -0.00018 -0.01227
Hf6 -0.00461 0.00064 -0.00813
Hf7 -0.00111 -0.00055 -0.00027
Hf8 0.00513 0.00025 0.00522
Hf9 0.00508 0.00032 -0.01070
Hf10 -0.00710 0.00025 -0.01075
Hf11 0.00236 0.00060 0.00141
Hf12 -0.00070 -0.00030 0.00396
Hf13 -0.00222 -0.00060 -0.00420
Hf14 0.00610 -0.00024 -0.02668
Hf15 0.00232 0.00072 0.00309
Hf16 0.00087 -0.00010 0.00256

Hf2 moved by -0.00001 0.00000 0.01500
Ga1 0.01980 -0.00001 0.02545
Ga2 -0.02632 0.00002 0.01207
Mo1 -0.00441 0.00067 0.00395
Mo2 -0.00239 -0.00117 0.00595
Mo3 0.00341 -0.00023 -0.00058
Mo4 0.00133 -0.00015 -0.00022
Mo5 0.00454 -0.00052 -0.00471
Mo6 0.00036 0.00017 0.00024
Mo7 0.01291 0.00116 0.04002
Mo8 -0.00028 0.00029 -0.00181
Hf1 0.01221 0.00012 -0.00924
Hf2 -0.00138 -0.00057 -0.12858
Hf3 -0.00180 -0.00042 -0.00166
Hf4 0.00147 0.00024 -0.00171
Hf5 -0.00371 -0.00007 0.01347
Hf6 -0.00090 0.00058 0.00597
Hf7 -0.00094 -0.00046 0.00186
Hf8 -0.00214 0.00036 -0.00312
Hf9 -0.00699 0.00030 0.00100
Hf10 0.00545 0.00032 0.01223
Hf11 -0.00030 0.00040 -0.00302
Hf12 0.00263 -0.00031 0.00542
Hf13 -0.00171 -0.00070 -0.00302
Hf14 -0.00941 -0.00037 0.02528
Hf15 0.00158 0.00058 0.00413
Hf16 -0.00299 -0.00022 0.00064

Hf3 moved by 0.00000 -0.01500 0.00000
Ga1 -0.00227 0.00200 0.00168
Ga2 0.00231 0.00049 -0.00176
Mo1 -0.00416 0.00387 0.00510
Mo2 0.00082 -0.04939 -0.00046
Mo3 0.00030 -0.00425 -0.00135
Mo4 0.00159 -0.00480 0.00016
Mo5 0.00422 -0.00053 -0.00514
Mo6 -0.00159 0.00206 -0.00027
Mo7 -0.00012 -0.00071 0.00133
Mo8 -0.00023 0.00095 0.00125
Hf1 -0.00277 -0.00078 -0.00062
Hf2 0.00266 0.00069 0.00117
Hf3 0.00053 0.10733 -0.00127
Hf4 0.00124 -0.02168 -0.00159
Hf5 0.00284 0.00196 0.00045
Hf6 -0.00264 0.01188 -0.00108
Hf7 -0.00117 -0.01912 0.00063
Hf8 0.00123 -0.00227 0.00127
Hf9 -0.00140 -0.02625 -0.00450
Hf10 -0.00089 -0.00001 0.00068
Hf11 0.00107 0.00020 -0.00074
Hf12 0.00089 0.00016 0.00477
Hf13 -0.00187 -0.00237 -0.00370
Hf14 -0.00145 -0.00071 -0.00114
Hf15 0.00181 0.00178 0.00362
Hf16 -0.00096 -0.00049 0.00151

Hf3 moved by 0.00000 0.01500 0.00000
Ga1 -0.00227 -0.00205 0.00181
Ga2 0.00227 -0.00043 -0.00183
Mo1 -0.00423 -0.00258 0.00527
Mo2 0.00084 0.04707 -0.00054
Mo3 0.00017 0.00382 -0.00121
Mo4 0.00162 0.00439 0.00031
Mo5 0.00430 -0.00077 -0.00508
Mo6 -0.00151 -0.00164 -0.00019
Mo7 -0.00027 0.00304 0.00146
Mo8 -0.00039 -0.00052 0.00128
Hf1 -0.00271 0.00104 -0.00078
Hf2 0.00280 -0.00190 0.00090
Hf3 0.00069 -0.10789 -0.00145
Hf4 0.00146 0.02198 -0.00177
Hf5 0.00275 -0.00221 0.00072
Hf6 -0.00277 -0.01068 -0.00100
Hf7 -0.00118 0.01811 0.00039
Hf8 0.00132 0.00288 0.00102
Hf9 -0.00141 0.02685 -0.00453
Hf10 -0.00085 0.00059 0.00075
Hf11 0.00102 0.00081 -0.00085
Hf12 0.00101 -0.00078 0.00470
Hf13 -0.00202 0.00108 -0.00357
Hf14 -0.00149 0.00010 -0.00100
Hf15 0.00206 -0.00048 0.00364
Hf16 -0.00121 0.00018 0.00155

Hf3 moved by -0.01472 0.00287 0.00000
Ga1 -0.00624 -0.00043 0.00236
Ga2 0.00298 -0.00006 -0.00164
Mo1 -0.01071 0.00010 0.00990
Mo2 -0.02459 0.00793 -0.01105
Mo3 -0.00363 0.00055 -0.00576
Mo4 0.00252 0.00075 -0.00028
Mo5 0.00626 -0.00071 -0.00402
Mo6 0.00039 -0.00023 0.00030
Mo7 0.00040 0.00151 0.00110
Mo8 -0.00061 0.00012 0.00073
Hf1 -0.00254 0.00027 -0.00005
Hf2 0.00088 -0.00089 0.00369
Hf3 0.15102 -0.02086 -0.01148
Hf4 -0.01948 0.00402 0.02004
Hf5 0.01065 -0.00048 -0.00192
Hf6 -0.00693 -0.00156 -0.00717
Hf7 -0.01860 0.00308 -0.00857
Hf8 -0.03049 0.00078 0.00042
Hf9 -0.04681 0.00560 0.01360
Hf10 -0.00056 0.00032 0.00064
Hf11 0.00081 0.00053 -0.00025
Hf12 0.00006 -0.00037 0.00401
Hf13 -0.00219 -0.00027 -0.00469
Hf14 -0.00103 -0.00018 -0.00086
Hf15 0.00014 0.00055 0.00060
Hf16 -0.00170 -0.00007 0.00032

Hf3 moved by 0.01472 -0.00287 0.00000
Ga1 0.00164 0.00036 0.00126
Ga2 0.00164 0.00011 -0.00195
Mo1 0.00219 0.00123 0.00021
Mo2 0.02521 -0.01068 0.00899
Mo3 0.00412 -0.00098 0.00344
Mo4 0.00075 -0.00119 0.00077
Mo5 0.00223 -0.00058 -0.00622
Mo6 -0.00362 0.00065 -0.00086
Mo7 -0.00078 0.00083 0.00171
Mo8 -0.00004 0.00031 0.00181
Hf1 -0.00299 -0.00001 -0.00148
Hf2 0.00456 -0.00033 -0.00153
Hf3 -0.15006 0.02049 0.00908
Hf4 0.02190 -0.00407 -0.02379
Hf5 -0.00503 0.00016 0.00292
Hf6 0.00161 0.00280 0.00515
Hf7 0.01679 -0.00392 0.01008
Hf8 0.03536 -0.00011 0.00203
Hf9 0.04287 -0.00460 -0.02204
Hf10 -0.00116 0.00024 0.00078
Hf11 0.00129 0.00048 -0.00137
Hf12 0.00187 -0.00024 0.00541
Hf13 -0.00170 -0.00101 -0.00257
Hf14 -0.00188 -0.00044 -0.00130
Hf15 0.00367 0.00074 0.00661
Hf16 -0.00043 -0.00025 0.00284

Hf3 moved by 0.00001 0.00000 -0.01500
Ga1 -0.00432 -0.00004 0.00147
Ga2 0.00262 0.00004 -0.00115
Mo1 0.00171 0.00052 0.00552
Mo2 -0.01302 -0.00106 -0.03290
Mo3 0.00153 -0.00023 -0.00165
Mo4 -0.00348 -0.00010 -0.00095
Mo5 0.00429 -0.00060 -0.00430
Mo6 0.00277 0.00018 0.00056
Mo7 0.00023 0.00104 0.00061
Mo8 0.00000 0.00017 0.00057
Hf1 -0.00239 0.00020 -0.00095
Hf2 0.00336 -0.00052 0.00194
Hf3 -0.01004 -0.00020 0.14980
Hf4 0.02581 0.00010 -0.02696
Hf5 0.02771 -0.00017 -0.04622
Hf6 -0.00887 0.00063 -0.01246
Hf7 -0.01151 -0.00044 -0.02848
Hf8 -0.02099 0.00028 0.00697
Hf9 0.01037 0.00020 -0.01433
Hf10 -0.00096 0.00025 0.00146
Hf11 0.00130 0.00041 -0.00027
Hf12 0.00038 -0.00028 0.00481
Hf13 -0.00247 -0.00057 -0.00614
Hf14 -0.00088 -0.00027 0.00010
Hf15 -0.00134 0.00061 0.00268
Hf16 -0.00179 -0.00016 0.00026

Hf3 moved by -0.00001 0.00000 0.01500
Ga1 -0.00025 -0.00001 0.00211
Ga2 0.00197 0.00002 -0.00245
Mo1 -0.01038 0.00078 0.00480
Mo2 0.01497 -0.00127 0.03125
Mo3 -0.00083 -0.00020 -0.00073
Mo4 0.00675 -0.00032 0.00176
Mo5 0.00425 -0.00070 -0.00596
Mo6 -0.00599 0.00024 -0.00116
Mo7 -0.00065 0.00129 0.00224
Mo8 -0.00063 0.00026 0.00200
Hf1 -0.00315 0.00004 -0.00069
Hf2 0.00214 -0.00069 0.00012
Hf3 0.01116 -0.00037 -0.15382
Hf4 -0.02287 0.00020 0.02319
Hf5 -0.02293 -0.00008 0.05003
Hf6 0.00357 0.00058 0.01050
Hf7 0.00897 -0.00057 0.02957
Hf8 0.02360 0.00032 -0.00474
Hf9 -0.01275 0.00042 0.00482
Hf10 -0.00080 0.00032 -0.00008
Hf11 0.00083 0.00060 -0.00135
Hf12 0.00153 -0.00035 0.00462
Hf13 -0.00138 -0.00072 -0.00112
Hf14 -0.00204 -0.00034 -0.00230
Hf15 0.00522 0.00069 0.00450
Hf16 -0.00031 -0.00016 0.00289

Hf4 moved by 0.00000 -0.01500 0.00000
Ga1 -0.00230 0.00028 0.00183
Ga2 0.00228 -0.00011 -0.00180
Mo1 -0.00383 -0.02257 0.00495
Mo2 0.00030 -0.00616 -0.00141
Mo3 0.00029 -0.01266 -0.00114
Mo4 0.00135 -0.02930 -0.00029
Mo5 0.00424 -0.00078 -0.00527
Mo6 -0.00160 0.00082 -0.00011
Mo7 -0.00024 0.00094 0.00140
Mo8 -0.00037 -0.00061 0.00136
Hf1 -0.00281 0.00081 -0.00077
Hf2 0.00271 -0.00012 0.00097
Hf3 0.00029 -0.02211 -0.00046
Hf4 0.00106 0.09073 -0.00174
Hf5 0.00273 -0.00065 0.00075
Hf6 -0.00267 0.00242 -0.00102
Hf7 -0.00079 0.00338 0.00087
Hf8 0.00161 -0.02226 0.00131
Hf9 -0.00088 0.00376 -0.00479
Hf10 -0.00083 -0.00005 0.00072
Hf11 0.00098 0.00232 -0.00078
Hf12 0.00094 -0.00008 0.00462
Hf13 -0.00194 0.00350 -0.00333
Hf14 -0.00144 -0.00003 -0.00099
Hf15 0.00188 0.00836 0.00360
Hf16 -0.00098 0.00018 0.00151

Hf4 moved by 0.00000 0.01500 0.00000
Ga1 -0.00231 -0.00034 0.00173
Ga2 0.00234 0.00016 -0.00176
Mo1 -0.00364 0.02388 0.00468
Mo2 0.00003 0.00384 -0.00134
Mo3 0.00041 0.01223 -0.00123
Mo4 0.00101 0.02889 -0.00015
Mo5 0.00430 -0.00051 -0.00489
Mo6 -0.00172 -0.00041 -0.00032
Mo7 -0.00010 0.00139 0.00140
Mo8 -0.00031 0.00104 0.00111
Hf1 -0.00281 -0.00056 -0.00062
Hf2 0.00271 -0.00109 0.00113
Hf3 0.00056 0.02155 -0.00035
Hf4 0.00098 -0.09045 -0.00144
Hf5 0.00287 0.00040 0.00066
Hf6 -0.00273 -0.00121 -0.00113
Hf7 -0.00102 -0.00440 0.00092
Hf8 0.00182 0.02287 0.00144
Hf9 -0.00109 -0.00315 -0.00475
Hf10 -0.00088 0.00062 0.00072
Hf11 0.00114 -0.00131 -0.00090
Hf12 0.00100 -0.00053 0.00486
Hf13 -0.00202 -0.00480 -0.00357
Hf14 -0.00153 -0.00058 -0.00113
Hf15 0.00206 -0.00706 0.00334
Hf16 -0.00107 -0.00048 0.00157

Hf4 moved by -0.01472 0.00287 0.00000
Ga1 -0.00096 -0.00007 -0.00076
Ga2 0.00198 0.00004 -0.00178
Mo1 -0.02796 0.00490 0.03182
Mo2 0.00787 -0.00017 -0.00424
Mo3 -0.01515 0.00205 -0.01528
Mo4 -0.01423 0.00555 -0.00015
Mo5 0.00192 -0.00055 -0.00560
Mo6 -0.00234 0.00013 -0.00865
Mo7 -0.00016 0.00126 0.00175
Mo8 0.00184 0.00032 0.00197
Hf1 -0.00268 -0.00002 0.00086
Hf2 0.00373 -0.00072 0.00066
Hf3 -0.02000 0.00392 0.02350
Hf4 0.11372 -0.01714 -0.01917
Hf5 0.00020 -0.00006 -0.00180
Hf6 -0.00291 0.00025 0.00087
Hf7 -0.02750 -0.00116 -0.00496
Hf8 -0.01878 0.00450 -0.01271
Hf9 -0.00369 -0.00023 -0.00146
Hf10 -0.00150 0.00047 -0.00001
Hf11 0.00015 -0.00004 -0.00173
Hf12 0.00010 -0.00037 0.00407
Hf13 0.00770 -0.00132 0.01008
Hf14 -0.00166 -0.00045 -0.00186
Hf15 0.00124 -0.00092 0.00205
Hf16 -0.00094 -0.00017 0.00253

Hf4 moved by 0.01472 -0.00287 0.00000
Ga1 -0.00363 0.00001 0.00426
Ga2 0.00262 0.00001 -0.00182
Mo1 0.02093 -0.00400 -0.02255
Mo2 -0.00737 -0.00216 0.00147
Mo3 0.01669 -0.00250 0.01299
Mo4 0.01688 -0.00564 0.00058
Mo5 0.00658 -0.00072 -0.00465
Mo6 -0.00095 0.00021 0.00805
Mo7 -0.00021 0.00108 0.00110
Mo8 -0.00249 0.00013 0.00054
Hf1 -0.00290 0.00027 -0.00222
Hf2 0.00171 -0.00050 0.00143
Hf3 0.02137 -0.00421 -0.02427
Hf4 -0.11203 0.01746 0.01599
Hf5 0.00534 -0.00018 0.00317
Hf6 -0.00250 0.00097 -0.00290
Hf7 0.02429 0.00009 0.00627
Hf8 0.02155 -0.00414 0.01546
Hf9 0.00190 0.00086 -0.00797
Hf10 -0.00027 0.00010 0.00145
Hf11 0.00194 0.00102 0.00012
Hf12 0.00184 -0.00024 0.00535
Hf13 -0.01163 0.00008 -0.01727
Hf14 -0.00121 -0.00015 -0.00032
Hf15 0.00271 0.00229 0.00510
Hf16 -0.00116 -0.00013 0.00062

Hf4 moved by 0.00001 0.00000 -0.01500
Ga1 -0.00389 0.00000 -0.00001
Ga2 0.00273 0.00004 -0.00246
Mo1 0.01182 0.00064 -0.01737
Mo2 0.00042 -0.00119 -0.00589
Mo3 0.00164 -0.00025 0.01206
Mo4 -0.00051 0.00008 -0.01276
Mo5 0.00696 -0.00071 -0.00531
Mo6 -0.01003 0.00014 -0.01286
Mo7 -0.00040 0.00119 0.00333
Mo8 -0.00091 0.00027 0.00113
Hf1 -0.00280 0.00013 -0.00140
Hf2 0.00254 -0.00063 0.00118
Hf3 0.02286 -0.00020 -0.02547
Hf4 -0.01725 -0.00001 0.13850
Hf5 0.00158 -0.00006 0.00110
Hf6 -0.00157 0.00059 -0.00006
Hf7 -0.01726 -0.00047 0.00344
Hf8 -0.00799 0.00015 -0.02701
Hf9 0.00186 0.00028 -0.00556
Hf10 -0.00217 0.00027 -0.00058
Hf11 0.00197 0.00051 -0.00130
Hf12 -0.00015 -0.00030 0.00500
Hf13 0.00786 -0.00065 -0.04879
Hf14 -0.00144 -0.00031 -0.00333
Hf15 0.00423 0.00067 0.00120
Hf16 -0.00006 -0.00018 0.00323

Hf4 moved by -0.00001 0.00000 0.01500
Ga1 -0.00071 -0.00005 0.00359
Ga2 0.00186 0.00001 -0.00109
Mo1 -0.01978 0.00066 0.02765
Mo2 -0.00005 -0.00113 0.00300
Mo3 -0.00098 -0.00017 -0.01463
Mo4 0.00307 -0.00050 0.01296
Mo5 0.00156 -0.00059 -0.00476
Mo6 0.00669 0.00028 0.01219
Mo7 0.00004 0.00113 -0.00048
Mo8 0.00022 0.00015 0.00135
Hf1 -0.00284 0.00012 0.00001
Hf2 0.00291 -0.00058 0.00085
Hf3 -0.02187 -0.00039 0.02469
Hf4 0.01883 0.00031 -0.14130
Hf5 0.00391 -0.00019 0.00035
Hf6 -0.00377 0.00063 -0.00198
Hf7 0.01527 -0.00053 -0.00183
Hf8 0.01160 0.00045 0.03044
Hf9 -0.00372 0.00033 -0.00392
Hf10 0.00040 0.00030 0.00206
Hf11 0.00014 0.00049 -0.00027
Hf12 0.00209 -0.00031 0.00443
Hf13 -0.01113 -0.00065 0.03981
Hf14 -0.00144 -0.00030 0.00112
Hf15 -0.00031 0.00062 0.00590
Hf16 -0.00201 -0.00012 -0.00012

Hf7 moved by 0.00000 -0.01500 0.00000
Ga1 -0.00230 0.00025 0.00179
Ga2 0.00228 0.00018 -0.00179
Mo1 -0.00429 -0.01166 0.00531
Mo2 0.00010 0.00038 -0.00163
Mo3 -0.00029 -0.02391 -0.00123
Mo4 0.00206 -0.02436 -0.00027
Mo5 0.00436 0.00248 -0.00511
Mo6 -0.00152 -0.00927 -0.00002
Mo7 -0.00012 0.00099 0.00150
Mo8 -0.00049 -0.00202 0.00121
Hf1 -0.00274 0.00047 -0.00071
Hf2 0.00269 -0.00076 0.00100
Hf3 0.00105 -0.01890 -0.00030
Hf4 0.00103 0.00405 -0.00156
Hf5 0.00279 0.00002 0.00070
Hf6 -0.00272 0.00038 -0.00094
Hf7 -0.00092 0.08250 0.00105
Hf8 0.00144 0.00675 0.00127
Hf9 -0.00091 -0.00007 -0.00483
Hf10 -0.00089 -0.00002 0.00059
Hf11 0.00125 0.00445 -0.00097
Hf12 0.00108 -0.00051 0.00473
Hf13 -0.00201 0.00607 -0.00349
Hf14 -0.00148 0.00044 -0.00116
Hf15 0.00178 -0.01959 0.00326
Hf16 -0.00123 0.00167 0.00160

Hf7 moved by 0.00000 0.01500 0.00000
Ga1 -0.00225 -0.00030 0.00177
Ga2 0.00231 -0.00013 -0.00178
Mo1 -0.00425 0.01294 0.00480
Mo2 0.00024 -0.00270 -0.00138
Mo3 -0.00023 0.02347 -0.00061
Mo4 0.00229 0.02395 0.00002
Mo5 0.00412 -0.00378 -0.00503
Mo6 -0.00181 0.00969 -0.00054
Mo7 -0.00022 0.00134 0.00131
Mo8 -0.00023 0.00245 0.00126
Hf1 -0.00287 -0.00022 -0.00069
Hf2 0.00272 -0.00046 0.00110
Hf3 0.00117 0.01833 -0.00043
Hf4 0.00078 -0.00373 -0.00162
Hf5 0.00278 -0.00027 0.00068
Hf6 -0.00268 0.00083 -0.00114
Hf7 -0.00094 -0.08352 0.00087
Hf8 0.00155 -0.00614 0.00096
Hf9 -0.00117 0.00069 -0.00468
Hf10 -0.00082 0.00059 0.00078
Hf11 0.00088 -0.00343 -0.00070
Hf12 0.00090 -0.00010 0.00472
Hf13 -0.00174 -0.00737 -0.00360
Hf14 -0.00148 -0.00105 -0.00100
Hf15 0.00179 0.02088 0.00332
Hf16 -0.00085 -0.00196 0.00159

Hf7 moved by -0.01472 0.00287 0.00000
Ga1 -0.00148 -0.00008 0.00074
Ga2 0.00259 0.00000 -0.00172
Mo1 -0.02512 0.00293 -0.01070
Mo2 -0.00210 -0.00148 -0.01016
Mo3 -0.02706 0.00458 0.02446
Mo4 -0.02680 0.00430 0.00671
Mo5 0.00355 -0.00119 -0.00914
Mo6 0.01067 0.00188 0.00771
Mo7 -0.00021 0.00125 0.00132
Mo8 0.00120 0.00043 0.00245
Hf1 -0.00246 0.00004 -0.00135
Hf2 0.00254 -0.00060 0.00100
Hf3 -0.01677 0.00319 -0.01072
Hf4 -0.02425 -0.00043 -0.01741
Hf5 0.00158 -0.00014 0.00214
Hf6 -0.00208 0.00066 0.00024
Hf7 0.12755 -0.01642 0.02013
Hf8 0.00041 -0.00096 0.00291
Hf9 0.00376 0.00043 0.00233
Hf10 -0.00108 0.00036 0.00094
Hf11 -0.00118 -0.00007 0.00291
Hf12 0.00097 -0.00018 0.00425
Hf13 -0.00349 -0.00207 -0.00216
Hf14 -0.00179 -0.00050 -0.00095
Hf15 -0.01703 0.00465 -0.01841
Hf16 -0.00190 -0.00058 0.00246

Hf7 moved by 0.01472 -0.00287 0.00000
Ga1 -0.00310 0.00002 0.00284
Ga2 0.00202 0.00005 -0.00186
Mo1 0.01554 -0.00168 0.02052
Mo2 0.00236 -0.00082 0.00732
Mo3 0.02635 -0.00468 -0.02574
Mo4 0.03086 -0.00497 -0.00680
Mo5 0.00491 -0.00011 -0.00097
Mo6 -0.01428 -0.00147 -0.00836
Mo7 -0.00016 0.00107 0.00153
Mo8 -0.00187 -0.00002 0.00007
Hf1 -0.00317 0.00021 -0.00006
Hf2 0.00288 -0.00061 0.00114
Hf3 0.01860 -0.00395 0.00943
Hf4 0.02753 0.00084 0.01460
Hf5 0.00395 -0.00011 -0.00094
Hf6 -0.00326 0.00054 -0.00233
Hf7 -0.12910 0.01533 -0.01848
Hf8 0.00271 0.00150 -0.00080
Hf9 -0.00570 0.00020 -0.01148
Hf10 -0.00063 0.00019 0.00045
Hf11 0.00328 0.00108 -0.00444
Hf12 0.00100 -0.00043 0.00514
Hf13 -0.00028 0.00080 -0.00510
Hf14 -0.00111 -0.00011 -0.00124
Hf15 0.02084 -0.00314 0.02491
Hf16 -0.00016 0.00027 0.00068

Hf7 moved by 0.00001 0.00000 -0.01500
Ga1 -0.00159 -0.00004 0.00156
Ga2 0.00219 0.00001 -0.00185
Mo1 -0.00940 0.00062 0.01572
Mo2 -0.00414 -0.00121 -0.01065
Mo3 0.00995 -0.00027 -0.02300
Mo4 0.02348 -0.00029 -0.01047
Mo5 -0.00097 -0.00052 -0.00904
Mo6 -0.00491 0.00019 -0.01834
Mo7 -0.00013 0.00116 0.00165
Mo8 -0.00017 0.00021 0.00434
Hf1 -0.00290 0.00010 -0.00074
Hf2 0.00388 -0.00064 -0.00002
Hf3 -0.00840 -0.00017 -0.02941
Hf4 -0.00453 0.00013 0.00112
Hf5 0.00157 -0.00018 0.00164
Hf6 -0.00354 0.00059 0.00117
Hf7 0.01884 -0.00043 0.14797
Hf8 0.00194 0.00040 0.00059
Hf9 -0.00297 0.00026 -0.02756
Hf10 -0.00028 0.00034 0.00124
Hf11 0.00477 0.00037 -0.01022
Hf12 0.00066 -0.00037 0.00448
Hf13 -0.00167 -0.00045 -0.00480
Hf14 -0.00125 -0.00030 -0.00206
Hf15 -0.01844 0.00059 -0.03430
Hf16 -0.00200 -0.00010 0.00100

Hf7 moved by -0.00001 0.00000 0.01500
Ga1 -0.00303 -0.00002 0.00208
Ga2 0.00242 0.00005 -0.00171
Mo1 0.00096 0.00067 -0.00550
Mo2 0.00441 -0.00112 0.00775
Mo3 -0.00981 -0.00016 0.02062
Mo4 -0.01964 -0.00012 0.01069
Mo5 0.00959 -0.00077 -0.00101
Mo6 0.00189 0.00023 0.01681
Mo7 -0.00025 0.00116 0.00116
Mo8 -0.00049 0.00023 -0.00179
Hf1 -0.00272 0.00015 -0.00068
Hf2 0.00153 -0.00057 0.00210
Hf3 0.01052 -0.00041 0.02864
Hf4 0.00687 0.00018 -0.00417
Hf5 0.00406 -0.00007 -0.00023
Hf6 -0.00184 0.00062 -0.00326
Hf7 -0.02031 -0.00059 -0.14620
Hf8 0.00084 0.00021 0.00162
Hf9 0.00073 0.00036 0.01955
Hf10 -0.00144 0.00023 0.00016
Hf11 -0.00267 0.00064 0.00858
Hf12 0.00128 -0.00026 0.00497
Hf13 -0.00230 -0.00085 -0.00247
Hf14 -0.00169 -0.00030 -0.00010
Hf15 0.02121 0.00071 0.04036
Hf16 -0.00014 -0.00022 0.00204

Hf8 moved by 0.00000 -0.01500 0.00000
Ga1 -0.00198 -0.01848 0.00231
Ga2 0.00230 0.00057 -0.00178
Mo1 -0.00441 -0.00903 0.00529
Mo2 -0.00054 -0.03385 -0.00109
Mo3 0.00090 -0.02032 -0.00186
Mo4 0.00160 0.00167 0.00035
Mo5 0.00421 -0.00137 -0.00524
Mo6 -0.00167 -0.00254 -0.00030
Mo7 -0.00020 0.00214 0.00140
Mo8 -0.00023 0.00127 0.00131
Hf1 -0.00280 0.00186 -0.00065
Hf2 0.00276 -0.00411 0.00105
Hf3 0.00103 -0.00286 -0.00074
Hf4 0.00075 -0.02240 -0.00225
Hf5 0.00277 0.00684 0.00075
Hf6 -0.00264 -0.00392 -0.00100
Hf7 -0.00108 0.00594 0.00094
Hf8 0.00174 0.09161 0.00116
Hf9 -0.00123 0.00246 -0.00478
Hf10 -0.00081 -0.00012 0.00073
Hf11 0.00100 0.00125 -0.00082
Hf12 0.00087 -0.00081 0.00466
Hf13 -0.00190 0.00021 -0.00354
Hf14 -0.00136 -0.00070 -0.00103
Hf15 0.00207 0.00453 0.00357
Hf16 -0.00115 0.00012 0.00158

Hf8 moved by 0.00000 0.01500 0.00000
Ga1 -0.00202 0.01842 0.00229
Ga2 0.00229 -0.00052 -0.00181
Mo1 -0.00433 0.01033 0.00495
Mo2 -0.00057 0.03152 -0.00094
Mo3 0.00091 0.01989 -0.00183
Mo4 0.00177 -0.00209 0.00053
Mo5 0.00430 0.00006 -0.00500
Mo6 -0.00163 0.00295 -0.00039
Mo7 -0.00019 0.00018 0.00143
Mo8 -0.00042 -0.00083 0.00126
Hf1 -0.00275 -0.00161 -0.00066
Hf2 0.00274 0.00290 0.00115
Hf3 0.00111 0.00228 -0.00071
Hf4 0.00076 0.02272 -0.00196
Hf5 0.00292 -0.00709 0.00064
Hf6 -0.00271 0.00513 -0.00112
Hf7 -0.00109 -0.00695 0.00076
Hf8 0.00153 -0.09099 0.00103
Hf9 -0.00123 -0.00186 -0.00465
Hf10 -0.00091 0.00068 0.00066
Hf11 0.00111 -0.00024 -0.00082
Hf12 0.00107 0.00019 0.00475
Hf13 -0.00198 -0.00151 -0.00361
Hf14 -0.00157 0.00009 -0.00115
Hf15 0.00186 -0.00323 0.00362
Hf16 -0.00095 -0.00043 0.00160

Hf8 moved by -0.01472 0.00287 0.00000
Ga1 -0.01625 0.00338 -0.02609
Ga2 0.00219 -0.00008 -0.00164
Mo1 0.01266 0.00249 0.01275
Mo2 -0.03050 0.00522 0.01684
Mo3 -0.03558 0.00363 0.00789
Mo4 0.00205 -0.00059 -0.00614
Mo5 0.00444 -0.00045 -0.00490
Mo6 -0.00170 0.00066 0.00063
Mo7 -0.00087 0.00099 0.00088
Mo8 -0.00025 -0.00005 -0.00041
Hf1 -0.00411 -0.00021 -0.00291
Hf2 0.00280 0.00005 0.00461
Hf3 -0.03304 0.00012 -0.02296
Hf4 -0.01905 0.00448 -0.01131
Hf5 -0.00273 -0.00149 0.00935
Hf6 0.00490 0.00147 0.00656
Hf7 -0.00212 -0.00178 0.00129
Hf8 0.15758 -0.01714 0.02181
Hf9 -0.03609 -0.00007 -0.01834
Hf10 -0.00045 0.00038 0.00127
Hf11 0.00070 0.00036 -0.00057
Hf12 0.00081 -0.00020 0.00635
Hf13 -0.00426 -0.00081 -0.00296
Hf14 -0.00137 -0.00013 -0.00068
Hf15 0.00151 -0.00006 0.00712
Hf16 -0.00126 -0.00016 0.00156

Hf8 moved by 0.01472 -0.00287 0.00000
Ga1 0.01177 -0.00365 0.03024
Ga2 0.00241 0.00014 -0.00195
Mo1 -0.02147 -0.00124 -0.00254
Mo2 0.03011 -0.00712 -0.01849
Mo3 0.03695 -0.00427 -0.01161
Mo4 0.00125 0.00016 0.00691
Mo5 0.00413 -0.00086 -0.00537
Mo6 -0.00154 -0.00025 -0.00129
Mo7 0.00049 0.00135 0.00196
Mo8 -0.00037 0.00050 0.00293
Hf1 -0.00145 0.00044 0.00148
Hf2 0.00273 -0.00129 -0.00254
Hf3 0.03280 -0.00076 0.02088
Hf4 0.02132 -0.00396 0.00788
Hf5 0.00815 0.00119 -0.00781
Hf6 -0.01031 -0.00024 -0.00864
Hf7 0.00021 0.00080 0.00025
Hf8 -0.15397 0.01761 -0.02010
Hf9 0.03536 0.00079 0.00961
Hf10 -0.00130 0.00018 0.00015
Hf11 0.00136 0.00065 -0.00100
Hf12 0.00112 -0.00042 0.00309
Hf13 0.00033 -0.00048 -0.00431
Hf14 -0.00156 -0.00048 -0.00147
Hf15 0.00231 0.00136 0.00018
Hf16 -0.00086 -0.00015 0.00156

Hf8 moved by 0.00001 0.00000 -0.01500
Ga1 -0.03201 -0.00008 -0.03156
Ga2 0.00201 0.00004 0.00113
Mo1 -0.00261 0.00058 -0.01497
Mo2 -0.00163 -0.00125 -0.01414
Mo3 0.01690 -0.00021 -0.01021
Mo4 -0.00383 -0.00012 -0.00741
Mo5 0.00416 -0.00066 -0.00389
Mo6 -0.00087 0.00017 0.00373
Mo7 -0.00283 0.00113 -0.00058
Mo8 -0.00177 0.00020 -0.00037
Hf1 -0.00010 0.00009 -0.00303
Hf2 0.00480 -0.00055 0.00521
Hf3 0.00013 -0.00016 0.00515
Hf4 -0.01382 0.00009 -0.03089
Hf5 0.01017 -0.00006 -0.00617
Hf6 0.00156 0.00062 -0.02657
Hf7 0.00086 -0.00035 0.00027
Hf8 0.02258 0.00036 0.13969
Hf9 -0.00214 0.00012 -0.00462
Hf10 -0.00063 0.00021 0.00193
Hf11 0.00117 0.00042 -0.00178
Hf12 0.00115 -0.00033 0.00465
Hf13 -0.00286 -0.00050 -0.00436
Hf14 -0.00104 -0.00024 0.00087
Hf15 0.00249 0.00056 -0.00139
Hf16 -0.00182 -0.00009 -0.00067

Hf8 moved by -0.00001 0.00000 0.01500
Ga1 0.02852 0.00003 0.03632
Ga2 0.00259 0.00001 -0.00469
Mo1 -0.00570 0.00070 0.02438
Mo2 0.00148 -0.00107 0.01165
Mo3 -0.01529 -0.00022 0.00736
Mo4 0.00721 -0.00030 0.00819
Mo5 0.00431 -0.00064 -0.00631
Mo6 -0.00245 0.00025 -0.00433
Mo7 0.00238 0.00120 0.00329
Mo8 0.00115 0.00023 0.00284
Hf1 -0.00546 0.00015 0.00159
Hf2 0.00067 -0.00066 -0.00312
Hf3 0.00166 -0.00041 -0.00660
Hf4 0.01487 0.00023 0.02654
Hf5 -0.00474 -0.00019 0.00749
Hf6 -0.00714 0.00059 0.02539
Hf7 -0.00298 -0.00066 0.00130
Hf8 -0.01987 0.00024 -0.13747
Hf9 -0.00004 0.00049 -0.00472
Hf10 -0.00106 0.00036 -0.00048
Hf11 0.00090 0.00058 0.00018
Hf12 0.00081 -0.00029 0.00479
Hf13 -0.00108 -0.00079 -0.00293
Hf14 -0.00187 -0.00036 -0.00300
Hf15 0.00142 0.00076 0.00855
Hf16 -0.00028 -0.00023 0.00379

Hf9 moved by 0.00000 -0.01500 0.00000
Ga1 -0.00272 -0.01833 0.00214
Ga2 0.00231 0.00047 -0.00182
Mo1 -0.00439 0.00528 0.00511
Mo2 0.00019 -0.00579 -0.00136
Mo3 0.00020 -0.02859 -0.00173
Mo4 0.00165 -0.00135 0.00043
Mo5 0.00428 -0.00033 -0.00504
Mo6 -0.00167 0.00068 -0.00035
Mo7 -0.00022 0.00163 0.00136
Mo8 -0.00038 -0.00031 0.00126
Hf1 -0.00281 0.00140 -0.00077
Hf2 0.00269 0.00081 0.00099
Hf3 0.00151 -0.02683 -0.00107
Hf4 0.00110 0.00362 -0.00154
Hf5 0.00315 -0.01866 0.00090
Hf6 -0.00280 -0.00140 -0.00105
Hf7 -0.00092 -0.00089 0.00082
Hf8 0.00168 0.00247 0.00103
Hf9 -0.00151 0.08509 -0.00453
Hf10 -0.00084 0.00076 0.00077
Hf11 0.00113 0.00030 -0.00087
Hf12 0.00089 0.00015 0.00482
Hf13 -0.00200 -0.00038 -0.00359
Hf14 -0.00144 -0.00080 -0.00108
Hf15 0.00202 0.00093 0.00363
Hf16 -0.00111 0.00007 0.00156

Hf9 moved by 0.00000 0.01500 0.00000
Ga1 -0.00269 0.01828 0.00199
Ga2 0.00230 -0.00041 -0.00179
Mo1 -0.00415 -0.00398 0.00510
Mo2 0.00026 0.00346 -0.00149
Mo3 0.00003 0.02816 -0.00192
Mo4 0.00158 0.00093 0.00022
Mo5 0.00424 -0.00097 -0.00522
Mo6 -0.00156 -0.00027 -0.00021
Mo7 -0.00020 0.00069 0.00145
Mo8 -0.00027 0.00075 0.00127
Hf1 -0.00284 -0.00114 -0.00084
Hf2 0.00276 -0.00202 0.00097
Hf3 0.00148 0.02626 -0.00085
Hf4 0.00087 -0.00329 -0.00148
Hf5 0.00312 0.01841 0.00106
Hf6 -0.00281 0.00261 -0.00106
Hf7 -0.00101 -0.00013 0.00093
Hf8 0.00171 -0.00185 0.00141
Hf9 -0.00144 -0.08449 -0.00470
Hf10 -0.00089 -0.00018 0.00070
Hf11 0.00095 0.00071 -0.00076
Hf12 0.00106 -0.00077 0.00470
Hf13 -0.00190 -0.00092 -0.00360
Hf14 -0.00146 0.00019 -0.00104
Hf15 0.00191 0.00037 0.00359
Hf16 -0.00105 -0.00038 0.00154

Hf9 moved by -0.01472 0.00287 0.00000
Ga1 -0.03422 0.00361 0.02873
Ga2 0.00259 -0.00006 -0.00235
Mo1 -0.00689 -0.00029 -0.00212
Mo2 -0.00070 -0.00035 -0.00357
Mo3 -0.00712 0.00532 -0.00644
Mo4 0.00235 0.00003 0.00008
Mo5 0.00226 -0.00079 -0.00574
Mo6 0.00004 0.00003 0.00104
Mo7 -0.00143 0.00116 0.00099
Mo8 -0.00007 0.00046 0.00132
Hf1 -0.00480 -0.00010 -0.00587
Hf2 0.00208 -0.00087 0.00716
Hf3 -0.04286 0.00461 0.01017
Hf4 -0.00178 -0.00040 0.00131
Hf5 -0.01442 0.00328 -0.01272
Hf6 -0.00452 0.00103 -0.00265
Hf7 0.00382 -0.00029 -0.00100
Hf8 -0.03482 -0.00017 0.00000
Hf9 0.14111 -0.01576 -0.01466
Hf10 -0.00177 0.00013 0.00017
Hf11 0.00104 0.00064 -0.00110
Hf12 0.00373 -0.00049 0.00549
Hf13 -0.00277 -0.00075 -0.00388
Hf14 -0.00163 -0.00032 -0.00093
Hf15 0.00273 0.00058 0.00609
Hf16 -0.00193 -0.00023 0.00047

Hf9 moved by 0.01472 -0.00287 0.00000
Ga1 0.02879 -0.00338 -0.02425
Ga2 0.00205 0.00012 -0.00122
Mo1 -0.00158 0.00160 0.01244
Mo2 0.00086 -0.00198 0.00054
Mo3 0.00756 -0.00564 0.00323
Mo4 0.00085 -0.00046 0.00052
Mo5 0.00618 -0.00051 -0.00453
Mo6 -0.00330 0.00038 -0.00165
Mo7 0.00094 0.00118 0.00169
Mo8 -0.00056 -0.00002 0.00122
Hf1 -0.00082 0.00035 0.00430
Hf2 0.00341 -0.00042 -0.00469
Hf3 0.04682 -0.00555 -0.01248
Hf4 0.00382 0.00072 -0.00417
Hf5 0.02034 -0.00372 0.01445
Hf6 -0.00084 0.00018 0.00062
Hf7 -0.00568 -0.00069 0.00260
Hf8 0.03663 0.00067 0.00205
Hf9 -0.14335 0.01675 0.00534
Hf10 0.00006 0.00043 0.00131
Hf11 0.00106 0.00038 -0.00051
Hf12 -0.00176 -0.00014 0.00396
Hf13 -0.00120 -0.00056 -0.00340
Hf14 -0.00127 -0.00030 -0.00127
Hf15 0.00119 0.00070 0.00123
Hf16 -0.00019 -0.00008 0.00267

Hf9 moved by 0.00001 0.00000 -0.01500
Ga1 0.02647 -0.00002 -0.00951
Ga2 0.00183 0.00004 0.00050
Mo1 -0.01140 0.00061 -0.00673
Mo2 0.00237 -0.00121 0.00354
Mo3 -0.00654 -0.00017 -0.02237
Mo4 0.00346 -0.00013 -0.00068
Mo5 0.00342 -0.00064 -0.00583
Mo6 -0.00303 0.00021 -0.00100
Mo7 -0.00167 0.00123 0.00170
Mo8 -0.00053 0.00022 0.00061
Hf1 -0.00491 0.00007 -0.00893
Hf2 0.00462 -0.00065 -0.00467
Hf3 0.01914 -0.00027 -0.01020
Hf4 0.00440 0.00014 -0.00234
Hf5 -0.01507 -0.00013 -0.01837
Hf6 -0.00547 0.00063 -0.00176
Hf7 0.00617 -0.00057 -0.02343
Hf8 -0.01260 0.00023 0.00124
Hf9 -0.01121 0.00039 0.09837
Hf10 -0.00156 0.00032 0.00081
Hf11 0.00058 0.00051 -0.00104
Hf12 0.00178 -0.00025 0.00802
Hf13 -0.00133 -0.00069 -0.00181
Hf14 0.00017 -0.00034 -0.00116
Hf15 0.00261 0.00074 0.00317
Hf16 -0.00171 -0.00028 0.00185

Hf9 moved by -0.00001 0.00000 0.01500
Ga1 -0.03171 -0.00003 0.01342
Ga2 0.00277 0.00002 -0.00413
Mo1 0.00287 0.00069 0.01681
Mo2 -0.00195 -0.00111 -0.00665
Mo3 0.00645 -0.00026 0.01852
Mo4 -0.00031 -0.00030 0.00133
Mo5 0.00498 -0.00066 -0.00440
Mo6 -0.00021 0.00021 0.00033
Mo7 0.00136 0.00109 0.00120
Mo8 -0.00005 0.00021 0.00198
Hf1 -0.00073 0.00018 0.00747
Hf2 0.00069 -0.00056 0.00705
Hf3 -0.01724 -0.00030 0.00893
Hf4 -0.00222 0.00017 -0.00070
Hf5 0.02128 -0.00013 0.02022
Hf6 0.00002 0.00058 -0.00029
Hf7 -0.00788 -0.00043 0.02367
Hf8 0.01582 0.00037 0.00118
Hf9 0.00938 0.00023 -0.10629
Hf10 -0.00015 0.00025 0.00061
Hf11 0.00148 0.00050 -0.00055
Hf12 0.00019 -0.00037 0.00135
Hf13 -0.00254 -0.00062 -0.00539
Hf14 -0.00314 -0.00026 -0.00102
Hf15 0.00123 0.00056 0.00409
Hf16 -0.00036 -0.00004 0.00129

Hf13 moved by 0.00000 -0.01500 0.00000
Ga1 -0.00234 0.00009 0.00174
Ga2 0.00235 0.00002 -0.00178
Mo1 -0.00408 -0.01996 0.00554
Mo2 0.00014 -0.00266 -0.00145
Mo3 0.00045 -0.00039 -0.00133
Mo4 0.00104 -0.02311 0.00045
Mo5 0.00484 -0.02700 -0.00557
Mo6 -0.00179 -0.01289 -0.00023
Mo7 -0.00017 -0.00062 0.00139
Mo8 -0.00047 -0.01008 0.00124
Hf1 -0.00281 0.00052 -0.00068
Hf2 0.00266 -0.00091 0.00112
Hf3 0.00089 -0.00201 -0.00065
Hf4 0.00122 0.00431 -0.00178
Hf5 0.00287 0.00093 0.00070
Hf6 -0.00269 0.00070 -0.00099
Hf7 -0.00116 0.00621 0.00107
Hf8 0.00145 0.00116 0.00122
Hf9 -0.00106 0.00058 -0.00477
Hf10 -0.00067 0.00141 0.00078
Hf11 0.00082 -0.01971 -0.00125
Hf12 0.00098 -0.00003 0.00481
Hf13 -0.00187 0.08620 -0.00338
Hf14 -0.00141 0.00358 -0.00119
Hf15 0.00193 0.00609 0.00340
Hf16 -0.00114 0.00757 0.00158

Hf13 moved by 0.00000 0.01500 0.00000
Ga1 -0.00227 -0.00014 0.00185
Ga2 0.00228 0.00003 -0.00182
Mo1 -0.00391 0.02123 0.00547
Mo2 0.00021 0.00033 -0.00134
Mo3 0.00032 -0.00004 -0.00119
Mo4 0.00093 0.02271 0.00079
Mo5 0.00479 0.02571 -0.00549
Mo6 -0.00155 0.01330 -0.00052
Mo7 -0.00025 0.00295 0.00141
Mo8 -0.00033 0.01051 0.00116
Hf1 -0.00278 -0.00027 -0.00069
Hf2 0.00273 -0.00030 0.00101
Hf3 0.00081 0.00144 -0.00080
Hf4 0.00103 -0.00400 -0.00177
Hf5 0.00276 -0.00119 0.00066
Hf6 -0.00270 0.00051 -0.00114
Hf7 -0.00086 -0.00723 0.00067
Hf8 0.00145 -0.00056 0.00094
Hf9 -0.00096 0.00004 -0.00470
Hf10 -0.00092 -0.00085 0.00086
Hf11 0.00078 0.02075 -0.00114
Hf12 0.00100 -0.00059 0.00463
Hf13 -0.00180 -0.08750 -0.00317
Hf14 -0.00148 -0.00418 -0.00098
Hf15 0.00160 -0.00480 0.00375
Hf16 -0.00087 -0.00786 0.00154

Hf13 moved by -0.01472 0.00287 0.00000
Ga1 -0.00250 -0.00004 0.00171
Ga2 0.00242 0.00003 -0.00167
Mo1 -0.01800 0.00445 0.00668
Mo2 0.00075 -0.00094 -0.00094
Mo3 -0.00128 -0.00014 -0.01021
Mo4 -0.02010 0.00458 0.02401
Mo5 -0.03086 0.00431 0.00166
Mo6 -0.02225 0.00244 -0.01476
Mo7 0.00049 0.00147 0.00266
Mo8 0.01087 0.00221 0.01224
Hf1 -0.00349 0.00006 -0.00135
Hf2 0.00244 -0.00056 0.00079
Hf3 0.00063 0.00013 -0.00126
Hf4 0.01075 -0.00063 0.00771
Hf5 0.00302 -0.00030 0.00101
Hf6 -0.00259 0.00061 -0.00071
Hf7 -0.00267 -0.00195 0.00103
Hf8 -0.00084 0.00018 0.00020
Hf9 -0.00175 0.00021 -0.00412
Hf10 -0.00263 -0.00006 -0.00245
Hf11 -0.01799 0.00446 -0.02066
Hf12 0.00173 -0.00031 0.00542
Hf13 0.13328 -0.01735 -0.00349
Hf14 -0.00185 -0.00094 -0.00052
Hf15 -0.03585 -0.00020 -0.00671
Hf16 -0.00174 -0.00170 0.00373

Hf13 moved by 0.01472 -0.00287 0.00000
Ga1 -0.00212 -0.00001 0.00187
Ga2 0.00220 0.00002 -0.00192
Mo1 0.00982 -0.00330 0.00359
Mo2 -0.00037 -0.00139 -0.00187
Mo3 0.00201 -0.00031 0.00770
Mo4 0.02179 -0.00463 -0.02239
Mo5 0.04019 -0.00587 -0.01287
Mo6 0.01811 -0.00204 0.01370
Mo7 -0.00086 0.00085 0.00014
Mo8 -0.01177 -0.00176 -0.00976
Hf1 -0.00210 0.00019 -0.00003
Hf2 0.00303 -0.00065 0.00130
Hf3 0.00111 -0.00069 -0.00016
Hf4 -0.00856 0.00088 -0.01094
Hf5 0.00258 0.00006 0.00038
Hf6 -0.00282 0.00060 -0.00141
Hf7 0.00053 0.00089 0.00049
Hf8 0.00374 0.00043 0.00201
Hf9 -0.00017 0.00041 -0.00533
Hf10 0.00100 0.00062 0.00398
Hf11 0.01989 -0.00328 0.01826
Hf12 0.00017 -0.00032 0.00410
Hf13 -0.13703 0.01597 -0.00298
Hf14 -0.00107 0.00034 -0.00161
Hf15 0.04098 0.00156 0.01447
Hf16 -0.00028 0.00144 -0.00071

Hf13 moved by 0.00001 0.00000 -0.01500
Ga1 -0.00220 -0.00003 0.00163
Ga2 0.00204 0.00002 -0.00150
Mo1 -0.00272 0.00056 -0.00816
Mo2 -0.00018 -0.00114 -0.00133
Mo3 -0.00931 -0.00018 -0.01154
Mo4 0.01087 -0.00021 -0.02285
Mo5 0.02741 -0.00059 -0.01630
Mo6 -0.00595 0.00022 0.00895
Mo7 -0.00056 0.00119 0.00289
Mo8 -0.00159 0.00017 -0.02048
Hf1 -0.00304 0.00020 -0.00110
Hf2 0.00232 -0.00055 0.00047
Hf3 -0.00024 -0.00035 -0.00327
Hf4 0.01474 0.00028 -0.04505
Hf5 0.00314 -0.00017 0.00072
Hf6 -0.00296 0.00056 -0.00159
Hf7 0.00048 -0.00045 -0.00027
Hf8 0.00219 0.00034 0.00034
Hf9 -0.00121 0.00031 -0.00296
Hf10 -0.00386 0.00027 -0.00012
Hf11 -0.02163 0.00048 -0.03879
Hf12 0.00340 -0.00029 0.00420
Hf13 -0.00176 -0.00077 0.15327
Hf14 0.00208 -0.00032 -0.00605
Hf15 -0.00891 0.00047 0.00974
Hf16 -0.00257 -0.00002 -0.00085

Hf13 moved by -0.00001 0.00000 0.01500
Ga1 -0.00242 -0.00003 0.00197
Ga2 0.00259 0.00004 -0.00213
Mo1 -0.00560 0.00072 0.01866
Mo2 0.00054 -0.00119 -0.00146
Mo3 0.01013 -0.00024 0.00929
Mo4 -0.00849 -0.00021 0.02363
Mo5 -0.01818 -0.00070 0.00555
Mo6 0.00282 0.00020 -0.00973
Mo7 0.00018 0.00115 -0.00009
Mo8 0.00112 0.00025 0.02207
Hf1 -0.00255 0.00004 -0.00024
Hf2 0.00312 -0.00066 0.00165
Hf3 0.00195 -0.00022 0.00175
Hf4 -0.01316 0.00003 0.04353
Hf5 0.00248 -0.00007 0.00067
Hf6 -0.00244 0.00064 -0.00054
Hf7 -0.00254 -0.00056 0.00206
Hf8 0.00079 0.00027 0.00176
Hf9 -0.00072 0.00030 -0.00654
Hf10 0.00226 0.00029 0.00170
Hf11 0.02249 0.00053 0.03587
Hf12 -0.00156 -0.00032 0.00512
Hf13 -0.00096 -0.00053 -0.15956
Hf14 -0.00500 -0.00028 0.00389
Hf15 0.01266 0.00082 -0.00274
Hf16 0.00048 -0.00028 0.00387
```

### The modes' shifts

Each relaxed mode's eigenvector was applied to the two cells' dynamical matrices, which gives its frequency in each to first order and keeps the modes paired. The bulk modulus from the two cells is 3.3673/0.02400 = 140.3 GPa. For the highest mode the slope is (219.77 − 217.00)/3.3673 = 0.82 cm⁻¹ per GPa, and its Grüneisen parameter, the modulus times the slope over the frequency, is 140.3 × 0.82/218.4 = 0.53. An error bar is half the difference between the slopes from squeezing and from stretching, so it holds both the noise and the curvature.

| cm⁻¹ | Symmetry | Squeezed | Stretched | Slope (cm⁻¹ per GPa) | Grüneisen parameter | Kinetic energy and motion |
| --- | --- | --- | --- | --- | --- | --- |
| 41.52 | Ag | 42.15 | 40.88 | 0.38 ± 0.02 | 1.28 | Hf 83% |
| 44.14 | Ag | 44.66 | 43.60 | 0.32 ± 0.02 | 1.01 | Hf 82% |
| 44.31 | Au | 44.94 | 43.69 | 0.37 ± 0.01 | 1.18 | Hf 78%, Mo 18% |
| 44.77 | Au | 45.20 | 44.33 | 0.26 ± 0.01 | 0.81 | Hf 77%, Mo 20% |
| 63.33 | Ag | 64.67 | 62.04 | 0.78 ± 0.01 | 1.73 | Hf 78% |
| 65.37 | Au | 66.55 | 64.21 | 0.70 ± 0.01 | 1.49 | Hf 74% |
| 69.95 | Ag | 71.26 | 68.62 | 0.78 ± 0.03 | 1.57 | Hf 97% |
| 73.67 | Au | 74.83 | 72.52 | 0.68 ± 0.02 | 1.30 | Hf 74%, Mo 22% |
| 74.03 | Ag | 75.42 | 72.66 | 0.82 ± 0.02 | 1.55 | Hf 86% |
| 74.47 | Au | 75.82 | 73.12 | 0.80 ± 0.03 | 1.52 | Hf 99% |
| 76.87 | Ag | 78.00 | 75.74 | 0.67 ± 0.02 | 1.23 | Hf 79% |
| 78.04 | Au | 79.19 | 76.89 | 0.68 ± 0.02 | 1.23 | Hf 93% |
| 78.74 | Au | 79.93 | 77.57 | 0.70 ± 0.02 | 1.25 | Hf 94% |
| 80.30 | Ag | 81.58 | 79.03 | 0.76 ± 0.02 | 1.32 | Hf 95% |
| 82.07 | Ag | 82.82 | 81.32 | 0.45 ± 0.02 | 0.76 | Hf 73%, Mo 19% |
| 85.96 | Ag | 86.99 | 84.91 | 0.62 ± 0.02 | 1.01 | Hf 89% |
| 87.24 | Au | 88.24 | 86.22 | 0.60 ± 0.02 | 0.96 | Hf 88% |
| 89.41 | Ag | 90.91 | 87.92 | 0.89 ± 0.02 | 1.39 | Hf 96% |
| 91.81 | Au | 93.00 | 90.60 | 0.71 ± 0.03 | 1.09 | Mo 51%, Hf 46% |
| 92.37 | Ag | 93.54 | 91.21 | 0.69 ± 0.02 | 1.05 | Hf 82% |
| 94.03 | Au | 95.18 | 92.87 | 0.69 ± 0.03 | 1.02 | Hf 86% |
| 95.30 | Au | 96.38 | 94.24 | 0.64 ± 0.02 | 0.94 | Hf 83% |
| 96.65 | Ag | 97.74 | 95.59 | 0.64 ± 0.02 | 0.93 | Hf 64%, Mo 23% |
| 97.28 | Ag | 98.49 | 96.07 | 0.72 ± 0.03 | 1.04 | Hf 93% |
| 98.24 | Au | 99.43 | 97.04 | 0.71 ± 0.02 | 1.01 | Hf 93% |
| 102.59 | Au | 103.67 | 101.52 | 0.64 ± 0.02 | 0.87 | Hf 78%, Mo 16% |
| 106.77 | Ag | 108.20 | 105.35 | 0.85 ± 0.02 | 1.11 | Hf 98% |
| 110.02 | Au | 111.23 | 108.80 | 0.72 ± 0.03 | 0.92 | Hf 91% |
| 110.06 | Ag | 111.21 | 108.88 | 0.69 ± 0.03 | 0.88 | Hf 84%, Mo 16% |
| 110.92 | Ag | 112.82 | 109.06 | 1.12 ± 0.02 | 1.41 | Hf 83%, Mo 15% |
| 111.38 | Au | 113.04 | 109.73 | 0.98 ± 0.03 | 1.24 | Hf 94% |
| 111.71 | Au | 113.25 | 110.20 | 0.91 ± 0.02 | 1.14 | Hf 84% |
| 112.44 | Ag | 113.92 | 110.96 | 0.88 ± 0.02 | 1.10 | Hf 84% |
| 112.77 | Ag | 113.71 | 111.82 | 0.56 ± 0.02 | 0.70 | Hf 97% |
| 121.80 | Ag | 124.57 | 119.06 | 1.64 ± 0.03 | 1.89 | Hf 87% |
| 123.95 | Au | 126.34 | 121.58 | 1.41 ± 0.03 | 1.60 | Hf 88% |
| 127.13 | Ag | 129.78 | 124.54 | 1.56 ± 0.03 | 1.72 | Hf 71%, Mo 28% |
| 127.63 | Au | 129.72 | 125.57 | 1.23 ± 0.03 | 1.35 | Hf 56%, Mo 42% |
| 129.14 | Au | 130.83 | 127.43 | 1.01 ± 0.04 | 1.10 | Mo 85% |
| 131.87 | Ag | 134.14 | 129.63 | 1.34 ± 0.03 | 1.43 | Hf 90% |
| 135.07 | Au | 137.92 | 132.26 | 1.68 ± 0.03 | 1.74 | Hf 73%, Mo 23% |
| 137.84 | Ag | 140.07 | 135.67 | 1.31 ± 0.02 | 1.33 | Hf 91% |
| 138.15 | Au | 140.83 | 135.48 | 1.59 ± 0.04 | 1.62 | Hf 77%, Mo 20% |
| 142.25 | Au | 144.63 | 139.89 | 1.41 ± 0.03 | 1.39 | Hf 71%, Mo 20% |
| 144.65 | Au | 147.02 | 142.31 | 1.40 ± 0.03 | 1.36 | Hf 83% |
| 145.14 | Ag | 147.42 | 142.86 | 1.35 ± 0.04 | 1.31 | Hf 80%, Mo 17% |
| 145.20 | Ag | 147.24 | 143.13 | 1.22 ± 0.04 | 1.18 | Mo 65%, Hf 28% |
| 152.79 | Ag | 155.35 | 150.24 | 1.52 ± 0.04 | 1.39 | Hf 79%, Mo 19% |
| 154.24 | Ag | 158.20 | 150.32 | 2.34 ± 0.05 | 2.13 | Ga 81% |
| 155.06 | Au | 158.19 | 151.95 | 1.86 ± 0.05 | 1.68 | Hf 53%, Mo 45% |
| 157.04 | Au | 161.37 | 152.76 | 2.56 ± 0.05 | 2.29 | Ga 83%, Hf 15% |
| 160.12 | Au | 163.89 | 156.36 | 2.24 ± 0.05 | 1.96 | Mo 56%, Hf 42% |
| 160.91 | Au | 164.34 | 157.45 | 2.05 ± 0.06 | 1.78 | Mo 82%, Hf 18% |
| 162.31 | Ag | 164.80 | 159.83 | 1.48 ± 0.04 | 1.28 | Hf 92% |
| 163.80 | Au | 166.39 | 161.18 | 1.55 ± 0.05 | 1.32 | Mo 71%, Hf 28% |
| 164.86 | Au | 167.89 | 161.83 | 1.80 ± 0.05 | 1.53 | Hf 47%, Mo 43% |
| 165.20 | Ag | 168.37 | 161.99 | 1.89 ± 0.06 | 1.61 | Mo 91% |
| 166.14 | Ag | 169.42 | 162.93 | 1.93 ± 0.03 | 1.63 | Mo 64%, Hf 31% |
| 170.33 | Au | 173.41 | 167.27 | 1.82 ± 0.04 | 1.50 | Mo 45%, Hf 39%, Ga 16% |
| 170.45 | Ag | 173.06 | 167.86 | 1.55 ± 0.04 | 1.27 | Mo 63%, Hf 31% |
| 174.75 | Au | 177.35 | 172.19 | 1.53 ± 0.03 | 1.23 | Mo 75%, Hf 22% |
| 176.83 | Ag | 179.66 | 174.13 | 1.64 ± 0.01 | 1.30 | Mo 63%, Hf 30% |
| 178.26 | Au | 182.22 | 174.35 | 2.34 ± 0.05 | 1.84 | Ga 47%, Hf 38%, Mo 15% |
| 179.81 | Ag | 183.34 | 176.29 | 2.09 ± 0.05 | 1.63 | Mo 94% |
| 183.58 | Au | 186.38 | 180.82 | 1.65 ± 0.03 | 1.26 | Mo 36%, Ga 33%, Hf 31% |
| 187.09 | Ag | 190.54 | 183.72 | 2.03 ± 0.03 | 1.52 | Ga 43%, Hf 36%, Mo 20% |
| 189.43 | Ag | 193.50 | 185.40 | 2.40 ± 0.05 | 1.78 | Ga 56%, Hf 31% |
| 191.14 | Au | 193.25 | 189.06 | 1.24 ± 0.03 | 0.91 | Mo 74%, Hf 19% |
| 192.91 | Ag | 195.96 | 189.92 | 1.80 ± 0.03 | 1.31 | Mo 78%, Hf 18% |
| 197.49 | Ag | 199.68 | 195.31 | 1.30 ± 0.03 | 0.92 | Mo 79% |
| 198.90 | Ag | 201.41 | 196.36 | 1.50 ± 0.05 | 1.06 | Mo 83%, Hf 16% |
| 199.12 | Au | 201.54 | 196.68 | 1.44 ± 0.04 | 1.02 | Mo 86% |
| 208.14 | Ag | 210.49 | 205.77 | 1.40 ± 0.04 | 0.95 | Mo 94% |
| 209.14 | Au | 212.11 | 206.19 | 1.76 ± 0.04 | 1.18 | Mo 89% |
| 218.45 | Ag | 219.77 | 217.00 | 0.82 ± 0.06 | 0.53 | Mo 96% |

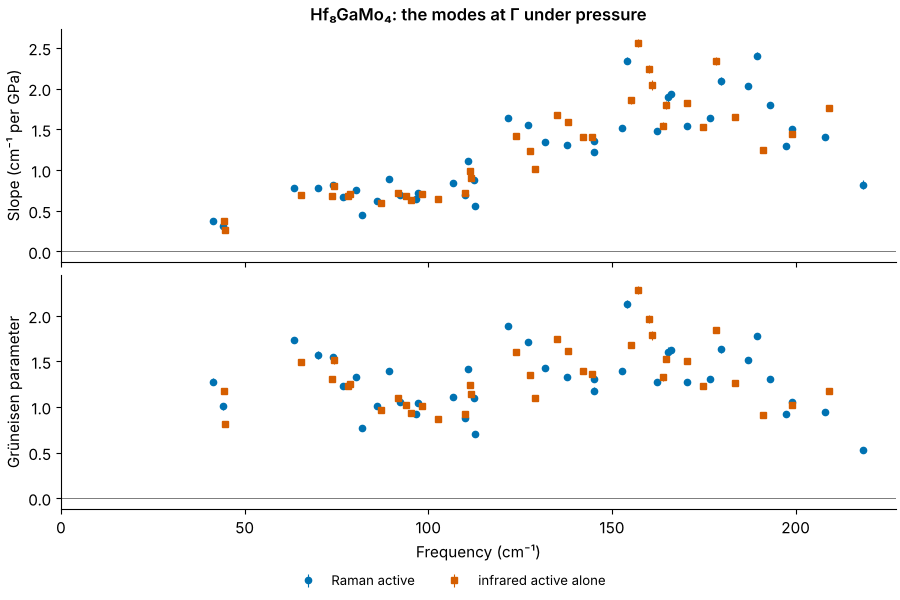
The slope with pressure (top) and the Grüneisen parameter (bottom) of each mode at Γ of polymorph F2 of Hf8GaMo4. An error bar is half the difference between the slopes from squeezing and from stretching.

The error bars are numerical, and rounded up. They leave out the functional's own error, which is usually the larger, and all effects of temperature.


```
Our DFT code, r²SCAN+rVV10, the stress and forces of a strained cell: 26 atoms (P-1 at rest), 12×5×3 k-points, 500 eV, 11 s (median of 12 runs) on one NVIDIA GB200 GPU
Our DFT code, r²SCAN+rVV10, the forces in the squeezed cell: 26 atoms (P-1 at rest), 11×4×2 k-points, 500 eV, 8 s (median of 79 runs) on one NVIDIA GB200 GPU
Our DFT code, r²SCAN+rVV10, the forces in the stretched cell: 26 atoms (P-1 at rest), 11×4×2 k-points, 500 eV, 8 s (median of 79 runs) on one NVIDIA GB200 GPU
```

## Thermal expansion and heat capacity of polymorph F2

The phonons here are calculated in the learned interatomic potential that was used for the structure search.

A harmonic crystal doesn't expand. A real one does because its frequencies change with strain, so that straining it can lower the phonons' free energy at the cost of some elastic energy. Two routes are taken. The first expands to first order about the static structure, which gives every direction. The second finds the least of the free energy over several volumes, which also gives the bulk modulus against temperature, but it keeps the static shape of the cell at each volume. Neither includes the change of frequency that the phonons' own amplitudes bring.

Polymorph F2's values are those of ordering F2-1 (C2/m, 26 atoms) alone. It stands for 100% of the weight at 300 K, which is its own and that of any other orderings that weren't calculated and are assigned to it. It is periodic, so disorder among the sites isn't included.

### Polymorph F2

The ordering (C2/m, 26 atoms) was taken from DFT and relaxed again in the learned potential, since phonons need a structure at rest in the forces that are used. Its volume went from 19.032 to 19.261 Å³ per atom, a change of 1.2%, and the furthest that an atom moved within the cell was 0.029 Å. The conventional cell is then a = 17.149, b = 3.338 and c = 17.499 Å, with α = 90.0°, β = 90.0° and γ = 90.0°.

The force constants come from moving each of the 26 atoms of the primitive cell by ±0.02 Å along three axes, in a supercell of 2262 atoms whose shortest repeat is 37.0 Å. On a mesh of 20×8×4 wave vectors, which avoids Γ, the frequencies reach 6.83 THz and average 3.86 THz. The lowest is 0.24 THz, so none is imaginary.

The mesh's modes are spread as follows, per atom of the crystal. Each mode is divided among the elements by their shares of its kinetic energy.

| Frequency (THz) | All | Ga | Mo | Hf |
| --- | --- | --- | --- | --- |
| 0.23 to 0.46 | 0.0010 | 0.0000 | 0.0002 | 0.0007 |
| 0.46 to 0.68 | 0.0050 | 0.0002 | 0.0010 | 0.0038 |
| 0.68 to 0.91 | 0.0079 | 0.0003 | 0.0016 | 0.0061 |
| 0.91 to 1.14 | 0.0139 | 0.0005 | 0.0026 | 0.0108 |
| 1.14 to 1.37 | 0.0234 | 0.0011 | 0.0041 | 0.0183 |
| 1.37 to 1.59 | 0.0355 | 0.0017 | 0.0059 | 0.0279 |
| 1.59 to 1.82 | 0.0566 | 0.0035 | 0.0080 | 0.0451 |
| 1.82 to 2.05 | 0.0826 | 0.0069 | 0.0096 | 0.0661 |
| 2.05 to 2.28 | 0.1087 | 0.0087 | 0.0110 | 0.0890 |
| 2.28 to 2.50 | 0.1252 | 0.0063 | 0.0131 | 0.1059 |
| 2.50 to 2.73 | 0.1585 | 0.0063 | 0.0163 | 0.1358 |
| 2.73 to 2.96 | 0.1852 | 0.0068 | 0.0166 | 0.1619 |
| 2.96 to 3.19 | 0.1989 | 0.0058 | 0.0187 | 0.1744 |
| 3.19 to 3.41 | 0.2224 | 0.0059 | 0.0217 | 0.1948 |
| 3.41 to 3.64 | 0.1608 | 0.0051 | 0.0201 | 0.1356 |
| 3.64 to 3.87 | 0.1468 | 0.0042 | 0.0206 | 0.1220 |
| 3.87 to 4.10 | 0.1502 | 0.0040 | 0.0323 | 0.1139 |
| 4.10 to 4.32 | 0.1403 | 0.0048 | 0.0348 | 0.1007 |
| 4.32 to 4.55 | 0.1436 | 0.0062 | 0.0415 | 0.0959 |
| 4.55 to 4.78 | 0.1364 | 0.0135 | 0.0659 | 0.0569 |
| 4.78 to 5.01 | 0.1855 | 0.0167 | 0.1213 | 0.0474 |
| 5.01 to 5.23 | 0.1802 | 0.0316 | 0.1093 | 0.0392 |
| 5.23 to 5.46 | 0.2173 | 0.0393 | 0.1343 | 0.0438 |
| 5.46 to 5.69 | 0.1486 | 0.0329 | 0.0869 | 0.0288 |
| 5.69 to 5.92 | 0.0900 | 0.0182 | 0.0575 | 0.0144 |
| 5.92 to 6.15 | 0.0370 | 0.0002 | 0.0327 | 0.0041 |
| 6.15 to 6.37 | 0.0077 | 0.0000 | 0.0070 | 0.0007 |
| 6.37 to 6.60 | 0.0077 | 0.0000 | 0.0071 | 0.0006 |
| 6.60 to 6.83 | 0.0231 | 0.0000 | 0.0214 | 0.0016 |

#### Heat capacity and entropy

With x = hν/kT, a mode adds k·x²eˣ/(eˣ − 1)² to the heat capacity, k[x/(eˣ − 1) − ln(1 − e⁻ˣ)] to the entropy, and hν/2 + kT ln(1 − e⁻ˣ) to the free energy. These are averaged over the mesh, and given per atom. The mean square frequency is 16.51 THz², which corresponds to a Debye temperature of (h/k)·√(5⟨ν²⟩/3) = 252 K.

| T (K) | Free energy (meV) | Energy (meV) | Entropy (k) | Cv (k) | Cv (J/(g K)) |
| --- | --- | --- | --- | --- | --- |
| 0 | 23.96 | 23.96 | 0.0000 | 0.0000 | 0.0000 |
| 30 | 23.86 | 24.27 | 0.1571 | 0.4450 | 0.0256 |
| 40 | 23.65 | 24.81 | 0.3350 | 0.8132 | 0.0467 |
| 50 | 23.27 | 25.66 | 0.5556 | 1.1715 | 0.0673 |
| 75 | 21.42 | 28.98 | 1.1700 | 1.8493 | 0.1062 |
| 100 | 18.25 | 33.43 | 1.7616 | 2.2461 | 0.1290 |
| 125 | 13.87 | 38.54 | 2.2899 | 2.4783 | 0.1424 |
| 150 | 8.43 | 44.04 | 2.7554 | 2.6211 | 0.1506 |
| 200 | −5.18 | 55.72 | 3.5336 | 2.7768 | 0.1595 |
| 250 | −21.81 | 67.86 | 4.1624 | 2.8539 | 0.1640 |
| 300 | −40.90 | 80.26 | 4.6869 | 2.8973 | 0.1664 |
| 350 | −62.09 | 92.81 | 5.1357 | 2.9240 | 0.1680 |
| 400 | −85.08 | 105.44 | 5.5273 | 2.9415 | 0.1690 |
| 450 | −109.66 | 118.15 | 5.8745 | 2.9536 | 0.1697 |
| 500 | −135.65 | 130.89 | 6.1862 | 2.9624 | 0.1702 |
| 600 | −191.36 | 156.47 | 6.7274 | 2.9738 | 0.1708 |
| 700 | −251.36 | 182.13 | 7.1864 | 2.9807 | 0.1712 |
| 800 | −315.04 | 207.84 | 7.5847 | 2.9852 | 0.1715 |
| 900 | −381.95 | 233.58 | 7.9365 | 2.9883 | 0.1717 |
| 1000 | −451.72 | 259.34 | 8.2515 | 2.9905 | 0.1718 |

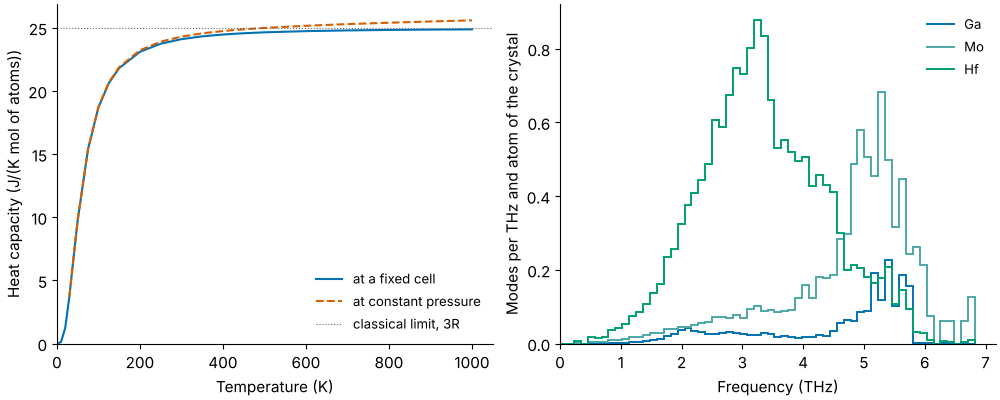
The lattice's heat capacity in F2 (left), and the density of the phonons from which it comes, divided among the elements by their shares of each mode's kinetic energy (right).

#### Stiffness

The cell was strained by ±0.6% in each of the six Voigt directions, with shears as engineering strains, and its atoms were relaxed each time. x, y and z are the Cartesian axes in which the conventional cell's unit vectors are a = (1.000, 0.000, 0.000), b = (0.000, 1.000, 0.000), c = (0.000, 0.000, 1.000). Stresses are in GPa, and positive in tension.

| Strain | xx | yy | zz | yz | xz | xy | Energy (meV/atom) | Largest shift (Å) |
| --- | --- | --- | --- | --- | --- | --- | --- | --- |
| +xx | 1.225 | 0.596 | 0.579 | 0.000 | −0.016 | 0.000 | 0.443 | 0.006 |
| −xx | −1.264 | −0.614 | −0.595 | 0.000 | 0.014 | 0.000 | 0.453 | 0.006 |
| +yy | 0.598 | 1.314 | 0.628 | 0.000 | −0.032 | 0.000 | 0.476 | 0.003 |
| −yy | −0.611 | −1.362 | −0.643 | 0.000 | 0.034 | 0.000 | 0.487 | 0.003 |
| +zz | 0.578 | 0.625 | 1.138 | 0.000 | 0.088 | 0.000 | 0.412 | 0.010 |
| −zz | −0.595 | −0.645 | −1.175 | 0.000 | −0.088 | 0.000 | 0.421 | 0.010 |
| +yz | −0.002 | −0.001 | −0.003 | 0.391 | −0.003 | 0.051 | 0.140 | 0.004 |
| −yz | −0.002 | −0.001 | −0.003 | −0.391 | −0.003 | −0.051 | 0.140 | 0.004 |
| +xz | −0.015 | −0.037 | 0.086 | 0.000 | 0.403 | 0.000 | 0.145 | 0.005 |
| −xz | 0.015 | 0.029 | −0.091 | 0.000 | −0.408 | 0.000 | 0.146 | 0.005 |
| +xy | −0.002 | −0.001 | −0.004 | 0.051 | 0.000 | 0.380 | 0.136 | 0.003 |
| −xy | −0.002 | −0.001 | −0.004 | −0.051 | 0.000 | −0.380 | 0.136 | 0.003 |

Each column of the stiffness is the difference between two such stresses over 0.012. So C₁₁ = (1.225 − (−1.264))/0.012 = 207.4 GPa. Making the matrix symmetric and giving it the relaxed structure's symmetry changes no entry by more than 0.1 GPa.

| C (GPa) | xx | yy | zz | yz | xz | xy |
| --- | --- | --- | --- | --- | --- | --- |
| xx | 207.4 | 100.8 | 97.8 | 0.0 | −2.5 | 0.0 |
| yy | 100.8 | 223.0 | 105.9 | 0.0 | −5.5 | 0.0 |
| zz | 97.8 | 105.9 | 192.8 | 0.0 | 14.7 | 0.0 |
| yz | 0.0 | 0.0 | 0.0 | 65.1 | 0.0 | 8.5 |
| xz | −2.5 | −5.5 | 14.7 | 0.0 | 67.5 | 0.0 |
| xy | 0.0 | 0.0 | 0.0 | 8.5 | 0.0 | 63.4 |

Its least eigenvalue is 55.8 GPa, so it resists every strain. Its inverse is the compliance S, and one over the sum of S's upper left nine entries is the static bulk modulus under even pressure, 136.1 GPa.

#### Grüneisen parameters

The force constants were calculated again in each of the twelve strained cells. A mode with eigenvector e and angular frequency ω then has γᵢ = −⟨e|∂D/∂εᵢ|e⟩/(2ω²) = −∂ln ω/∂εᵢ, where D is the dynamical matrix, and its volume parameter is the mean of γ along x, y and z. The optical modes at Γ are these. Each tensor is given the relaxed structure's symmetry, since a supercell can have less. Modes within 0.005 THz share their mean.

| Mode | THz | Mostly | γ xx | γ yy | γ zz | γ volume |
| --- | --- | --- | --- | --- | --- | --- |
| 4 | 1.23 | Hf 83% | 1.10 | 0.71 | 1.10 | 0.97 |
| 5 | 1.28 | Hf 81% | 0.44 | 1.21 | 0.97 | 0.87 |
| 6 | 1.29 | Hf 77% | 0.55 | 0.59 | 1.27 | 0.81 |
| 7 | 1.30 | Hf 78% | 0.55 | 0.59 | 1.27 | 0.81 |
| 8 | 1.80 | Hf 75% | 2.20 | −0.13 | 2.65 | 1.57 |
| 9 | 1.87 | Hf 70% | 1.66 | −0.36 | 2.28 | 1.19 |
| 10 | 2.12 | Hf 97% | 1.20 | 0.82 | 1.58 | 1.20 |
| 11 | 2.16 | Hf 74% | 1.04 | 0.79 | 1.91 | 1.25 |
| 12 | 2.18 | Hf 85% | 1.06 | 1.45 | 1.60 | 1.37 |
| 13 | 2.20 | Hf 98% | 1.60 | 0.47 | 1.66 | 1.24 |
| 14 | 2.23 | Hf 78% | 1.36 | 0.60 | 1.61 | 1.19 |
| 15 | 2.29 | Hf 93% | 1.04 | 1.27 | 1.47 | 1.26 |
| 16 | 2.32 | Hf 74% | 1.98 | 0.07 | 0.55 | 0.87 |
| 17 | 2.37 | Hf 95% | 1.04 | 0.36 | 1.98 | 1.13 |
| 18 | 2.43 | Hf 94% | 1.32 | 0.39 | 1.82 | 1.18 |
| 19 | 2.58 | Hf 84% | 1.16 | 0.98 | 1.18 | 1.10 |
| 20 | 2.62 | Hf 72% | 2.28 | 0.53 | 0.31 | 1.04 |
| 21 | 2.64 | Hf 60% | 0.99 | 1.17 | 1.19 | 1.12 |
| 22 | 2.65 | Hf 85% | 1.32 | 0.83 | 1.03 | 1.06 |
| 23 | 2.68 | Hf 93% | 0.97 | 0.55 | 1.70 | 1.07 |
| 24 | 2.73 | Hf 82% | 1.35 | 0.66 | 0.47 | 0.83 |
| 25 | 2.81 | Hf 85% | 1.38 | 0.19 | 1.08 | 0.89 |
| 26 | 2.85 | Hf 63% | 1.38 | 0.66 | 1.16 | 1.06 |
| 27 | 2.88 | Hf 91% | 0.77 | 0.17 | 1.45 | 0.79 |
| 28 | 2.96 | Hf 91% | 1.25 | 0.20 | 1.00 | 0.82 |
| 29 | 2.97 | Hf 78% | 1.20 | 0.27 | 0.99 | 0.82 |
| 30 | 3.18 | Hf 76% | 1.63 | 0.51 | 0.58 | 0.91 |
| 31 | 3.24 | Hf 92% | 0.97 | 0.33 | 0.95 | 0.75 |
| 32 | 3.26 | Hf 94% | 0.77 | 0.43 | 2.04 | 1.08 |
| 33 | 3.30 | Hf 90% | 1.29 | 0.00 | 1.46 | 0.92 |
| 34 | 3.33 | Hf 86% | 1.31 | 1.01 | 1.35 | 1.22 |
| 35 | 3.35 | Hf 88% | 1.44 | 0.36 | 1.34 | 1.05 |
| 36 | 3.35 | Hf 88% | 1.44 | 0.36 | 1.34 | 1.05 |
| 37 | 3.36 | Hf 96% | 1.44 | 0.36 | 1.34 | 1.05 |
| 38 | 3.62 | Hf 90% | 2.96 | 1.38 | 1.48 | 1.94 |
| 39 | 3.68 | Hf 75% | 1.45 | 1.21 | 2.33 | 1.66 |
| 40 | 3.74 | Hf 70% | 1.61 | 0.99 | 1.60 | 1.40 |
| 41 | 3.77 | Hf 69% | 1.55 | 1.09 | 2.31 | 1.65 |
| 42 | 3.86 | Mo 83% | 1.24 | 0.63 | 1.00 | 0.95 |
| 43 | 3.95 | Hf 85% | 1.55 | 1.13 | 1.82 | 1.50 |
| 44 | 3.99 | Hf 77% | 2.25 | 1.26 | 1.92 | 1.81 |
| 45 | 4.10 | Hf 77% | 1.60 | 1.20 | 1.74 | 1.51 |
| 46 | 4.13 | Hf 91% | 1.51 | 0.89 | 1.90 | 1.44 |
| 47 | 4.21 | Hf 68% | 1.70 | 1.37 | 1.89 | 1.65 |
| 48 | 4.24 | Mo 70% | 1.40 | 0.51 | 1.22 | 1.04 |
| 49 | 4.32 | Hf 90% | 2.37 | 1.00 | 1.05 | 1.48 |
| 50 | 4.36 | Hf 89% | 1.72 | 1.13 | 1.40 | 1.42 |
| 51 | 4.55 | Ga 81% | 2.18 | 1.21 | 2.98 | 2.12 |
| 52 | 4.58 | Hf 79% | 1.76 | 1.08 | 1.74 | 1.53 |
| 53 | 4.60 | Mo 56% | 1.48 | 1.35 | 1.84 | 1.56 |
| 54 | 4.64 | Mo 58% | 2.37 | 1.74 | 1.54 | 1.88 |
| 55 | 4.68 | Ga 58% | 2.12 | 1.37 | 2.59 | 2.03 |
| 56 | 4.76 | Hf 83% | 1.02 | 1.02 | 2.39 | 1.48 |
| 57 | 4.78 | Mo 49% | 2.03 | 2.03 | 1.80 | 1.95 |
| 58 | 4.87 | Mo 56% | 1.74 | 1.88 | 1.58 | 1.74 |
| 59 | 4.90 | Hf 51% | 1.43 | 1.44 | 2.00 | 1.63 |
| 60 | 4.91 | Mo 78% | 1.59 | 2.09 | 1.53 | 1.74 |
| 61 | 4.94 | Mo 93% | 0.92 | 2.50 | 1.49 | 1.64 |
| 62 | 5.02 | Hf 42% | 1.86 | 1.48 | 1.57 | 1.64 |
| 63 | 5.05 | Mo 58% | 2.01 | 1.43 | 1.66 | 1.70 |
| 64 | 5.13 | Mo 75% | 1.57 | 1.33 | 1.20 | 1.37 |
| 65 | 5.31 | Mo 92% | 1.14 | 1.74 | 1.22 | 1.36 |
| 66 | 5.32 | Ga 42% | 2.10 | 1.87 | 1.68 | 1.88 |
| 67 | 5.34 | Mo 65% | 0.75 | 1.57 | 1.42 | 1.25 |
| 68 | 5.42 | Mo 52% | 0.67 | 1.30 | 1.52 | 1.16 |
| 69 | 5.45 | Mo 59% | 1.18 | 1.44 | 1.82 | 1.48 |
| 70 | 5.45 | Mo 42% | 1.18 | 1.44 | 1.82 | 1.48 |
| 71 | 5.50 | Mo 57% | 1.21 | 1.35 | 1.81 | 1.46 |
| 72 | 5.58 | Mo 82% | 1.23 | 0.51 | 1.39 | 1.05 |
| 73 | 5.62 | Mo 44% | 2.23 | 1.83 | 1.22 | 1.76 |
| 74 | 5.63 | Mo 85% | 1.25 | 0.41 | 1.44 | 1.03 |
| 75 | 5.68 | Mo 48% | 1.84 | 1.63 | 1.43 | 1.63 |
| 76 | 5.94 | Mo 94% | 1.33 | 0.67 | 0.90 | 0.97 |
| 77 | 6.02 | Mo 87% | 1.91 | 1.00 | 0.82 | 1.24 |
| 78 | 6.03 | Mo 94% | 1.15 | 0.85 | 1.05 | 1.02 |

Over the whole mesh, with the branches numbered by frequency at each wave vector:

| Branch | Range (THz) | Mean γ | Its standard deviation | Heat capacity at 300 K (k) | Mostly |
| --- | --- | --- | --- | --- | --- |
| 1 | 0.24 to 2.07 | 0.86 | 0.15 | 0.995 | Hf 77% |
| 2 | 0.27 to 2.20 | 0.91 | 0.12 | 0.994 | Hf 78% |
| 3 | 0.49 to 2.32 | 1.00 | 0.21 | 0.993 | Hf 80% |
| 4 | 0.85 to 2.40 | 1.03 | 0.19 | 0.993 | Hf 79% |
| 5 | 0.92 to 2.57 | 1.00 | 0.13 | 0.992 | Hf 83% |
| 6 | 1.35 to 2.58 | 1.03 | 0.12 | 0.991 | Hf 84% |
| 7 | 1.45 to 2.61 | 1.02 | 0.10 | 0.990 | Hf 84% |
| 8 | 1.61 to 2.70 | 1.09 | 0.14 | 0.990 | Hf 83% |
| 9 | 1.68 to 2.76 | 1.09 | 0.11 | 0.989 | Hf 83% |
| 10 | 1.71 to 2.81 | 1.11 | 0.12 | 0.988 | Hf 84% |
| 11 | 1.79 to 2.85 | 1.12 | 0.11 | 0.988 | Hf 85% |
| 12 | 1.93 to 2.86 | 1.15 | 0.10 | 0.987 | Hf 86% |
| 13 | 2.00 to 2.91 | 1.16 | 0.11 | 0.987 | Hf 85% |
| 14 | 2.03 to 2.96 | 1.17 | 0.13 | 0.986 | Hf 86% |
| 15 | 2.06 to 2.98 | 1.18 | 0.15 | 0.985 | Hf 85% |
| 16 | 2.19 to 3.01 | 1.19 | 0.12 | 0.985 | Hf 86% |
| 17 | 2.35 to 3.05 | 1.18 | 0.12 | 0.984 | Hf 87% |
| 18 | 2.40 to 3.12 | 1.18 | 0.12 | 0.984 | Hf 88% |
| 19 | 2.45 to 3.16 | 1.18 | 0.12 | 0.983 | Hf 87% |
| 20 | 2.50 to 3.20 | 1.17 | 0.13 | 0.983 | Hf 87% |
| 21 | 2.53 to 3.22 | 1.18 | 0.11 | 0.982 | Hf 87% |
| 22 | 2.62 to 3.25 | 1.23 | 0.15 | 0.982 | Hf 86% |
| 23 | 2.70 to 3.29 | 1.26 | 0.14 | 0.981 | Hf 87% |
| 24 | 2.73 to 3.32 | 1.25 | 0.19 | 0.980 | Hf 89% |
| 25 | 2.79 to 3.34 | 1.21 | 0.16 | 0.980 | Hf 89% |
| 26 | 2.84 to 3.36 | 1.25 | 0.14 | 0.979 | Hf 88% |
| 27 | 2.87 to 3.40 | 1.28 | 0.17 | 0.979 | Hf 87% |
| 28 | 2.97 to 3.43 | 1.29 | 0.23 | 0.978 | Hf 88% |
| 29 | 3.00 to 3.48 | 1.28 | 0.20 | 0.977 | Hf 86% |
| 30 | 3.14 to 3.52 | 1.28 | 0.16 | 0.977 | Hf 85% |
| 31 | 3.18 to 3.58 | 1.29 | 0.17 | 0.976 | Hf 87% |
| 32 | 3.21 to 3.61 | 1.28 | 0.14 | 0.976 | Hf 86% |
| 33 | 3.24 to 3.69 | 1.26 | 0.16 | 0.975 | Hf 84% |
| 34 | 3.29 to 3.73 | 1.27 | 0.16 | 0.974 | Hf 85% |
| 35 | 3.30 to 3.77 | 1.31 | 0.16 | 0.974 | Hf 83% |
| 36 | 3.33 to 3.82 | 1.33 | 0.14 | 0.973 | Hf 84% |
| 37 | 3.37 to 3.87 | 1.37 | 0.13 | 0.972 | Hf 83% |
| 38 | 3.42 to 3.92 | 1.33 | 0.16 | 0.971 | Hf 85% |
| 39 | 3.46 to 3.96 | 1.40 | 0.11 | 0.970 | Hf 83% |
| 40 | 3.54 to 4.00 | 1.46 | 0.11 | 0.970 | Hf 80% |
| 41 | 3.66 to 4.10 | 1.49 | 0.09 | 0.968 | Hf 78% |
| 42 | 3.75 to 4.17 | 1.47 | 0.11 | 0.967 | Hf 74% |
| 43 | 3.86 to 4.20 | 1.48 | 0.11 | 0.966 | Hf 74% |
| 44 | 3.93 to 4.25 | 1.47 | 0.11 | 0.965 | Hf 74% |
| 45 | 4.01 to 4.27 | 1.50 | 0.11 | 0.964 | Hf 74% |
| 46 | 4.08 to 4.30 | 1.49 | 0.11 | 0.963 | Hf 71% |
| 47 | 4.17 to 4.36 | 1.45 | 0.13 | 0.962 | Hf 69% |
| 48 | 4.26 to 4.41 | 1.41 | 0.13 | 0.961 | Hf 71% |
| 49 | 4.30 to 4.45 | 1.46 | 0.11 | 0.960 | Hf 69% |
| 50 | 4.35 to 4.55 | 1.41 | 0.12 | 0.959 | Hf 69% |
| 51 | 4.44 to 4.58 | 1.44 | 0.15 | 0.957 | Hf 68% |
| 52 | 4.48 to 4.74 | 1.51 | 0.12 | 0.956 | Mo 48% |
| 53 | 4.53 to 4.77 | 1.60 | 0.14 | 0.955 | Mo 53% |
| 54 | 4.57 to 4.82 | 1.61 | 0.16 | 0.954 | Mo 53% |
| 55 | 4.59 to 4.90 | 1.72 | 0.23 | 0.953 | Mo 63% |
| 56 | 4.60 to 4.92 | 1.68 | 0.20 | 0.952 | Mo 65% |
| 57 | 4.74 to 5.00 | 1.73 | 0.17 | 0.951 | Mo 60% |
| 58 | 4.81 to 5.05 | 1.65 | 0.27 | 0.950 | Mo 62% |
| 59 | 4.85 to 5.08 | 1.63 | 0.22 | 0.949 | Mo 64% |
| 60 | 4.88 to 5.15 | 1.61 | 0.20 | 0.948 | Mo 74% |
| 61 | 4.90 to 5.18 | 1.67 | 0.14 | 0.947 | Mo 55% |
| 62 | 4.94 to 5.20 | 1.77 | 0.15 | 0.946 | Mo 48% |
| 63 | 4.98 to 5.32 | 1.67 | 0.10 | 0.945 | Mo 65% |
| 64 | 5.06 to 5.35 | 1.55 | 0.13 | 0.945 | Mo 76% |
| 65 | 5.15 to 5.39 | 1.59 | 0.14 | 0.943 | Mo 71% |
| 66 | 5.20 to 5.41 | 1.57 | 0.20 | 0.943 | Mo 70% |
| 67 | 5.24 to 5.44 | 1.60 | 0.15 | 0.942 | Mo 68% |
| 68 | 5.26 to 5.48 | 1.58 | 0.17 | 0.941 | Mo 54% |
| 69 | 5.35 to 5.52 | 1.60 | 0.14 | 0.940 | Mo 40% |
| 70 | 5.37 to 5.57 | 1.56 | 0.14 | 0.939 | Mo 54% |
| 71 | 5.39 to 5.64 | 1.50 | 0.17 | 0.938 | Mo 73% |
| 72 | 5.43 to 5.65 | 1.61 | 0.22 | 0.936 | Mo 59% |
| 73 | 5.50 to 5.69 | 1.53 | 0.25 | 0.935 | Mo 62% |
| 74 | 5.64 to 5.82 | 1.57 | 0.36 | 0.934 | Mo 45% |
| 75 | 5.67 to 5.88 | 1.42 | 0.35 | 0.932 | Mo 60% |
| 76 | 5.73 to 5.93 | 1.37 | 0.38 | 0.931 | Mo 63% |
| 77 | 5.91 to 6.81 | 1.09 | 0.06 | 0.920 | Mo 90% |
| 78 | 5.94 to 6.83 | 1.07 | 0.04 | 0.919 | Mo 90% |

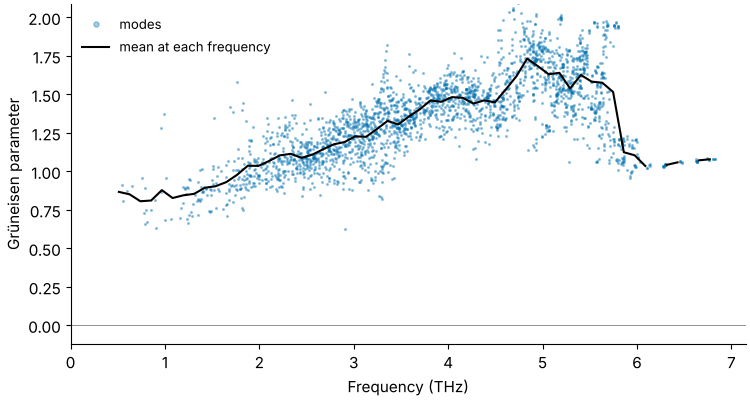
The volume Grüneisen parameters of 2,500 modes of F2 picked at random from the mesh, of which 2 lie outside the plot. A positive one softens as the crystal swells. Modes with a negative one hold 0.0% of the heat capacity at 300 K.

#### Expansion to first order

Warming at a fixed cell builds up a thermal pressure, positive in compression, whose slope with temperature is Σ c·γᵢ/V over the modes, where c is a mode's heat capacity. Letting the cell yield turns that into α = S·Σ c·γ/V. At 300 K, Cv = 2.8973 k per atom and V = 19.261 Å³ per atom, so Cv/V = 2.0768 MPa/K.

| Direction | γ, weighted by heat capacity | Thermal pressure's slope (MPa/K) | α (10⁻⁶/K) |
| --- | --- | --- | --- |
| xx | 1.347 | 2.798 | 7.01 |
| yy | 1.396 | 2.899 | 6.47 |
| zz | 1.315 | 2.730 | 7.07 |
| yz | 0.000 | 0.000 | 0.00 |
| xz | 0.016 | 0.033 | −0.27 |
| xy | 0.000 | 0.000 | 0.00 |

The first three add up to a volume coefficient of 20.5×10⁻⁶/K, and the shears are engineering strains. The tensor's principal values are 6.5, 6.9, 7.2×10⁻⁶/K. Zero-point motion alone swells the static cell by 0.21% in volume. The heat capacity at constant pressure adds T·V·α·C·α, which is 0.0241 k per atom at 300 K.

| T (K) | γ = αBV/Cv | α along a (10⁻⁶/K) | along b | along c | α volume | Volume over the static one (%) | Cp (J/(K mol of atoms)) |
| --- | --- | --- | --- | --- | --- | --- | --- |
| 30 | 1.130 | 0.81 | 1.06 | 0.78 | 2.65 | 0.208 | 3.700 |
| 40 | 1.200 | 1.70 | 1.87 | 1.57 | 5.14 | 0.212 | 6.763 |
| 50 | 1.244 | 2.60 | 2.63 | 2.44 | 7.67 | 0.219 | 9.745 |
| 75 | 1.299 | 4.34 | 4.10 | 4.21 | 12.65 | 0.244 | 15.395 |
| 100 | 1.321 | 5.35 | 4.98 | 5.29 | 15.62 | 0.280 | 18.714 |
| 125 | 1.331 | 5.95 | 5.50 | 5.92 | 17.37 | 0.322 | 20.665 |
| 150 | 1.337 | 6.31 | 5.83 | 6.32 | 18.45 | 0.366 | 21.874 |
| 200 | 1.343 | 6.71 | 6.19 | 6.74 | 19.63 | 0.462 | 23.209 |
| 250 | 1.345 | 6.90 | 6.37 | 6.95 | 20.22 | 0.562 | 23.891 |
| 300 | 1.347 | 7.01 | 6.47 | 7.07 | 20.55 | 0.664 | 24.290 |
| 350 | 1.348 | 7.08 | 6.53 | 7.15 | 20.75 | 0.767 | 24.550 |
| 400 | 1.348 | 7.12 | 6.57 | 7.19 | 20.89 | 0.871 | 24.734 |
| 450 | 1.349 | 7.15 | 6.60 | 7.23 | 20.98 | 0.976 | 24.872 |
| 500 | 1.349 | 7.17 | 6.62 | 7.25 | 21.04 | 1.081 | 24.981 |
| 600 | 1.349 | 7.20 | 6.65 | 7.28 | 21.13 | 1.292 | 25.150 |
| 700 | 1.350 | 7.22 | 6.66 | 7.30 | 21.18 | 1.503 | 25.280 |
| 800 | 1.350 | 7.23 | 6.67 | 7.31 | 21.22 | 1.715 | 25.391 |
| 900 | 1.350 | 7.24 | 6.68 | 7.32 | 21.24 | 1.928 | 25.489 |
| 1000 | 1.350 | 7.25 | 6.69 | 7.33 | 21.26 | 2.140 | 25.580 |

Under 30 K the mesh is too coarse for the few modes that count.

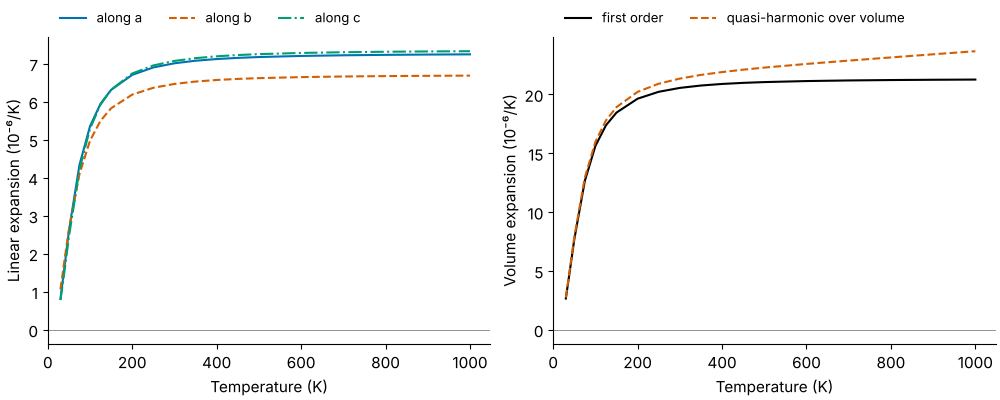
The coefficients of thermal expansion of F2, along the conventional cell's axes to first order (left) and of its volume (right). The quasi-harmonic curve ends where its least free energy leaves the volumes in the fit, or at 1,000 K.

#### The quasi-harmonic approximation over volume

At each of these volumes the cell's shape and the atoms were relaxed in the static potential, and the phonons were calculated again. Energies are in meV per atom, the static one being measured from the static minimum.

| Change (%) | Volume (Å³/atom) | Static energy | Static pressure (GPa) | Lowest mode (THz) | Mean (THz) | Phonons' free energy at 0 K | 300 K | 600 K | 900 K | In the fit |
| --- | --- | --- | --- | --- | --- | --- | --- | --- | --- | --- |
| −3.5 | 18.587 | 10.61 | 5.189 | 0.24 | 4.060 | 25.19 | −37.04 | −183.86 | −370.76 | yes |
| −2.0 | 18.876 | 3.38 | 2.857 | 0.24 | 3.974 | 24.65 | −38.70 | −187.07 | −375.55 | yes |
| −1.0 | 19.068 | 0.83 | 1.394 | 0.24 | 3.918 | 24.30 | −39.81 | −189.23 | −378.77 | yes |
| 0.0 | 19.261 | 0.00 | 0.000 | 0.23 | 3.862 | 23.96 | −40.91 | −191.36 | −381.95 | yes |
| 1.0 | 19.454 | 0.81 | −1.329 | 0.23 | 3.808 | 23.63 | −41.99 | −193.47 | −385.10 | yes |
| 2.0 | 19.646 | 3.17 | −2.597 | 0.23 | 3.755 | 23.30 | −43.07 | −195.58 | −388.25 | yes |
| 3.5 | 19.935 | 9.49 | −4.389 | 0.22 | 3.677 | 22.81 | −44.72 | −198.79 | −393.04 | yes |
| 5.0 | 20.224 | 18.92 | −6.056 | 0.23 | 3.598 | 22.32 | −46.40 | −202.08 | −397.96 | yes |
| 7.0 | 20.609 | 35.98 | −8.098 | 0.22 | 3.500 | 21.71 | −48.56 | −206.30 | −404.25 | yes |
| 9.5 | 21.091 | 63.84 | −10.395 | 0.22 | 3.376 | 20.94 | −51.38 | −211.83 | −412.52 | yes |

The static energy is fitted by a third-order Birch–Murnaghan curve, which gives the calculated pressures within 0.01 GPa, and the phonons' free energy by a parabola, which misses it at 300 K by at most 0.038 meV per atom. Their sum F is least at the equilibrium volume. There B = V·∂²F/∂V², α = (∂s/∂V)/B with s the entropy, and Cp = Cv + T·V·B·α².

| T (K) | Volume (Å³/atom) | B (GPa) | α volume (10⁻⁶/K) | The same to first order | Cp (J/(K mol of atoms)) |
| --- | --- | --- | --- | --- | --- |
| 0 | 19.3012 | 135.5 | 0.0 | 0.0 | 0.000 |
| 50 | 19.3037 | 135.3 | 7.9 | 7.7 | 9.787 |
| 75 | 19.3087 | 135.1 | 12.9 | 12.6 | 15.439 |
| 100 | 19.3156 | 134.9 | 16.0 | 15.6 | 18.753 |
| 125 | 19.3237 | 134.6 | 17.8 | 17.4 | 20.701 |
| 150 | 19.3325 | 134.3 | 18.9 | 18.5 | 21.906 |
| 200 | 19.3519 | 133.7 | 20.2 | 19.6 | 23.237 |
| 250 | 19.3719 | 133.1 | 20.9 | 20.2 | 23.917 |
| 300 | 19.3919 | 132.5 | 21.3 | 20.5 | 24.317 |
| 350 | 19.4132 | 131.9 | 21.7 | 20.8 | 24.578 |
| 400 | 19.4339 | 131.4 | 21.9 | 20.9 | 24.764 |
| 450 | 19.4558 | 130.7 | 22.1 | 21.0 | 24.905 |
| 500 | 19.4771 | 130.1 | 22.3 | 21.0 | 25.019 |
| 600 | 19.5209 | 128.9 | 22.6 | 21.1 | 25.198 |
| 700 | 19.5653 | 127.7 | 22.9 | 21.2 | 25.341 |
| 800 | 19.6104 | 126.5 | 23.1 | 21.2 | 25.467 |
| 900 | 19.6561 | 125.3 | 23.4 | 21.2 | 25.583 |
| 1000 | 19.7024 | 124.1 | 23.7 | 21.3 | 25.694 |

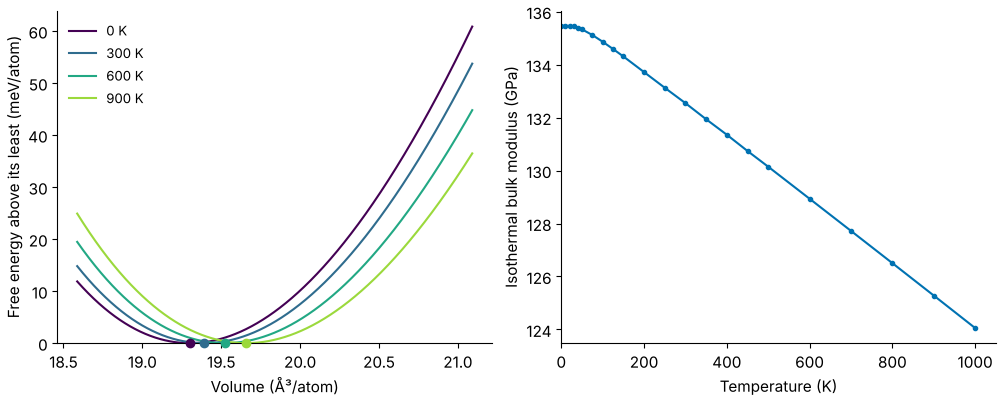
The fitted quasi-harmonic free energy of F2 against volume, each curve measured from its own lowest value, with a dot on each minimum that lies inside the range (left). The bulk modulus is the curvature at the minimum (right).

#### Error bars

The first-order calculation was repeated with a supercell of 962 atoms, a mesh of 16×6×2 and strains of ±1.0%. Its lowest mode is 0.37 THz. At 300 K the two runs give the following.

| Run | α along a (10⁻⁶/K) | along b | along c | α volume | γ = αBV/Cv | Static B (GPa) | Cp (J/(K mol of atoms)) | Entropy (J/(K mol of atoms)) |
| --- | --- | --- | --- | --- | --- | --- | --- | --- |
| Main | 7.01 | 6.47 | 7.07 | 20.55 | 1.35 | 136.13 | 24.29 | 38.97 |
| Repeated | 6.93 | 6.64 | 6.99 | 20.56 | 1.35 | 136.18 | 24.29 | 38.97 |

The fit over volume was repeated without an outer volume.

| Fit | B (GPa) | α volume (10⁻⁶/K) |
| --- | --- | --- |
| All volumes | 132.54 | 21.34 |
| Without the smallest | 132.48 | 21.28 |
| Without the largest | 132.71 | 21.33 |

The potential was tested against r²SCAN+rVV10 in a cell of 26 atoms of F2, at rest and with every atom moved at random by about 0.06 Å along each axis, one way and then the opposite way. The part of the forces that changes sign is harmonic, and the part that keeps its sign is anharmonic.

| Part | DFT's rms force (eV/Å) | The potential's over DFT's, by least squares | Rms miss |
| --- | --- | --- | --- |
| Harmonic | 0.5696 | 1.02 | 7% |
| Anharmonic | 0.0861 | 0.96 | 24% |

Scaling each set of constants to match DFT gives a further row. The expansion goes as the cubic constants over the square of the harmonic ones, γ as their plain ratio, B as the harmonic ones, and the entropy as −1.5R times their logarithm.

| Value | Source | Arithmetic | Change |
| --- | --- | --- | --- |
| Volume expansion, first order (10⁻⁶/K) | supercell, mesh and strain | 20.56 − 20.55 | 0.01 |
| Volume expansion, first order (10⁻⁶/K) | the two theories | 21.34 − 20.55 | 0.79 |
| Volume expansion, first order (10⁻⁶/K) | the potential against DFT | 20.55 × (1.02²/0.96 − 1) | 1.72 |
| Volume expansion, quasi-harmonic over volume (10⁻⁶/K) | the two theories | 20.55 − 21.34 | −0.79 |
| Volume expansion, quasi-harmonic over volume (10⁻⁶/K) | the fit's range | 21.28 − 21.34 | −0.06 |
| Volume expansion, quasi-harmonic over volume (10⁻⁶/K) | the potential against DFT | 21.34 × (1.02²/0.96 − 1) | 1.79 |
| Grüneisen parameter, αBV/Cv | supercell, mesh and strain | 1.35 − 1.35 | 0.00 |
| Grüneisen parameter, αBV/Cv | the two theories | 0.79 × 0.0655, which is BV/Cv in 10⁶ K | 0.05 |
| Grüneisen parameter, αBV/Cv | the potential against DFT | 1.35 × (1.02/0.96 − 1) | 0.08 |
| Cp (J/(K mol of atoms)) | supercell, mesh and strain | 24.29 − 24.29 | 0.00 |
| Cp (J/(K mol of atoms)) | the expansion's bar | 2 × 1.89/20.55 × 0.20, which is Cp − Cv | 0.04 |
| Vibrational entropy (J/(K mol of atoms)) | supercell, mesh and strain | 38.97 − 38.97 | 0.00 |
| Vibrational entropy (J/(K mol of atoms)) | the potential against DFT | 1.5R × ln 1.02 | 0.25 |
| Static bulk modulus (GPa) | supercell, mesh and strain | 136.18 − 136.13 | 0.05 |
| Static bulk modulus (GPa) | the potential against DFT | 136.13 × (1/1.02 − 1) | −2.67 |
| Bulk modulus, quasi-harmonic over volume (GPa) | the fit's range | 132.71 − 132.54 | 0.17 |
| Bulk modulus, quasi-harmonic over volume (GPa) | the potential against DFT | 132.54 × (1/1.02 − 1) | −2.60 |

A value's bar is the root of the sum of the squares of its changes, and at least one in the last place that is printed.

### The polymorph's values

| At 300 K | Value | Error bar | The bar covers |
| --- | --- | --- | --- |
| Volume expansion, first order (10⁻⁶/K) | 20.5 | ±1.9 | supercell, mesh and strain; the two theories; the potential against DFT |
| Volume expansion, quasi-harmonic over volume (10⁻⁶/K) | 21.3 | ±2.0 | the two theories; the fit's range; the potential against DFT |
| Grüneisen parameter, αBV/Cv | 1.35 | ±0.09 | supercell, mesh and strain; the two theories; the potential against DFT |
| Cp (J/(K mol of atoms)) | 24.29 | ±0.04 | supercell, mesh and strain; the expansion's bar |
| Vibrational entropy (J/(K mol of atoms)) | 38.97 | ±0.25 | supercell, mesh and strain; the potential against DFT |
| Static bulk modulus (GPa) | 136.1 | ±2.7 | supercell, mesh and strain; the potential against DFT |
| Bulk modulus, quasi-harmonic over volume (GPa) | 132.5 | ±2.6 | the fit's range; the potential against DFT |
| Cp (J/(g K)) | 0.168 | ±0.001 | supercell, mesh and strain; the expansion's bar |
| Debye temperature of the hot limit, from the mean square frequency (K) | 252 | not calculated | nothing |

The linear expansion of F2 at 300 K, to first order and in 10⁻⁶/K, is:

| Run | Along a | Along b | Along c | Least principal value | Middle | Greatest |
| --- | --- | --- | --- | --- | --- | --- |
| Main | 7.0 | 6.5 | 7.1 | 6.5 | 6.9 | 7.2 |
| Repeated with other settings | 6.9 | 6.6 | 7.0 | 6.6 | 6.8 | 7.1 |

No bar covers anharmonicity beyond the quasi-harmonic level or the functional's error. The test against DFT enters only as overall ratios of the forces in a fixed cell, and strains nothing, so the potential's error can be far over these bars, most of all in the bulk modulus. Values above room temperature assume that the phase survives. The electrons' heat capacity is left out.

## Thermal conductivity of the lattice of polymorph F2

The phonons here are calculated in the learned interatomic potential that was used for the structure search.

Phonons carry heat in two ways. Each mode travels as a particle until it is scattered, which gives κ = Σ c·v·v·τ/V from its heat capacity c, group velocity v and lifetime τ. Where branches lie closer together than their widths, heat also passes between them like a wave. That second part, the coherence, comes from the terms of the Green–Kubo formula that join two different branches at one wave vector, each weighted by a Lorentzian of their difference in frequency with the sum of their widths. It is negligible in simple crystals, but its share grows with temperature, and it can dominate in large or soft cells. Both need the modes' widths, and so the cubic part of the energy.

Polymorph F2's values are those of ordering F2-1 (C2/m, 26 atoms) alone. It stands for 100% of the weight at 300 K, which is its own and that of any other orderings that weren't calculated and are assigned to it. It is periodic, so disorder among the sites isn't included.

### Polymorph F2

The structure (26 atoms in the primitive cell) is at rest in the potential, and its harmonic constants come from a supercell of 2262 atoms.

#### How anharmonic it is

Six supercells were drawn at each temperature from the harmonic phonons' own distribution of displacements, with zero-point motion and without modes under 0.3 THz. The measure is the rms of the force that the harmonic constants miss, over the rms of the whole force. The test's supercell is smaller than the phonons', and has harmonic constants of its own. Perturbation theory is taken here to be rough where that passes 0.4.

| T (K) | All atoms | Ga | Mo | Hf |
| --- | --- | --- | --- | --- |
| 100 | 0.102 | 0.100 | 0.106 | 0.100 |
| 300 | 0.163 | 0.181 | 0.164 | 0.161 |
| 600 | 0.218 | 0.218 | 0.232 | 0.210 |

#### Third-order force constants

Each atom of the primitive cell was moved by ±0.03 Å along each axis, together with each atom within 5.46 Å of it, in a supercell of 182 atoms. That took 28,008 supercells. From the force F on a third atom, Φ = −[F(+,+) − F(+,−) − F(−,+) + F(−,−)]/(4h²), where h is the step. The constants were kept for the 10,874 ordered sets of three atoms, the first in the primitive cell, that all lie within that range of one another. They should not depend on the order of the three, and averaging over the orders changed them by 1.49%. They should also sum to zero over any one atom, since moving the whole crystal costs nothing. The cut-off breaks that rule slightly, and restoring it changed them by 7.07%.

#### Widths

A mode decays into two others, or merges with one, at a rate given by the golden rule, and its width is that rate over 2π. The sum runs over a mesh of 234 wave vectors, of which 70 are distinct, with tetrahedra for the conservation of energy. Natural isotopes add a width that doesn't depend on temperature. Widths here are full widths in THz, and a lifetime is τ = 1/(2π × width). These are the optical modes at Γ. The rule fails for a mode that is wider than its frequency, and overstates the isotopes' width in a flat branch.

| Mode | THz | Width at 100 K | 300 K | 600 K | From isotopes | Lifetime at 300 K (ps) |
| --- | --- | --- | --- | --- | --- | --- |
| 4 | 1.23 | 0.0033 | 0.0124 | 0.0255 | 0.0000 | 12.8 |
| 5 | 1.28 | 0.0023 | 0.0084 | 0.0171 | 0.0000 | 18.9 |
| 6 | 1.29 | 0.0035 | 0.0128 | 0.0261 | 0.0000 | 12.5 |
| 7 | 1.30 | 0.0036 | 0.0136 | 0.0279 | 0.0000 | 11.7 |
| 8 | 1.80 | 0.0055 | 0.0202 | 0.0411 | 0.0001 | 7.87 |
| 9 | 1.87 | 0.0046 | 0.0168 | 0.0343 | 0.0001 | 9.40 |
| 10 | 2.12 | 0.0054 | 0.0206 | 0.0421 | 0.0001 | 7.71 |
| 11 | 2.16 | 0.0030 | 0.0108 | 0.0221 | 0.0001 | 14.5 |
| 12 | 2.18 | 0.0047 | 0.0175 | 0.0358 | 0.0001 | 9.03 |
| 13 | 2.20 | 0.0080 | 0.0309 | 0.0634 | 0.0001 | 5.14 |
| 14 | 2.23 | 0.0041 | 0.0149 | 0.0303 | 0.0001 | 10.6 |
| 15 | 2.29 | 0.0071 | 0.0268 | 0.0549 | 0.0001 | 5.90 |
| 16 | 2.32 | 0.0049 | 0.0177 | 0.0359 | 0.0002 | 8.92 |
| 17 | 2.37 | 0.0076 | 0.0280 | 0.0572 | 0.0002 | 5.63 |
| 18 | 2.43 | 0.0068 | 0.0248 | 0.0505 | 0.0001 | 6.38 |
| 19 | 2.58 | 0.0074 | 0.0272 | 0.0556 | 0.0003 | 5.78 |
| 20 | 2.62 | 0.0043 | 0.0156 | 0.0319 | 0.0003 | 10.00 |
| 21 | 2.64 | 0.0069 | 0.0254 | 0.0519 | 0.0004 | 6.17 |
| 22 | 2.65 | 0.0055 | 0.0205 | 0.0419 | 0.0002 | 7.68 |
| 23 | 2.68 | 0.0088 | 0.0322 | 0.0658 | 0.0002 | 4.91 |
| 24 | 2.73 | 0.0051 | 0.0184 | 0.0376 | 0.0003 | 8.48 |
| 25 | 2.81 | 0.0057 | 0.0205 | 0.0418 | 0.0003 | 7.63 |
| 26 | 2.85 | 0.0056 | 0.0200 | 0.0408 | 0.0004 | 7.80 |
| 27 | 2.88 | 0.0097 | 0.0351 | 0.0715 | 0.0003 | 4.50 |
| 28 | 2.96 | 0.0063 | 0.0225 | 0.0457 | 0.0004 | 6.95 |
| 29 | 2.97 | 0.0037 | 0.0128 | 0.0259 | 0.0004 | 12.1 |
| 30 | 3.18 | 0.0025 | 0.0086 | 0.0174 | 0.0012 | 16.3 |
| 31 | 3.24 | 0.0047 | 0.0164 | 0.0333 | 0.0005 | 9.40 |
| 32 | 3.26 | 0.0095 | 0.0332 | 0.0675 | 0.0005 | 4.72 |
| 33 | 3.30 | 0.0052 | 0.0175 | 0.0355 | 0.0004 | 8.86 |
| 34 | 3.33 | 0.0050 | 0.0169 | 0.0341 | 0.0004 | 9.22 |
| 35 | 3.35 | 0.0048 | 0.0162 | 0.0329 | 0.0006 | 9.43 |
| 36 | 3.35 | 0.0048 | 0.0162 | 0.0329 | 0.0005 | 9.49 |
| 37 | 3.36 | 0.0070 | 0.0242 | 0.0491 | 0.0006 | 6.43 |
| 38 | 3.62 | 0.0053 | 0.0170 | 0.0343 | 0.0005 | 9.08 |
| 39 | 3.68 | 0.0055 | 0.0171 | 0.0343 | 0.0009 | 8.87 |
| 40 | 3.74 | 0.0040 | 0.0123 | 0.0247 | 0.0010 | 11.9 |
| 41 | 3.77 | 0.0066 | 0.0197 | 0.0393 | 0.0011 | 7.67 |
| 42 | 3.86 | 0.0034 | 0.0109 | 0.0219 | 0.0012 | 13.2 |
| 43 | 3.95 | 0.0057 | 0.0169 | 0.0338 | 0.0005 | 9.12 |
| 44 | 3.99 | 0.0076 | 0.0221 | 0.0442 | 0.0013 | 6.78 |
| 45 | 4.10 | 0.0066 | 0.0193 | 0.0387 | 0.0009 | 7.85 |
| 46 | 4.13 | 0.0062 | 0.0179 | 0.0357 | 0.0009 | 8.46 |
| 47 | 4.21 | 0.0053 | 0.0151 | 0.0302 | 0.0013 | 9.65 |
| 48 | 4.24 | 0.0050 | 0.0152 | 0.0304 | 0.0044 | 8.14 |
| 49 | 4.32 | 0.0060 | 0.0171 | 0.0341 | 0.0012 | 8.68 |
| 50 | 4.36 | 0.0063 | 0.0182 | 0.0362 | 0.0009 | 8.35 |
| 51 | 4.55 | 0.0116 | 0.0336 | 0.0670 | 0.0031 | 4.33 |
| 52 | 4.58 | 0.0067 | 0.0189 | 0.0375 | 0.0014 | 7.84 |
| 53 | 4.60 | 0.0063 | 0.0180 | 0.0359 | 0.0047 | 7.02 |
| 54 | 4.64 | 0.0097 | 0.0275 | 0.0547 | 0.0061 | 4.74 |
| 55 | 4.68 | 0.0110 | 0.0312 | 0.0620 | 0.0055 | 4.34 |
| 56 | 4.76 | 0.0167 | 0.0466 | 0.0925 | 0.0033 | 3.19 |
| 57 | 4.78 | 0.0122 | 0.0339 | 0.0674 | 0.0091 | 3.70 |
| 58 | 4.87 | 0.0151 | 0.0422 | 0.0837 | 0.0176 | 2.66 |
| 59 | 4.90 | 0.0156 | 0.0432 | 0.0857 | 0.0111 | 2.93 |
| 60 | 4.91 | 0.0101 | 0.0286 | 0.0568 | 0.0278 | 2.82 |
| 61 | 4.94 | 0.0144 | 0.0406 | 0.0806 | 0.0298 | 2.26 |
| 62 | 5.02 | 0.0145 | 0.0398 | 0.0788 | 0.0096 | 3.22 |
| 63 | 5.05 | 0.0125 | 0.0344 | 0.0681 | 0.0143 | 3.27 |
| 64 | 5.13 | 0.0134 | 0.0367 | 0.0727 | 0.0212 | 2.75 |
| 65 | 5.31 | 0.0122 | 0.0333 | 0.0659 | 0.0413 | 2.13 |
| 66 | 5.32 | 0.0282 | 0.0765 | 0.1514 | 0.0043 | 1.97 |
| 67 | 5.34 | 0.0283 | 0.0765 | 0.1515 | 0.0087 | 1.87 |
| 68 | 5.42 | 0.0233 | 0.0629 | 0.1245 | 0.0125 | 2.11 |
| 69 | 5.45 | 0.0182 | 0.0494 | 0.0978 | 0.0078 | 2.78 |
| 70 | 5.45 | 0.0195 | 0.0526 | 0.1041 | 0.0084 | 2.61 |
| 71 | 5.50 | 0.0192 | 0.0516 | 0.1021 | 0.0070 | 2.71 |
| 72 | 5.58 | 0.0238 | 0.0640 | 0.1265 | 0.0180 | 1.94 |
| 73 | 5.62 | 0.0213 | 0.0571 | 0.1130 | 0.0228 | 1.99 |
| 74 | 5.63 | 0.0225 | 0.0603 | 0.1192 | 0.0349 | 1.67 |
| 75 | 5.68 | 0.0208 | 0.0557 | 0.1102 | 0.0150 | 2.25 |
| 76 | 5.94 | 0.0167 | 0.0446 | 0.0882 | 0.0087 | 2.98 |
| 77 | 6.02 | 0.0115 | 0.0308 | 0.0607 | 0.0172 | 3.32 |
| 78 | 6.03 | 0.0201 | 0.0533 | 0.1053 | 0.0146 | 2.34 |

Over the whole mesh at 300 K, with the branches numbered by frequency and the means weighted by heat capacity:

| Branch | Mean THz | Heat capacity (kJ/(m³ K)) | Mean speed (km/s) | Mean width (THz) | Particle conductivity (mW/(m K)) |
| --- | --- | --- | --- | --- | --- |
| 1 | 1.48 | 27.3 | 1.169 | 0.0149 | 416.4 |
| 2 | 1.57 | 27.3 | 1.264 | 0.0162 | 395.2 |
| 3 | 1.71 | 27.3 | 1.190 | 0.0167 | 458.4 |
| 4 | 1.79 | 27.4 | 1.200 | 0.0158 | 245.8 |
| 5 | 1.95 | 27.3 | 1.215 | 0.0172 | 355.4 |
| 6 | 2.04 | 27.3 | 1.015 | 0.0191 | 138.7 |
| 7 | 2.10 | 27.3 | 0.869 | 0.0184 | 89.2 |
| 8 | 2.18 | 27.3 | 0.852 | 0.0198 | 82.4 |
| 9 | 2.25 | 27.3 | 0.885 | 0.0200 | 79.3 |
| 10 | 2.32 | 27.2 | 0.879 | 0.0199 | 73.8 |
| 11 | 2.38 | 27.2 | 0.817 | 0.0206 | 59.1 |
| 12 | 2.43 | 27.2 | 0.796 | 0.0203 | 65.8 |
| 13 | 2.49 | 27.2 | 0.739 | 0.0200 | 51.8 |
| 14 | 2.55 | 27.2 | 0.678 | 0.0202 | 40.4 |
| 15 | 2.62 | 27.2 | 0.695 | 0.0202 | 49.3 |
| 16 | 2.66 | 27.2 | 0.742 | 0.0204 | 56.1 |
| 17 | 2.72 | 27.1 | 0.626 | 0.0204 | 49.7 |
| 18 | 2.77 | 27.1 | 0.543 | 0.0201 | 25.7 |
| 19 | 2.81 | 27.1 | 0.547 | 0.0200 | 29.5 |
| 20 | 2.86 | 27.1 | 0.598 | 0.0203 | 39.0 |
| 21 | 2.91 | 27.1 | 0.525 | 0.0203 | 24.8 |
| 22 | 2.95 | 27.1 | 0.538 | 0.0190 | 28.6 |
| 23 | 3.01 | 27.0 | 0.559 | 0.0182 | 43.3 |
| 24 | 3.05 | 27.0 | 0.478 | 0.0180 | 24.3 |
| 25 | 3.10 | 27.0 | 0.462 | 0.0191 | 20.0 |
| 26 | 3.13 | 27.0 | 0.442 | 0.0191 | 21.1 |
| 27 | 3.17 | 27.0 | 0.450 | 0.0186 | 20.1 |
| 28 | 3.22 | 27.0 | 0.405 | 0.0190 | 16.4 |
| 29 | 3.27 | 26.9 | 0.367 | 0.0185 | 13.5 |
| 30 | 3.32 | 26.9 | 0.411 | 0.0171 | 18.3 |
| 31 | 3.36 | 26.9 | 0.389 | 0.0174 | 15.9 |
| 32 | 3.41 | 26.9 | 0.401 | 0.0173 | 18.1 |
| 33 | 3.46 | 26.9 | 0.376 | 0.0168 | 16.5 |
| 34 | 3.50 | 26.9 | 0.368 | 0.0172 | 14.5 |
| 35 | 3.54 | 26.8 | 0.430 | 0.0180 | 18.0 |
| 36 | 3.59 | 26.8 | 0.437 | 0.0174 | 18.9 |
| 37 | 3.64 | 26.8 | 0.440 | 0.0175 | 19.2 |
| 38 | 3.69 | 26.8 | 0.458 | 0.0171 | 24.0 |
| 39 | 3.75 | 26.8 | 0.445 | 0.0158 | 23.9 |
| 40 | 3.82 | 26.7 | 0.443 | 0.0174 | 22.6 |
| 41 | 3.88 | 26.7 | 0.429 | 0.0170 | 18.9 |
| 42 | 3.96 | 26.7 | 0.402 | 0.0183 | 16.0 |
| 43 | 4.03 | 26.6 | 0.397 | 0.0185 | 16.6 |
| 44 | 4.08 | 26.6 | 0.357 | 0.0188 | 13.7 |
| 45 | 4.13 | 26.6 | 0.282 | 0.0189 | 7.8 |
| 46 | 4.20 | 26.6 | 0.280 | 0.0193 | 7.9 |
| 47 | 4.27 | 26.5 | 0.276 | 0.0188 | 7.8 |
| 48 | 4.33 | 26.5 | 0.291 | 0.0198 | 7.8 |
| 49 | 4.40 | 26.5 | 0.252 | 0.0215 | 5.5 |
| 50 | 4.46 | 26.4 | 0.337 | 0.0227 | 10.5 |
| 51 | 4.52 | 26.4 | 0.227 | 0.0245 | 3.5 |
| 52 | 4.59 | 26.4 | 0.409 | 0.0317 | 10.9 |
| 53 | 4.65 | 26.3 | 0.430 | 0.0396 | 8.4 |
| 54 | 4.71 | 26.3 | 0.437 | 0.0379 | 9.4 |
| 55 | 4.77 | 26.3 | 0.349 | 0.0524 | 4.4 |
| 56 | 4.81 | 26.3 | 0.416 | 0.0520 | 7.0 |
| 57 | 4.86 | 26.2 | 0.324 | 0.0547 | 3.8 |
| 58 | 4.92 | 26.2 | 0.334 | 0.0655 | 3.7 |
| 59 | 4.96 | 26.2 | 0.295 | 0.0551 | 2.8 |
| 60 | 5.02 | 26.1 | 0.235 | 0.0524 | 2.1 |
| 61 | 5.06 | 26.1 | 0.188 | 0.0638 | 1.4 |
| 62 | 5.10 | 26.1 | 0.210 | 0.0618 | 1.7 |
| 63 | 5.14 | 26.1 | 0.277 | 0.0545 | 2.7 |
| 64 | 5.19 | 26.0 | 0.218 | 0.0630 | 1.5 |
| 65 | 5.25 | 26.0 | 0.304 | 0.0642 | 3.1 |
| 66 | 5.28 | 26.0 | 0.205 | 0.0749 | 1.3 |
| 67 | 5.31 | 26.0 | 0.234 | 0.0736 | 1.9 |
| 68 | 5.35 | 25.9 | 0.281 | 0.0686 | 2.3 |
| 69 | 5.41 | 25.9 | 0.223 | 0.0672 | 1.3 |
| 70 | 5.45 | 25.9 | 0.297 | 0.0666 | 3.0 |
| 71 | 5.52 | 25.8 | 0.359 | 0.0614 | 4.1 |
| 72 | 5.58 | 25.8 | 0.278 | 0.0707 | 2.4 |
| 73 | 5.61 | 25.8 | 0.368 | 0.0738 | 3.9 |
| 74 | 5.70 | 25.7 | 0.289 | 0.0803 | 2.7 |
| 75 | 5.77 | 25.7 | 0.363 | 0.0804 | 3.2 |
| 76 | 5.82 | 25.7 | 0.238 | 0.0865 | 1.3 |
| 77 | 6.28 | 25.4 | 0.625 | 0.1601 | 7.8 |
| 78 | 6.30 | 25.3 | 0.670 | 0.2497 | 7.8 |

The heat capacity comes to 2.08 MJ/(m³ K), and the last column to 3.44 W/(m K). The mean mode moves at 0.50 km/s and has a width of 0.037 THz, against a mean spacing between branches of 6.83/78 = 0.088 THz. Weighted by the particle conductivity, the median speed is 1.72 km/s, the median lifetime 13 ps and the median mean free path 21 nm.

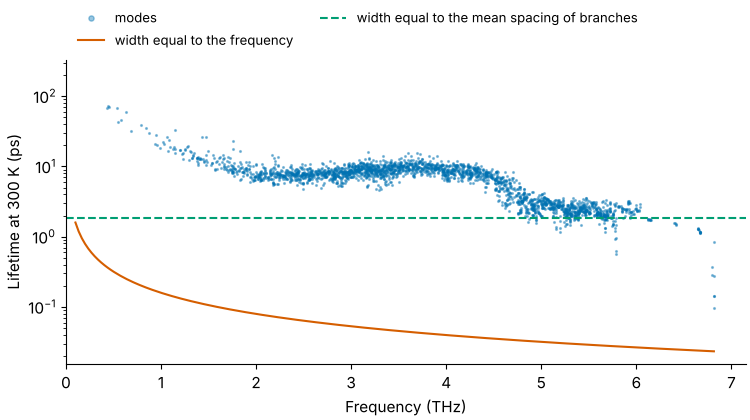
The lifetimes at 300 K of 2,500 modes of F2, picked at random from the mesh's distinct wave vectors. Modes below the dashed line overlap their neighbours, as do some above it where branches crowd. Below the solid line a mode would hardly oscillate, and none of those drawn lies there.

#### The conductivity

Conductivities are in W/(m K). x, y and z are the Cartesian axes in which the conventional cell's unit vectors are a = (1.000, 0.000, 0.000), b = (0.000, 1.000, 0.000), c = (0.000, 0.000, 1.000).

| T (K) | xx | yy | zz | yz | xz | xy | Mean as particles | Mean between branches | Mean in total | Width ÷ frequency, capped at 100%, mean by heat capacity |
| --- | --- | --- | --- | --- | --- | --- | --- | --- | --- | --- |
| 50 | 28.091 | 41.316 | 25.783 | 0.000 | 1.907 | 0.000 | 31.677 | 0.053 | 31.730 | 0.1% |
| 100 | 9.538 | 15.874 | 8.958 | 0.000 | 0.692 | 0.000 | 11.318 | 0.138 | 11.457 | 0.2% |
| 150 | 5.936 | 10.228 | 5.659 | 0.000 | 0.441 | 0.000 | 7.088 | 0.186 | 7.274 | 0.3% |
| 200 | 4.394 | 7.668 | 4.237 | 0.000 | 0.330 | 0.000 | 5.218 | 0.215 | 5.433 | 0.5% |
| 300 | 2.968 | 5.200 | 2.914 | 0.000 | 0.223 | 0.000 | 3.445 | 0.249 | 3.694 | 0.7% |
| 400 | 2.287 | 3.982 | 2.279 | 0.000 | 0.171 | 0.000 | 2.580 | 0.269 | 2.849 | 0.9% |
| 500 | 1.887 | 3.251 | 1.903 | 0.000 | 0.140 | 0.000 | 2.065 | 0.282 | 2.347 | 1.2% |
| 600 | 1.624 | 2.763 | 1.654 | 0.000 | 0.119 | 0.000 | 1.722 | 0.292 | 2.014 | 1.4% |
| 750 | 1.363 | 2.273 | 1.406 | 0.000 | 0.098 | 0.000 | 1.379 | 0.302 | 1.681 | 1.8% |
| 900 | 1.190 | 1.945 | 1.241 | 0.000 | 0.084 | 0.000 | 1.150 | 0.308 | 1.459 | 2.1% |

At 300 K the principal values are 2.72, 3.17 and 5.20, and the terms between branches give 7% of the mean. From 300 to 600 K the mean goes as T to the power −0.88, where particles with a classical heat capacity would give −1. The value at 50 K hangs on few modes, and is the least sure.

With the heat capacity C, the mean conductivity gives the diffusivity κ/C, which sets how fast a change of temperature spreads, and the effusivity √(κC), which sets how much heat a surface takes up.

| T (K) | κ (W/(m K)) | C (MJ/(m³ K)) | Diffusivity (mm²/s) | Effusivity (W √s/(m² K)) |
| --- | --- | --- | --- | --- |
| 100 | 11.5 | 1.61 | 7.12 | 4290 |
| 300 | 3.69 | 2.08 | 1.78 | 2770 |
| 600 | 2.01 | 2.13 | 0.945 | 2070 |

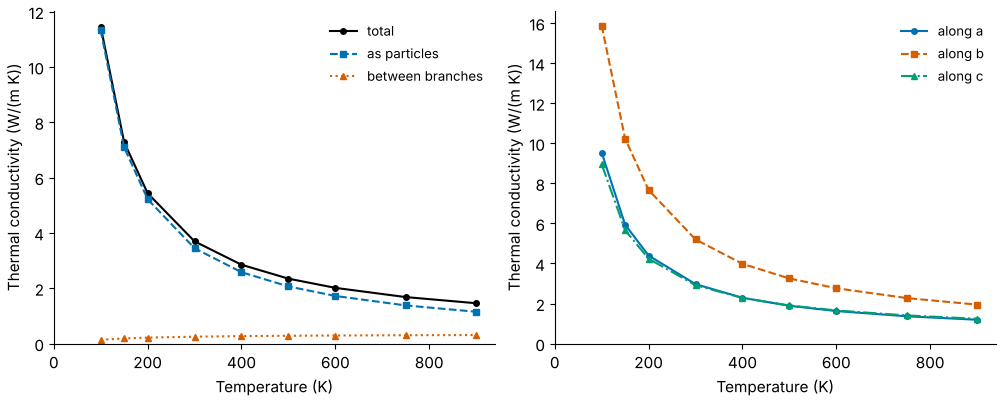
The lattice's thermal conductivity of F2, from the first run (on a mesh, with Lorentzian lines), as the mean over directions with its two parts (left), and in total along the conventional cell's axes (right).

#### Which phonons carry it

| Frequency (THz) | Particle conductivity at 300 K (mW/(m K)) |
| --- | --- |
| 0.00 to 0.34 | 0.0 |
| 0.34 to 0.68 | 291.1 |
| 0.68 to 1.02 | 638.6 |
| 1.02 to 1.36 | 488.8 |
| 1.36 to 1.70 | 415.5 |
| 1.70 to 2.04 | 326.9 |
| 2.04 to 2.39 | 281.4 |
| 2.39 to 2.73 | 258.1 |
| 2.73 to 3.07 | 225.2 |
| 3.07 to 3.41 | 132.7 |
| 3.41 to 3.75 | 138.8 |
| 3.75 to 4.09 | 87.1 |
| 4.09 to 4.43 | 42.9 |
| 4.43 to 4.77 | 44.6 |
| 4.77 to 5.11 | 22.7 |
| 5.11 to 5.45 | 16.2 |
| 5.45 to 5.79 | 16.6 |
| 5.79 to 6.13 | 6.6 |
| 6.13 to 6.48 | 8.3 |
| 6.48 to 6.82 | 2.7 |

| Mean free path up to (nm) | Share of the particle conductivity |
| --- | --- |
| 0.96 | 0.5% |
| 1.9 | 2.3% |
| 3.9 | 7.6% |
| 7.7 | 24.3% |
| 15 | 43.3% |
| 31 | 57.3% |
| 62 | 69.0% |
| 124 | 85.2% |
| 247 | 94.5% |

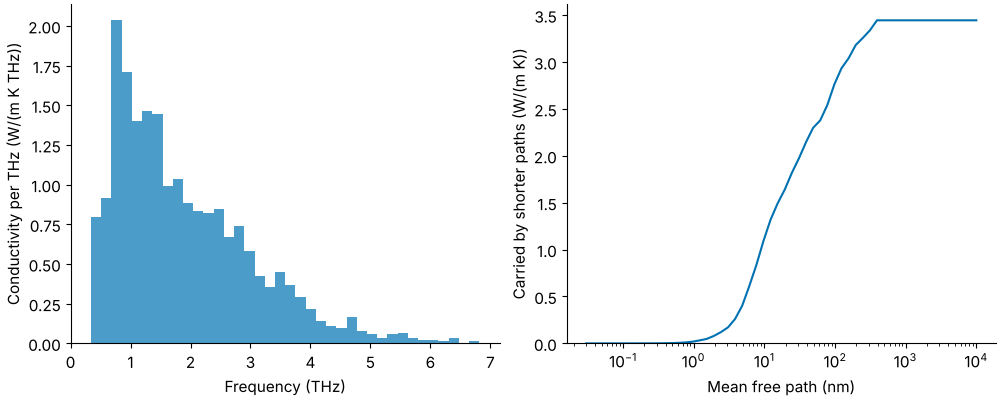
Which phonons of F2 carry the particle part of the conductivity at 300 K, by frequency (left) and accumulated over mean free path (right). Half of it comes from under 1.6 THz, and half from paths shorter than 21 nm.

Walls a distance L apart add a rate of about v/L to each mode. This is the mean conductivity with them, taking the terms between branches as unchanged, beside that of an isotopically pure crystal.

| T (K) | Large crystal | L = 10 nm | L = 30 nm | L = 100 nm | L = 1,000 nm | No isotopes |
| --- | --- | --- | --- | --- | --- | --- |
| 100 | 11.5 | 1.83 | 3.45 | 5.75 | 9.70 | 11.9 |
| 300 | 3.69 | 1.46 | 2.12 | 2.78 | 3.52 | 3.77 |
| 600 | 2.01 | 1.12 | 1.44 | 1.72 | 1.97 | 2.04 |

#### Convergence

At 300 K, as means over directions in W/(m K):

| Run | Wave vectors | Range of the constants (Å) | As particles | Between branches | Total |
| --- | --- | --- | --- | --- | --- |
| Main | 234 | 5.46 | 3.445 | 0.249 | 3.694 |
| Coarser mesh | 88 | 5.46 | 2.514 | 0.329 | 2.843 |
| Coarser mesh and shorter range | 88 | 4.49 | 2.646 | 0.324 | 2.970 |

The bar below also uses the test against r²SCAN+rVV10 that was made for the thermal expansion, in which the potential's harmonic forces were 1.02 times DFT's, and its anharmonic ones 0.96 times.

The runs' differences give an error bar on the mean at 300 K. Where the finer mesh gives more, what a mesh misses is taken to go as its spacing. The particle part goes as the harmonic constants to the power 3.5, over the square of the cubic ones, and the coherence roughly as the root of the harmonic ones. Scaling each set to match DFT's forces gives the last two rows.

| Source | Arithmetic | Change (W/(m K)) |
| --- | --- | --- |
| Mesh, carried on to an endless one | (3.694 − 2.843)/(∛(234/88) − 1) | 2.208 |
| Range of the constants | 2.970 − 2.843 | 0.127 |
| The potential against DFT, in the particle part | 3.445 × (0.96²/1.02^3.5 − 1) | −0.483 |
| The potential against DFT, in the coherence | 0.249 × (1/√1.02 − 1) | −0.002 |

The root of the sum of their squares is 2.264 W/(m K).

A finite mesh misses the longest sound waves, and relaxation times treat collisions that keep the crystal momentum as if they resisted the flow. Both tend to make the value too low, and leaving out four-phonon scattering and defects makes it too high.

### The polymorph's values

At 300 K the mean is 3.7 ± 2.3 W/(m K). That bar is the mean's alone, and covers the mesh and the range of the third-order constants, and the potential's difference from DFT. It doesn't cover the harmonic supercell's size, four-phonon scattering, the shift of frequencies with temperature or defects, which may matter more.

At 300 K F2 conducts 2.97, 5.20 and 2.91 W/(m K) along its conventional axes a, b and c. Half of its particle part comes from mean free paths under 21 nm, and grains of 30 nm would bring the mean down to 2.12 W/(m K).

In F2 a coarser mesh changes the value at 300 K by −23%, so it isn't converged to better than that. This is the lattice's part alone. If it is a metal, as in the DFT that relaxed it, the electrons carry heat too and scatter the phonons, and both are left out. The values are for a perfect crystal, and assume that the phase survives at each temperature.



## Inelastic neutron scattering of polymorph F2

The phonons here are calculated in the learned interatomic potential that was used for the structure search.

A neutron that creates a phonon loses that phonon's energy, so the scattering at each momentum transfer Q maps the spectrum. For one mode of angular frequency ω and eigenvector e, the strength is |Σ b·exp(−Q·U·Q/2)·(Q·e)/√m|²·(n + 1)·ħ/(2ω). Σ runs over the primitive cell's N atoms, b is the natural element's coherent scattering length in pymatgen's table, U the atom's mean square displacement, m its mass and n the mode's occupation. The dynamical matrix is taken at Q with the atoms' positions in its phases, so e already holds the phase factor through which the atoms interfere. S(Q, E) is the sum of the strengths in an energy bin, averaged over the directions of Q, and divided by N and by the bin's width. Modes under 0.1 THz are left out.

Polymorph F2's values are those of ordering F2-1 (C2/m, 26 atoms) alone. It stands for 100% of the weight at 300 K, which is its own and that of any other orderings that weren't calculated and are assigned to it. It is periodic, so disorder among the sites isn't included.

### Polymorph F2

The phonons are the learned potential's, from a supercell of 2262 atoms. In each of 40 shells of Q, 0.25 1/Å thick, 100 vectors were drawn at random. The table gives S(Q, E) in thousandths of fm² per meV and atom, averaged over ranges of Q in 1/Å. Empty rows are skipped. Below the optical modes the scattering comes from few of the vectors, and is the least sure. Warming fills the low modes, but its thermal factor also weakens every one-phonon line, so the warm spectrum can lie under the cold one at high energies.

| Energy (meV) | 20 K, Q 0 to 2 | 20 K, Q 2 to 4 | 20 K, Q 4 to 6 | 20 K, Q 6 to 8 | 20 K, Q 8 to 10 | 300 K, Q 2 to 10 |
| --- | --- | --- | --- | --- | --- | --- |
| 0.0 to 0.7 | 0.0 | 0.0 | 0.1 | 0.0 | 0.0 | 0.4 |
| 0.7 to 1.5 | 0.0 | 0.2 | 0.3 | 2.6 | 20.1 | 44.3 |
| 1.5 to 2.2 | 0.0 | 1.3 | 0.7 | 6.3 | 13.7 | 40.9 |
| 2.2 to 2.9 | 0.1 | 2.9 | 20.0 | 12.4 | 25.1 | 98.7 |
| 2.9 to 3.7 | 0.1 | 10.5 | 23.5 | 23.7 | 27.6 | 124.3 |
| 3.7 to 4.4 | 0.1 | 10.4 | 24.5 | 38.0 | 58.5 | 162.9 |
| 4.4 to 5.1 | 0.1 | 14.6 | 31.4 | 63.7 | 103.3 | 231.2 |
| 5.1 to 5.9 | 0.2 | 10.4 | 35.1 | 70.4 | 93.4 | 204.9 |
| 5.9 to 6.6 | 0.3 | 16.6 | 47.8 | 73.8 | 97.0 | 211.6 |
| 6.6 to 7.3 | 0.3 | 18.7 | 54.1 | 98.5 | 147.3 | 258.5 |
| 7.3 to 8.1 | 0.5 | 25.6 | 76.8 | 131.5 | 189.2 | 316.8 |
| 8.1 to 8.8 | 0.9 | 35.5 | 90.9 | 176.8 | 256.5 | 388.2 |
| 8.8 to 9.5 | 0.8 | 30.5 | 78.6 | 153.4 | 244.6 | 327.6 |
| 9.5 to 10.3 | 1.0 | 32.7 | 77.3 | 168.8 | 252.0 | 324.8 |
| 10.3 to 11.0 | 1.4 | 34.9 | 89.2 | 170.2 | 286.5 | 336.7 |
| 11.0 to 11.7 | 2.3 | 37.1 | 99.3 | 186.0 | 294.3 | 339.4 |
| 11.7 to 12.5 | 3.2 | 39.2 | 104.7 | 205.9 | 332.7 | 357.7 |
| 12.5 to 13.2 | 3.5 | 35.9 | 94.9 | 197.3 | 296.0 | 313.4 |
| 13.2 to 13.9 | 4.5 | 41.0 | 104.9 | 199.5 | 328.2 | 323.4 |
| 13.9 to 14.7 | 3.9 | 29.5 | 80.9 | 165.2 | 255.4 | 245.2 |
| 14.7 to 15.4 | 3.6 | 23.9 | 65.6 | 127.1 | 192.5 | 182.2 |
| 15.4 to 16.2 | 3.5 | 23.1 | 61.4 | 121.7 | 177.8 | 165.2 |
| 16.2 to 16.9 | 3.9 | 24.5 | 61.7 | 110.9 | 194.6 | 163.0 |
| 16.9 to 17.6 | 3.8 | 20.6 | 56.2 | 102.4 | 176.4 | 143.8 |
| 17.6 to 18.4 | 3.6 | 24.3 | 60.5 | 109.8 | 185.5 | 150.3 |
| 18.4 to 19.1 | 4.1 | 23.9 | 64.2 | 113.6 | 183.6 | 147.8 |
| 19.1 to 19.8 | 4.1 | 20.1 | 52.1 | 104.5 | 162.0 | 125.5 |
| 19.8 to 20.6 | 7.0 | 30.0 | 80.3 | 154.9 | 232.2 | 181.6 |
| 20.6 to 21.3 | 5.4 | 23.8 | 68.3 | 130.6 | 204.2 | 151.7 |
| 21.3 to 22.0 | 6.9 | 33.0 | 90.1 | 166.0 | 271.3 | 191.8 |
| 22.0 to 22.8 | 6.0 | 29.1 | 77.9 | 132.6 | 223.4 | 154.9 |
| 22.8 to 23.5 | 5.0 | 22.9 | 59.0 | 109.8 | 173.1 | 120.7 |
| 23.5 to 24.2 | 3.4 | 15.4 | 42.1 | 78.9 | 128.2 | 84.6 |
| 24.2 to 25.0 | 1.0 | 6.4 | 17.8 | 35.9 | 53.3 | 37.6 |
| 25.0 to 25.7 | 0.3 | 1.6 | 3.8 | 7.5 | 12.3 | 8.4 |
| 25.7 to 26.4 | 0.3 | 1.0 | 3.7 | 6.1 | 9.2 | 6.5 |
| 26.4 to 27.2 | 0.3 | 1.1 | 3.3 | 7.5 | 9.0 | 6.8 |
| 27.2 to 27.9 | 0.4 | 1.6 | 4.1 | 7.6 | 12.8 | 8.3 |
| 27.9 to 28.6 | 0.4 | 1.9 | 4.8 | 7.0 | 18.2 | 9.9 |

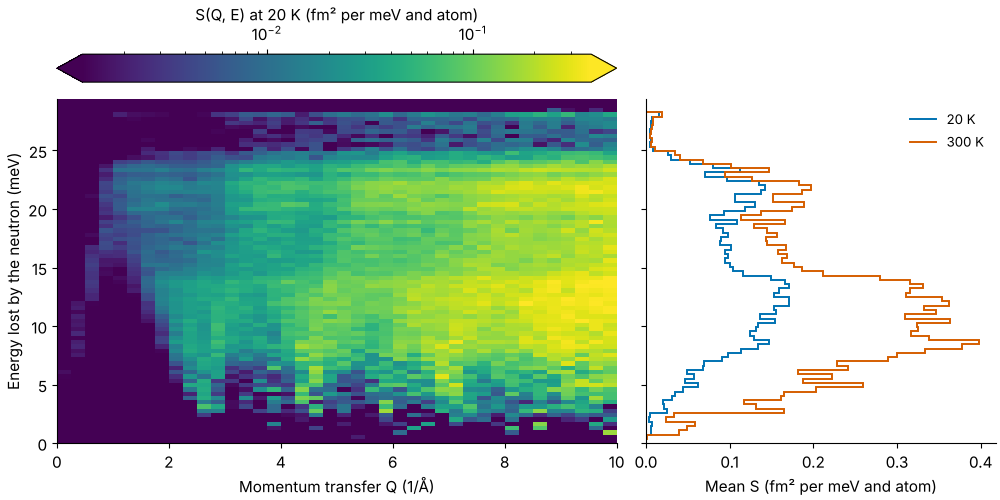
The coherent one-phonon scattering by a powder of F2 at 20 K (left, on a logarithmic scale), and its mean over Q from 2 to 10 1/Å at two temperatures (right). The speckle comes from sampling 100 vectors in each shell of Q.

These are the peaks of the mean spectrum at 20 K. A peak is a bin, 0.37 meV wide, that stands over three combined standard errors above the dip between it and any higher one. The search starts after the first bin that lies wholly above 0.1 THz, and at most the ten highest are listed.

| Energy (meV) | THz | S (fm² per meV and atom) | Standard error of S over ten batches of directions |
| --- | --- | --- | --- |
| 10.5 | 2.53 | 0.1547 | ±0.0055 |
| 11.9 | 2.88 | 0.1709 | ±0.0045 |
| 18.9 | 4.57 | 0.1086 | ±0.0033 |
| 20.4 | 4.93 | 0.1299 | ±0.0049 |
| 21.8 | 5.28 | 0.1426 | ±0.0032 |
| 23.3 | 5.64 | 0.1125 | ±0.0038 |
| 28.1 | 6.79 | 0.0155 | ±0.0011 |

### Limits

The bars cover the sampling alone. Incoherent scattering, absorption, scattering by several phonons and the modes' widths are left out, as is which Q and E an instrument can reach.

## Powder patterns and thermal motion of polymorph F2

DFT here is VASP in r²SCAN+rVV10.

The phonons here are calculated in the learned interatomic potential that was used for the structure search.

A powder pattern is how a laboratory would recognise the phase. The lines' places follow from the cell by Bragg's law, λ = 2d sin θ, and their strengths from the structure factor F = Σ f·exp(−2π² g·U·g)·exp(2πi g·r), summed over the atoms. Here g is the reciprocal vector of length 1/d, r an atom's place, U its tensor of mean square displacements, and f its scattering strength. For X-rays f starts at the atomic number and falls with sin θ/λ, and for neutrons it's a fixed length, which doesn't grow with the atomic number. Both come from standard tables for neutral, natural atoms. The wavelength is set to λ = 1.5406 Å (copper Kα₁) throughout.

Polymorph F2's values are those of ordering F2-1 (C2/m, 26 atoms) alone. It stands for 100% of the weight at 300 K, which is its own and that of any other orderings that weren't calculated and are assigned to it. It is periodic, so disorder among the sites isn't included.

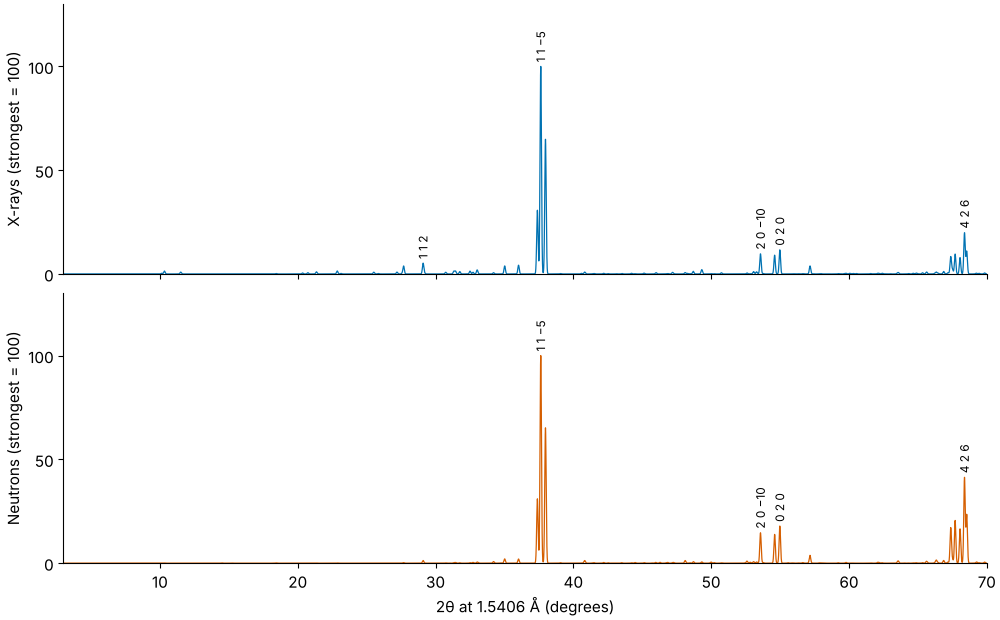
The calculated powder pattern of F2, for X-rays (top) and neutrons (bottom). Lines are given a full width of 0.12°, and some strong peaks are labelled, in the conventional cell of F2, by the reflection that adds the most at their top.

### Polymorph F2

DFT's static cell, in C2/m, has a = 17.079, b = 3.331 and c = 17.399 Å, with α = 90.0°, β = 90.1° and γ = 90.0°. The thermal strain comes from the learned potential's phonons in twelve strained cells. To first order it is the elastic compliance times Σ E·γ/V, where E is a mode's energy with its zero-point part, γ its Grüneisen tensor and V the volume. At 300 K that gives 0.23%, 0.21% and 0.23% along a, b and c. The cell then has a = 17.117, b = 3.338 and c = 17.439 Å, with α = 90.0°, β = 90.1° and γ = 90.0°, which is 0.7% larger in volume. The fractional coordinates are left as DFT's.

#### Thermal motion

An atom of mass m has U = Σ E·e·e*/(m·ω²), averaged over the mesh's wave vectors and summed over the branches, where E is a mode's energy with its zero-point part and e the atom's part of its eigenvector. These come from the learned potential's harmonic phonons, on a mesh of 20×8×4. A finite mesh misses a little of the longest waves' motion. At 300 K the distinct sites have the following, in Å², with B = 8π²U for the mean.

| Element and Wyckoff letter | x | y | z | Least U | Middle | Greatest | Mean U | B |
| --- | --- | --- | --- | --- | --- | --- | --- | --- |
| Ga i | 0.5197 | 0.5000 | 0.9009 | 0.0074 | 0.0078 | 0.0083 | 0.0078 | 0.62 |
| Mo i | 0.9886 | 0.5000 | 0.6018 | 0.0044 | 0.0044 | 0.0056 | 0.0048 | 0.38 |
| Mo i | 0.8393 | 0.0000 | 0.8695 | 0.0034 | 0.0053 | 0.0056 | 0.0048 | 0.38 |
| Mo i | 0.5549 | 0.5000 | 0.7019 | 0.0044 | 0.0045 | 0.0066 | 0.0052 | 0.41 |
| Mo i | 0.7830 | 0.5000 | 0.5478 | 0.0045 | 0.0045 | 0.0056 | 0.0049 | 0.38 |
| Hf i | 0.7750 | 0.0000 | 0.0665 | 0.0044 | 0.0051 | 0.0058 | 0.0051 | 0.40 |
| Hf i | 0.5936 | 0.0000 | 0.0198 | 0.0049 | 0.0049 | 0.0056 | 0.0052 | 0.41 |
| Hf i | 0.7640 | 0.5000 | 0.7631 | 0.0045 | 0.0048 | 0.0055 | 0.0049 | 0.39 |
| Hf i | 0.8669 | 0.0000 | 0.6581 | 0.0047 | 0.0052 | 0.0054 | 0.0051 | 0.40 |
| Hf i | 0.6760 | 0.0000 | 0.6367 | 0.0040 | 0.0051 | 0.0055 | 0.0049 | 0.39 |
| Hf i | 0.9455 | 0.5000 | 0.7866 | 0.0043 | 0.0048 | 0.0052 | 0.0048 | 0.38 |
| Hf i | 0.6278 | 0.0000 | 0.8164 | 0.0047 | 0.0061 | 0.0067 | 0.0058 | 0.46 |
| Hf i | 0.9076 | 0.0000 | 0.4847 | 0.0042 | 0.0048 | 0.0049 | 0.0046 | 0.37 |

| T (K) | Mean U of Ga | Mean U of Mo | Mean U of Hf |
| --- | --- | --- | --- |
| 0 | 0.0019 | 0.0012 | 0.0010 |
| 100 | 0.0031 | 0.0020 | 0.0019 |
| 200 | 0.0054 | 0.0034 | 0.0034 |
| 300 | 0.0078 | 0.0049 | 0.0050 |
| 400 | 0.0103 | 0.0065 | 0.0067 |
| 600 | 0.0154 | 0.0096 | 0.0100 |
| 900 | 0.0230 | 0.0144 | 0.0149 |

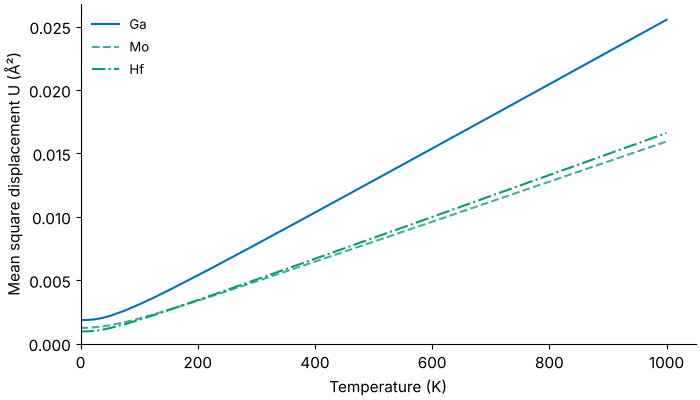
The harmonic mean square displacement along one direction in F2, averaged over directions and over each element's atoms. What remains at 0 K is zero-point motion.

#### The strongest X-ray line, worked through

For 1 1 −5, d = 2.3880 Å, so 2θ = 37.64° and sin θ/λ = 0.2094 per Å. Each element's sum is over its atoms in the calculated cell of 26, and holds their phases and thermal factors.

| Element | f (electrons) | Sum, real part | Imaginary part |
| --- | --- | --- | --- |
| Ga | 24.59 | −1.939 | 0.000 |
| Mo | 32.68 | −7.695 | 0.000 |
| Hf | 60.20 | −15.164 | 0.000 |

Adding f times each sum gives |F| = 1212.0 electrons. The line's strength is |F|² times the number of equivalent reflections, 4, times the Lorentz and polarisation factor (1 + cos²2θ)/(sin²θ·cos θ) = 16.5. Neutrons have the same form without the factor 1 + cos²2θ.

#### Lines

From 2θ = 3.1° to 70°, 46 distinct reflections reach 1% of the strongest for X-rays or for neutrons. Reflections that overlap are listed apart.

| h k l | d (Å) | 2θ (°) | Equivalents | X-ray F (electrons) | X-ray strength (strongest = 100) | Neutron F (fm) | Neutron strength (strongest = 100) |
| --- | --- | --- | --- | --- | --- | --- | --- |
| 2 0 0 | 8.5587 | 10.33 | 2 | 64.6 | 2.1 | 2.5 | 0.1 |
| 2 0 1 | 7.6801 | 11.51 | 2 | 51.6 | 1.1 | 1.4 | 0.0 |
| 4 0 −1 | 4.1571 | 21.36 | 2 | 115.4 | 1.5 | 0.7 | 0.0 |
| 2 0 −4 | 3.8864 | 22.86 | 2 | 143.2 | 2.0 | 1.7 | 0.0 |
| 0 0 5 | 3.4877 | 25.52 | 2 | 127.3 | 1.3 | 4.0 | 0.1 |
| 1 1 0 | 3.2758 | 27.20 | 4 | 99.0 | 1.3 | 2.6 | 0.0 |
| 1 1 −1 | 3.2196 | 27.68 | 4 | 138.3 | 2.5 | 5.7 | 0.2 |
| 1 1 1 | 3.2194 | 27.69 | 4 | 154.5 | 3.2 | 6.2 | 0.2 |
| 1 1 2 | 3.0663 | 29.10 | 4 | 247.6 | 7.3 | 19.4 | 1.8 |
| 0 0 6 | 2.9064 | 30.74 | 2 | 152.0 | 1.2 | 9.3 | 0.2 |
| 6 0 0 | 2.8529 | 31.33 | 2 | 191.3 | 1.9 | 12.3 | 0.3 |
| 3 1 1 | 2.8421 | 31.45 | 4 | 109.8 | 1.2 | 5.6 | 0.1 |
| 6 0 1 | 2.8150 | 31.76 | 2 | 175.2 | 1.5 | 9.4 | 0.2 |
| 2 0 −6 | 2.7530 | 32.50 | 2 | 188.4 | 1.7 | 13.0 | 0.3 |
| 3 1 2 | 2.7350 | 32.72 | 4 | 112.8 | 1.2 | 11.3 | 0.5 |
| 6 0 2 | 2.7106 | 33.02 | 2 | 251.0 | 2.9 | 19.4 | 0.7 |
| 6 0 3 | 2.5600 | 35.02 | 2 | 360.2 | 5.2 | 38.2 | 2.5 |
| 0 0 7 | 2.4912 | 36.02 | 2 | 411.7 | 6.4 | 42.8 | 3.0 |
| 4 0 6 | 2.4032 | 37.39 | 2 | 1147.6 | 45.5 | 172.4 | 45.1 |
| 3 1 4 | 2.4029 | 37.39 | 4 | 48.5 | 0.2 | 20.2 | 1.2 |
| 2 0 7 | 2.3913 | 37.58 | 2 | 190.6 | 1.2 | 23.0 | 0.8 |
| 6 0 −4 | 2.3883 | 37.63 | 2 | 1199.2 | 49.0 | 180.9 | 49.1 |
| 1 1 −5 | 2.3880 | 37.64 | 4 | 1212.0 | 100.0 | 182.6 | 100.0 |
| 5 1 1 | 2.3674 | 37.98 | 4 | 1207.0 | 97.2 | 181.9 | 97.7 |
| 2 0 9 | 1.8894 | 48.12 | 2 | 177.6 | 0.6 | 38.1 | 1.4 |
| 7 1 −3 | 1.8684 | 48.70 | 4 | 210.2 | 1.7 | 13.4 | 0.3 |
| 5 1 −6 | 1.8466 | 49.31 | 4 | 246.2 | 2.3 | 20.7 | 0.8 |
| 5 1 6 | 1.8453 | 49.35 | 4 | 168.3 | 1.0 | 8.9 | 0.1 |
| 3 1 −8 | 1.7387 | 52.59 | 4 | 114.8 | 0.4 | 28.9 | 1.4 |
| 5 1 7 | 1.7240 | 53.08 | 4 | 218.2 | 1.5 | 22.1 | 0.8 |
| 7 1 −5 | 1.7176 | 53.29 | 4 | 218.8 | 1.5 | 19.9 | 0.7 |
| 2 0 −10 | 1.7091 | 53.58 | 2 | 972.6 | 14.5 | 163.8 | 21.9 |
| 10 0 2 | 1.6794 | 54.60 | 2 | 959.8 | 13.6 | 161.6 | 20.6 |
| 0 2 0 | 1.6688 | 54.98 | 2 | 1096.1 | 17.4 | 184.7 | 26.7 |
| 5 1 8 | 1.6099 | 57.17 | 4 | 459.8 | 5.6 | 60.9 | 5.4 |
| 7 1 8 | 1.4620 | 63.59 | 4 | 188.7 | 0.7 | 28.6 | 1.0 |
| 5 1 10 | 1.4082 | 66.32 | 4 | 149.5 | 0.4 | 30.7 | 1.1 |
| 6 2 3 | 1.3980 | 66.87 | 4 | 289.7 | 1.6 | 36.5 | 1.6 |
| 3 1 11 | 1.3886 | 67.38 | 4 | 806.2 | 12.0 | 147.9 | 25.3 |
| 0 2 7 | 1.3864 | 67.50 | 4 | 331.9 | 2.0 | 41.0 | 1.9 |
| 7 1 −9 | 1.3829 | 67.70 | 4 | 885.6 | 14.3 | 163.7 | 30.7 |
| 9 1 7 | 1.3765 | 68.06 | 4 | 800.6 | 11.6 | 146.6 | 24.5 |
| 11 1 −3 | 1.3709 | 68.37 | 4 | 876.2 | 13.8 | 161.8 | 29.6 |
| 4 2 6 | 1.3707 | 68.39 | 4 | 905.3 | 14.7 | 166.3 | 31.3 |
| 11 1 3 | 1.3703 | 68.41 | 4 | 294.9 | 1.6 | 34.8 | 1.4 |
| 6 2 −4 | 1.3679 | 68.54 | 4 | 946.3 | 16.0 | 174.5 | 34.3 |

### Limits

Texture, absorption, anomalous scattering and diffuse scattering are left out. Each ordering is periodic, so lines that come only from its order would be weaker, broader or absent in a disordered sample.

DFT did not finish relaxing F2, so its peaks' angles, and their shifts in the learned potential's cell, are for a cell that isn't at DFT's minimum.

## Local structure and the atoms' vibrations of polymorph F2

The phonons here are calculated in the learned interatomic potential that was used for the structure search.

Total scattering and X-ray absorption fine structure see distances between atoms, blurred by vibration. Neighbours tend to move together, so the blur is less than their separate motions would give. For two atoms joined by the unit vector d, the mean square relative displacement is σ² = d·U₁·d + d·U₂·d − 2⟨(d·u₁)(d·u₂)⟩, where U is an atom's own mean square displacement and the last term is summed over all the phonons with their phases.

Polymorph F2's values are those of ordering F2-1 (C2/m, 26 atoms) alone. It stands for 100% of the weight at 300 K, which is its own and that of any other orderings that weren't calculated and are assigned to it. It is periodic, so disorder among the sites isn't included.

### Polymorph F2

The phonons are the learned potential's, from a supercell of 2262 atoms and a mesh of 20×8×4 wave vectors. Distances are those of its static structure, with no thermal expansion.

#### Near contacts

Each row is a set of contacts that symmetry makes equal, in the first shell of its two elements. Two elements are listed if their shortest distance is within 1.25 times the larger of their nearest-neighbour distances. A shell ends at the widest gap in their distances that begins within 1.35 times the shortest. σ² is in Å². The last column is the share of the two atoms' separate motion at 300 K that their moving together removes.

| Pair | Length (Å) | In the primitive cell | σ² at 20 K | σ² at 100 K | σ² at 200 K | σ² at 300 K | σ² at 450 K | σ² at 600 K | Correlation |
| --- | --- | --- | --- | --- | --- | --- | --- | --- | --- |
| Ga–Ga | 3.338 | 2 | 0.0037 | 0.0058 | 0.0100 | 0.0145 | 0.0214 | 0.0284 | 7% |
| Ga–Ga | 3.522 | 1 | 0.0034 | 0.0051 | 0.0087 | 0.0125 | 0.0185 | 0.0245 | 15% |
| Ga–Mo | 3.148 | 2 | 0.0033 | 0.0051 | 0.0089 | 0.0129 | 0.0191 | 0.0254 | 6% |
| Ga–Mo | 3.559 | 2 | 0.0034 | 0.0054 | 0.0094 | 0.0138 | 0.0204 | 0.0270 | −2% |
| Hf–Ga | 2.897 | 4 | 0.0022 | 0.0029 | 0.0047 | 0.0067 | 0.0098 | 0.0130 | 51% |
| Hf–Ga | 2.909 | 4 | 0.0022 | 0.0029 | 0.0048 | 0.0068 | 0.0100 | 0.0132 | 45% |
| Hf–Ga | 2.910 | 4 | 0.0022 | 0.0030 | 0.0048 | 0.0069 | 0.0101 | 0.0134 | 47% |
| Hf–Ga | 2.940 | 4 | 0.0023 | 0.0031 | 0.0051 | 0.0074 | 0.0108 | 0.0143 | 43% |
| Hf–Ga | 3.529 | 2 | 0.0031 | 0.0054 | 0.0098 | 0.0143 | 0.0213 | 0.0283 | −2% |
| Mo–Mo | 2.635 | 2 | 0.0021 | 0.0027 | 0.0043 | 0.0061 | 0.0089 | 0.0117 | 40% |
| Mo–Mo | 2.672 | 4 | 0.0023 | 0.0030 | 0.0049 | 0.0071 | 0.0104 | 0.0137 | 35% |
| Hf–Mo | 2.799 | 4 | 0.0017 | 0.0023 | 0.0037 | 0.0053 | 0.0078 | 0.0104 | 46% |
| Hf–Mo | 2.824 | 4 | 0.0018 | 0.0025 | 0.0040 | 0.0058 | 0.0085 | 0.0113 | 43% |
| Hf–Mo | 2.829 | 4 | 0.0018 | 0.0024 | 0.0039 | 0.0056 | 0.0083 | 0.0110 | 42% |
| Hf–Mo | 2.839 | 4 | 0.0018 | 0.0025 | 0.0041 | 0.0058 | 0.0086 | 0.0113 | 40% |
| Hf–Mo | 2.870 | 4 | 0.0018 | 0.0024 | 0.0038 | 0.0055 | 0.0081 | 0.0107 | 41% |
| Hf–Mo | 2.874 | 4 | 0.0018 | 0.0025 | 0.0041 | 0.0059 | 0.0086 | 0.0114 | 41% |
| Hf–Mo | 2.900 | 4 | 0.0019 | 0.0026 | 0.0042 | 0.0061 | 0.0090 | 0.0119 | 38% |
| Hf–Mo | 2.900 | 4 | 0.0020 | 0.0029 | 0.0048 | 0.0070 | 0.0103 | 0.0137 | 41% |
| Hf–Mo | 2.920 | 4 | 0.0018 | 0.0025 | 0.0042 | 0.0060 | 0.0088 | 0.0116 | 38% |
| Hf–Mo | 2.920 | 4 | 0.0018 | 0.0025 | 0.0041 | 0.0059 | 0.0087 | 0.0115 | 37% |
| Hf–Mo | 2.922 | 4 | 0.0019 | 0.0026 | 0.0043 | 0.0062 | 0.0092 | 0.0122 | 38% |
| Hf–Mo | 2.931 | 4 | 0.0020 | 0.0028 | 0.0046 | 0.0067 | 0.0099 | 0.0131 | 34% |
| Hf–Mo | 2.983 | 4 | 0.0020 | 0.0027 | 0.0046 | 0.0066 | 0.0097 | 0.0129 | 31% |
| Hf–Mo | 3.296 | 2 | 0.0020 | 0.0029 | 0.0049 | 0.0070 | 0.0104 | 0.0137 | 28% |
| Hf–Mo | 3.299 | 2 | 0.0020 | 0.0030 | 0.0051 | 0.0074 | 0.0109 | 0.0144 | 28% |
| Hf–Mo | 3.301 | 2 | 0.0020 | 0.0029 | 0.0049 | 0.0070 | 0.0104 | 0.0137 | 34% |
| Hf–Mo | 3.301 | 2 | 0.0020 | 0.0029 | 0.0049 | 0.0070 | 0.0104 | 0.0138 | 31% |
| Hf–Mo | 3.319 | 2 | 0.0020 | 0.0030 | 0.0051 | 0.0074 | 0.0110 | 0.0146 | 26% |
| Hf–Mo | 3.323 | 2 | 0.0020 | 0.0028 | 0.0047 | 0.0068 | 0.0100 | 0.0132 | 27% |
| Hf–Mo | 3.602 | 2 | 0.0022 | 0.0035 | 0.0061 | 0.0089 | 0.0132 | 0.0175 | 13% |
| Hf–Mo | 3.735 | 2 | 0.0022 | 0.0035 | 0.0060 | 0.0088 | 0.0130 | 0.0172 | 15% |
| Hf–Mo | 3.741 | 2 | 0.0022 | 0.0033 | 0.0057 | 0.0084 | 0.0123 | 0.0164 | 14% |
| Hf–Mo | 3.756 | 2 | 0.0022 | 0.0035 | 0.0060 | 0.0088 | 0.0129 | 0.0172 | 14% |
| Hf–Mo | 3.772 | 2 | 0.0022 | 0.0034 | 0.0060 | 0.0087 | 0.0129 | 0.0171 | 14% |
| Hf–Hf | 3.009 | 2 | 0.0015 | 0.0022 | 0.0037 | 0.0053 | 0.0079 | 0.0104 | 43% |
| Hf–Hf | 3.018 | 4 | 0.0015 | 0.0022 | 0.0037 | 0.0054 | 0.0079 | 0.0105 | 48% |
| Hf–Hf | 3.046 | 4 | 0.0015 | 0.0022 | 0.0039 | 0.0056 | 0.0083 | 0.0110 | 43% |
| Hf–Hf | 3.057 | 4 | 0.0015 | 0.0021 | 0.0035 | 0.0051 | 0.0075 | 0.0100 | 42% |
| Hf–Hf | 3.066 | 2 | 0.0014 | 0.0020 | 0.0034 | 0.0050 | 0.0073 | 0.0097 | 46% |
| Hf–Hf | 3.098 | 4 | 0.0016 | 0.0023 | 0.0040 | 0.0058 | 0.0086 | 0.0113 | 40% |
| Hf–Hf | 3.115 | 4 | 0.0016 | 0.0025 | 0.0044 | 0.0065 | 0.0096 | 0.0127 | 40% |
| Hf–Hf | 3.123 | 2 | 0.0014 | 0.0021 | 0.0035 | 0.0050 | 0.0074 | 0.0099 | 46% |
| Hf–Hf | 3.143 | 4 | 0.0016 | 0.0024 | 0.0042 | 0.0061 | 0.0090 | 0.0119 | 35% |
| Hf–Hf | 3.150 | 2 | 0.0015 | 0.0022 | 0.0037 | 0.0053 | 0.0079 | 0.0104 | 41% |
| Hf–Hf | 3.159 | 2 | 0.0016 | 0.0024 | 0.0042 | 0.0061 | 0.0090 | 0.0120 | 34% |
| Hf–Hf | 3.171 | 4 | 0.0016 | 0.0025 | 0.0045 | 0.0065 | 0.0096 | 0.0128 | 38% |
| Hf–Hf | 3.228 | 1 | 0.0015 | 0.0022 | 0.0038 | 0.0055 | 0.0082 | 0.0109 | 40% |
| Hf–Hf | 3.252 | 2 | 0.0017 | 0.0028 | 0.0050 | 0.0074 | 0.0110 | 0.0146 | 37% |
| Hf–Hf | 3.253 | 2 | 0.0017 | 0.0026 | 0.0046 | 0.0067 | 0.0099 | 0.0132 | 36% |
| Hf–Hf | 3.268 | 1 | 0.0017 | 0.0029 | 0.0052 | 0.0077 | 0.0114 | 0.0151 | 22% |
| Hf–Hf | 3.292 | 2 | 0.0017 | 0.0027 | 0.0048 | 0.0071 | 0.0105 | 0.0139 | 30% |
| Hf–Hf | 3.338 | 2 | 0.0018 | 0.0030 | 0.0054 | 0.0080 | 0.0118 | 0.0157 | 22% |
| Hf–Hf | 3.338 | 2 | 0.0017 | 0.0028 | 0.0049 | 0.0071 | 0.0106 | 0.0141 | 28% |
| Hf–Hf | 3.338 | 2 | 0.0019 | 0.0033 | 0.0059 | 0.0086 | 0.0128 | 0.0171 | 21% |
| Hf–Hf | 3.338 | 2 | 0.0018 | 0.0030 | 0.0054 | 0.0080 | 0.0118 | 0.0157 | 26% |
| Hf–Hf | 3.338 | 2 | 0.0017 | 0.0027 | 0.0049 | 0.0071 | 0.0105 | 0.0140 | 31% |
| Hf–Hf | 3.338 | 2 | 0.0016 | 0.0026 | 0.0045 | 0.0066 | 0.0097 | 0.0129 | 31% |
| Hf–Hf | 3.338 | 2 | 0.0020 | 0.0036 | 0.0065 | 0.0096 | 0.0142 | 0.0189 | 21% |
| Hf–Hf | 3.338 | 2 | 0.0016 | 0.0025 | 0.0044 | 0.0064 | 0.0095 | 0.0126 | 32% |
| Hf–Hf | 3.458 | 2 | 0.0018 | 0.0031 | 0.0055 | 0.0081 | 0.0120 | 0.0160 | 24% |
| Hf–Hf | 3.612 | 2 | 0.0021 | 0.0042 | 0.0078 | 0.0115 | 0.0171 | 0.0227 | 7% |

Where a shell is narrow, a measurement sees its thermal σ² and the static variance of its lengths added together. By kind, and split at any gap of over 0.2 Å, these are:

| Pair | Contacts in the primitive cell | Mean length (Å) | Static variance (Å²) | Thermal σ² at 20 K (Å²) | At 300 K | Range of lengths (Å) | Range of σ² at 300 K |
| --- | --- | --- | --- | --- | --- | --- | --- |
| Ga–Ga | 3 | 3.399 | 0.0075 | 0.0036 | 0.0138 | 3.338 to 3.522 | 0.0125 to 0.0145 |
| Ga–Mo from 3.15 Å | 2 | 3.148 | 0.0000 | 0.0033 | 0.0129 | 3.148 to 3.148 | 0.0129 to 0.0129 |
| Ga–Mo from 3.56 Å | 2 | 3.559 | 0.0000 | 0.0034 | 0.0138 | 3.559 to 3.559 | 0.0138 to 0.0138 |
| Hf–Ga from 2.90 Å | 16 | 2.914 | 0.0003 | 0.0022 | 0.0069 | 2.897 to 2.940 | 0.0067 to 0.0074 |
| Hf–Ga from 3.53 Å | 2 | 3.529 | 0.0000 | 0.0031 | 0.0143 | 3.529 to 3.529 | 0.0143 to 0.0143 |
| Mo–Mo | 6 | 2.660 | 0.0003 | 0.0022 | 0.0067 | 2.635 to 2.672 | 0.0061 to 0.0071 |
| Hf–Mo from 2.80 Å | 52 | 2.885 | 0.0025 | 0.0018 | 0.0060 | 2.799 to 2.983 | 0.0053 to 0.0070 |
| Hf–Mo from 3.30 Å | 12 | 3.307 | 0.0001 | 0.0020 | 0.0071 | 3.296 to 3.323 | 0.0068 to 0.0074 |
| Hf–Mo from 3.60 Å | 10 | 3.721 | 0.0037 | 0.0022 | 0.0087 | 3.602 to 3.772 | 0.0084 to 0.0089 |
| Hf–Hf | 66 | 3.201 | 0.0202 | 0.0016 | 0.0066 | 3.009 to 3.612 | 0.0050 to 0.0115 |

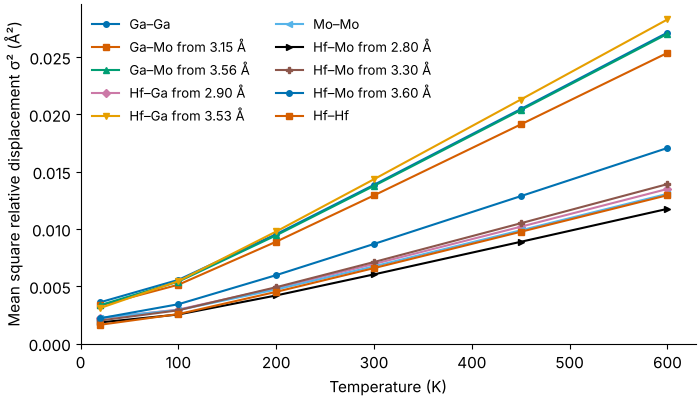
The mean σ² of each kind of near contact in F2. A stiff bond has a small value that rises slowly.

#### Pair distribution

Every pair within 13.5 Å adds a Gaussian of variance σ² at its distance. With ρᵢⱼ(r) the pairs of two elements per Å and per atom, each counted from both of its atoms, ρ the atoms per Å³ and w an element's weight, G(r) = Σ wᵢ·wⱼ·ρᵢⱼ(r)/(⟨w⟩²·r) − 4πr·ρ. Here ρ = 1/19.261. For X-rays w is taken as the atomic number, and for neutrons it is the natural element's scattering length in pymatgen's table. At 300 K, in 1/Å²:

| r (Å) | X-rays | neutrons |
| --- | --- | --- |
| 1.20 | −0.78 | −0.78 |
| 1.30 | −0.85 | −0.85 |
| 1.40 | −0.91 | −0.91 |
| 1.50 | −0.98 | −0.98 |
| 1.60 | −1.04 | −1.04 |
| 1.70 | −1.11 | −1.11 |
| 1.80 | −1.17 | −1.17 |
| 1.90 | −1.24 | −1.24 |
| 2.00 | −1.30 | −1.30 |
| 2.10 | −1.37 | −1.37 |
| 2.20 | −1.44 | −1.44 |
| 2.30 | −1.50 | −1.50 |
| 2.40 | −1.56 | −1.56 |
| 2.50 | −1.56 | −1.51 |
| 2.60 | −1.33 | −1.11 |
| 2.70 | −0.64 | −0.28 |
| 2.80 | 2.34 | 3.16 |
| 2.90 | 4.95 | 6.19 |
| 3.00 | 4.82 | 4.66 |
| 3.10 | 4.65 | 3.35 |
| 3.20 | 3.44 | 2.51 |
| 3.30 | 3.43 | 3.03 |
| 3.40 | 1.36 | 1.24 |
| 3.50 | −0.97 | −0.85 |
| 3.60 | −1.40 | −1.18 |
| 3.70 | −1.49 | −1.34 |
| 3.80 | −1.88 | −1.80 |
| 3.90 | −2.37 | −2.35 |
| 4.00 | −2.59 | −2.59 |
| 4.10 | −2.67 | −2.67 |
| 4.20 | −2.73 | −2.73 |
| 4.30 | −2.70 | −2.70 |
| 4.40 | −2.15 | −2.20 |
| 4.50 | −0.33 | −0.68 |
| 4.60 | 1.97 | 1.43 |
| 4.70 | 2.40 | 2.19 |
| 4.80 | 0.66 | 0.80 |
| 4.90 | −0.32 | 0.06 |
| 5.00 | −0.59 | −0.23 |
| 5.10 | −1.81 | −1.65 |
| 5.20 | −2.53 | −2.42 |
| 5.30 | −1.94 | −1.59 |
| 5.40 | 0.54 | 1.17 |
| 5.50 | 6.02 | 6.29 |
| 5.60 | 9.78 | 9.17 |
| 5.70 | 7.33 | 6.63 |
| 5.80 | 3.08 | 2.94 |
| 5.90 | 0.39 | 0.45 |
| 6.00 | −1.04 | −0.88 |
| 6.10 | −2.41 | −2.34 |
| 6.20 | −3.29 | −3.37 |
| 6.30 | −3.69 | −3.76 |
| 6.40 | −3.81 | −3.83 |
| 6.50 | −3.47 | −3.48 |
| 6.60 | −2.71 | −2.73 |
| 6.70 | −2.49 | −2.49 |
| 6.80 | −3.09 | −3.01 |
| 6.90 | −3.37 | −3.25 |
| 7.00 | −2.99 | −2.92 |
| 7.10 | −1.32 | −1.21 |
| 7.20 | 2.03 | 2.01 |
| 7.30 | 6.53 | 6.02 |
| 7.40 | 7.96 | 7.48 |
| 7.50 | 5.48 | 5.69 |
| 7.60 | 3.19 | 3.82 |
| 7.70 | 0.75 | 1.07 |
| 7.80 | −1.72 | −1.79 |
| 7.90 | −2.71 | −2.83 |
| 8.00 | −2.43 | −2.56 |

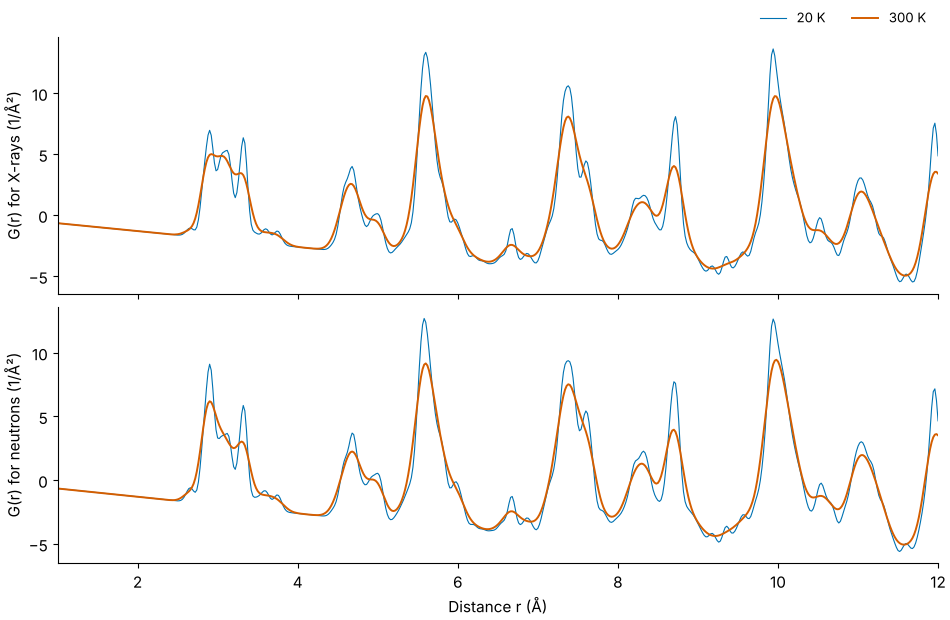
The reduced pair distribution function of F2 at 20 and 300 K, weighted for X-rays and for neutrons. The peaks' widths come from harmonic vibration alone, with no instrument's blur.

#### Kinetic energies and isotopes

An atom's kinetic energy K is half of its share of every mode's energy, and its mean force constant is its mass times its mean square angular frequency. K exceeds the classical 3kT/2 by an amount that, when hot, goes as the force constant over the mass, so among one element's sites the stiffest draws the heavy isotopes most. Modes too soft to count elsewhere are given their classical energy here. For a nominal isotope one unit heavier than the element's mean mass m, whether or not it has one, ln β = (K/kT − 3/2)/(m + 1), to first order in the mass. For the first site below at 300 K that is (40.564/25.852 − 1.5)/(69.72 + 1) = 0.98×10⁻³. Between two phases at equilibrium the difference of their 1000 ln β is the vibrational part of the fractionation, per thousand. In the heaviest elements the nucleus's size matters more.

| Element | Atoms | Nearest neighbour (Å) | K at 20 K (meV) | K at 300 K | K at 600 K | Force constant (N/m) | 1000 ln β at 300 K | At 600 K |
| --- | --- | --- | --- | --- | --- | --- | --- | --- |
| Ga | 2 | 2.897 | 13.964 | 40.564 | 78.456 | 100 | 0.98 | 0.25 |
| Mo | 2 | 2.672 | 14.644 | 40.692 | 78.521 | 147 | 0.76 | 0.19 |
| Mo | 2 | 2.799 | 15.346 | 40.905 | 78.630 | 164 | 0.85 | 0.21 |
| Mo | 2 | 2.672 | 14.274 | 40.603 | 78.476 | 140 | 0.73 | 0.18 |
| Mo | 2 | 2.635 | 14.406 | 40.625 | 78.487 | 142 | 0.74 | 0.19 |
| Hf | 2 | 2.824 | 10.372 | 39.770 | 78.054 | 141 | 0.21 | 0.05 |
| Hf | 2 | 2.799 | 10.445 | 39.805 | 78.072 | 146 | 0.22 | 0.06 |
| Hf | 2 | 2.829 | 10.696 | 39.839 | 78.089 | 151 | 0.23 | 0.06 |
| Hf | 2 | 2.839 | 10.153 | 39.728 | 78.033 | 135 | 0.20 | 0.05 |
| Hf | 2 | 2.900 | 10.380 | 39.760 | 78.049 | 140 | 0.21 | 0.05 |
| Hf | 2 | 2.874 | 10.799 | 39.863 | 78.101 | 155 | 0.23 | 0.06 |
| Hf | 2 | 2.897 | 9.892 | 39.707 | 78.023 | 132 | 0.20 | 0.05 |
| Hf | 2 | 2.870 | 10.757 | 39.837 | 78.088 | 151 | 0.23 | 0.06 |

### Limits

The motion is harmonic, so the peaks are symmetric. These values have no error bar of their own. A shell ends at the widest gap in its distances that begins within 1.35 times the shortest. For loose contacts a small change of structure can move that end far, so their counts and means can't be compared between polymorphs. The Ga–Ga contacts stop at 3.522 Å, and the next is at 4.852 Å.

## Optical properties of Hf8GaMo4 in polymorph F2

Values are for ordering F2-1 (C2/m) alone. It stands for 100% of this polymorph's weight at 300 K, which includes any orderings that have no DFT of their own.

#### Set-up

The cell has 26 atoms, and these vectors in Å, which fix the axes x, y and z and all fractional coordinates: a₁ = (0.0000, -3.3306, 0.0000); a₂ = (-8.5394, 1.6653, 0.0024); a₃ = (0.0113, 0.0000, -17.3988). The ground state is that of r²SCAN+rVV10 in VASP, at 600 eV on a 10×4×2 mesh, with 330 valence electrons.

```
       N       E                     dE             d eps       ncg     rms          rms(c)
DAV:   1     0.498566712731E+04    0.49857E+04   -0.20472E+05 15968   0.216E+03
DAV:   2    -0.231261785959E+03   -0.52169E+04   -0.50868E+04 22704   0.934E+02
DAV:   3    -0.105766207507E+04   -0.82640E+03   -0.79827E+03 24244   0.352E+02
DAV:   4    -0.113382380402E+04   -0.76162E+02   -0.70502E+02 26176   0.107E+02
DAV:   5    -0.114302840608E+04   -0.92046E+01   -0.83667E+01 26168   0.264E+01
DAV:   6    -0.114454593286E+04   -0.15175E+01   -0.14276E+01 27328   0.820E+00    0.382E+02
DAV:   7    -0.100308452716E+04    0.14146E+03   -0.15081E+01 22592   0.208E+01    0.391E+02
DAV:   8    -0.105203011598E+04   -0.48946E+02   -0.11916E+02 24840   0.367E+01    0.612E+02
DAV:   9    -0.100391230067E+04    0.48118E+02   -0.47522E+02 25498   0.953E+01    0.533E+01
DAV:  10    -0.999546535689E+03    0.43658E+01   -0.54629E+01 22496   0.233E+01    0.118E+02
DAV:  11    -0.100035244244E+04   -0.80591E+00   -0.40375E+00 23968   0.591E+00    0.910E+01
DAV:  12    -0.998892531316E+03    0.14599E+01   -0.20278E+00 23576   0.403E+00    0.121E+02
DAV:  13    -0.999363390774E+03   -0.47086E+00   -0.22291E+00 22816   0.399E+00    0.529E+01
DAV:  14    -0.998930931182E+03    0.43246E+00   -0.40730E+00 25952   0.454E+00    0.521E+01
DAV:  15    -0.999004662951E+03   -0.73732E-01   -0.36118E-01 23640   0.179E+00    0.416E+01
DAV:  16    -0.999079095382E+03   -0.74432E-01   -0.72094E-02 24408   0.771E-01    0.446E+01
DAV:  17    -0.998804262959E+03    0.27483E+00   -0.50085E-01 22168   0.247E+00    0.237E+01
DAV:  18    -0.998574854578E+03    0.22941E+00   -0.87141E-01 22048   0.340E+00    0.272E+01
DAV:  19    -0.998593296448E+03   -0.18442E-01   -0.11010E-01 25624   0.116E+00    0.176E+01
DAV:  20    -0.998595258449E+03   -0.19620E-02   -0.16925E-02 24592   0.359E-01    0.159E+01
DAV:  21    -0.998595426856E+03   -0.16841E-03   -0.16782E-03 25048   0.102E-01    0.157E+01
DAV:  22    -0.998590554084E+03    0.48728E-02   -0.28237E-03 24200   0.211E-01    0.141E+01
DAV:  23    -0.998576717864E+03    0.13836E-01   -0.58506E-02 21944   0.997E-01    0.729E+00
DAV:  24    -0.998566771724E+03    0.99461E-02   -0.58672E-02 26800   0.750E-01    0.591E+00
DAV:  25    -0.998567926760E+03   -0.11550E-02   -0.44176E-03 23784   0.238E-01    0.571E+00
DAV:  26    -0.998568208000E+03   -0.28124E-03   -0.21854E-03 24640   0.171E-01    0.412E+00
DAV:  27    -0.998567791759E+03    0.41624E-03   -0.34972E-03 22768   0.193E-01    0.153E+00
DAV:  28    -0.998567603865E+03    0.18789E-03   -0.16617E-03 24240   0.121E-01    0.184E+00
DAV:  29    -0.998567493526E+03    0.11034E-03   -0.60534E-04 24400   0.684E-02    0.111E+00
DAV:  30    -0.998567474528E+03    0.18998E-04   -0.26289E-04 21128   0.448E-02    0.986E-01
DAV:  31    -0.998567498200E+03   -0.23672E-04   -0.10479E-04 20792   0.383E-02    0.641E-01
DAV:  32    -0.998567438873E+03    0.59327E-04   -0.16017E-04 19736   0.372E-02    0.873E-01
DAV:  33    -0.998567338145E+03    0.10073E-03   -0.32181E-04 21736   0.582E-02    0.500E-01
DAV:  34    -0.998567315040E+03    0.23104E-04   -0.81075E-05 18376   0.269E-02    0.541E-01
DAV:  35    -0.998567318974E+03   -0.39335E-05   -0.76642E-06 11504   0.153E-02
   1 F= -.99856732E+03 E0= -.99850757E+03  d E =-.119494E+00
```

Its density was then held while many empty bands were found on other meshes. ε₂ is the sum of the squared dipoles of all the vertical transitions at each energy, broadened by Gaussians of 0.2 eV, and ε₁ follows from it by the Kramers–Kronig relation. This treats electrons and holes as independent, so it has no excitons, no local fields and no transitions that need a phonon. These are the optical run's main settings.

```
ENCUT = 600
NBANDS = 314
ISMEAR = 0
SIGMA = 0.2
METAGGA = R2SCAN
LUSE_VDW = True
BPARAM = 11.95
CPARAM = 0.0093
ICHARG = 11
LOPTICS = True
OMEGAMAX = 120
NEDOS = 12001
CSHIFT = 0.01
```

#### Convergence

Bands cross the Fermi level, so there is no gap, and the free electrons screen light with a plasma energy ωp, which their velocities at the Fermi level set. The run has no spin. Magnetic order or a larger cell, which it doesn't allow, could open a gap. A run is complete up to its top band's lowest level, measured from the Fermi level, and VASP rounds the number of bands up to suit its processors.

On the 6×3×2 mesh VASP gives this tensor of ωp², in eV²:

```
 plasma frequency squared (from intraband transitions)
       2.926       0.000      -0.164
       0.000      28.199       0.000
      -0.164       0.000       2.287
```

On the 7×3×2 mesh VASP gives this tensor of ωp², in eV²:

```
 plasma frequency squared (from intraband transitions)
       4.128       0.000      -0.088
       0.000      21.331       0.000
      -0.088       0.000       1.785
```

On the 8×3×2 mesh VASP gives this tensor of ωp², in eV²:

```
 plasma frequency squared (from intraband transitions)
       3.860       0.000      -0.268
       0.000      21.311       0.000
      -0.268       0.000       1.831
```

| Mesh | Distinct points | Bands | Complete to (eV) | ωp² along x (eV²) | Along y | Along z |
| --- | --- | --- | --- | --- | --- | --- |
| 6×3×2 | 18 | 320 | 17.15 | 2.93 | 28.20 | 2.29 |
| 7×3×2 | 22 | 320 | 17.11 | 4.13 | 21.33 | 1.78 |
| 8×3×2 | 26 | 320 | 17.14 | 3.86 | 21.31 | 1.83 |

A metal's sums are rough, so the meshes are averaged. The free electrons add −ωp² / (ω (ω + iγ)) to the tensor, with an assumed damping γ of 0.1 eV. VASP's mean ωp² is 9.740 eV², whose root is 3.12 eV. That is rough, and its filling is smeared by 0.2 eV. The calculation of the carriers, which interpolates the bands to a far denser mesh, gave principal plasma energies of 1.189, 1.707 and 4.647 eV. Those are used from here on, along their own axes: 1.189 eV along (-0.02, 0.00, 1.00), 1.707 eV along (1.00, 0.00, 0.02) and 4.647 eV along (0.00, 1.00, 0.00).

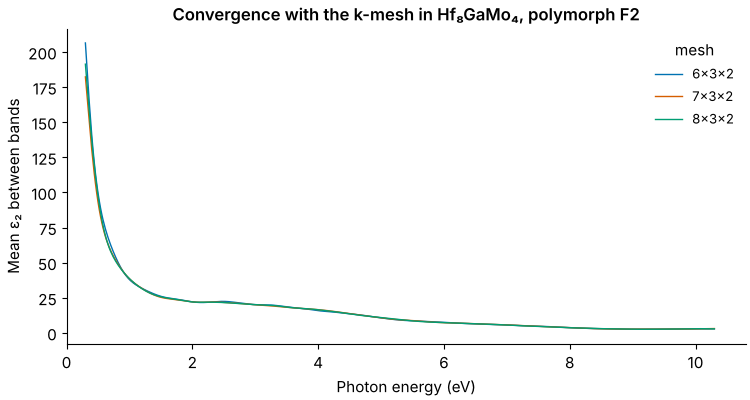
The mean ε₂ of transitions between bands on each k-mesh, as calculated, with no shift and no further smoothing.

#### The spectrum

These are rows of VASP's imaginary part, every 0.1 eV and then every 0.5, on the 8×3×2 mesh, which has only the transitions between bands.

```
  frequency dependent IMAGINARY DIELECTRIC FUNCTION (independent particle, no local field effects) density-density
     E(ev)      X         Y         Z        XY        YZ        ZX
    0.100000  168.491651  165.310502  182.404074    0.000000    0.000000    0.931203
    0.200000  228.112927  210.040815  245.727417    0.000000    0.000000    3.657404
    0.300000  197.735738  165.219376  211.100563    0.000000    0.000000    5.752365
    0.400000  145.214724  111.707423  155.248489    0.000000    0.000000    4.438228
    0.500000  102.439331   76.776746  113.045032    0.000000    0.000000    0.410730
    0.600000   75.041500   56.034524   86.336434    0.000000    0.000000   -3.484878
    0.700000   60.287664   44.097062   70.162041    0.000000    0.000000   -5.605258
    0.800000   52.192153   37.158794   59.647022    0.000000    0.000000   -6.342064
    0.900000   46.300479   32.631964   51.697349    0.000000    0.000000   -6.334750
    1.000000   41.135426   29.711442   44.980184    0.000000    0.000000   -5.847981
    1.100000   37.021903   27.977541   38.875307    0.000000    0.000000   -5.389476
    1.200000   34.205021   26.529545   33.494711    0.000000    0.000000   -5.298094
    1.300000   32.151731   24.925065   29.492492    0.000000    0.000000   -5.159475
    1.400000   30.372943   23.598881   26.989174    0.000000    0.000000   -4.506382
    1.500000   28.734002   22.835389   25.477102    0.000000    0.000000   -3.452676
    1.600000   27.283183   22.451352   24.579086    0.000000    0.000000   -2.331305
    1.700000   26.015177   22.313290   24.037222    0.000000    0.000000   -1.329570
    1.800000   24.704631   22.153571   23.509198    0.000000    0.000000   -0.542007
    1.900000   23.422156   21.578651   22.958473    0.000000    0.000000   -0.001289
    2.000000   22.684356   20.742985   22.619026    0.000000    0.000000    0.405972
    2.100000   22.676377   20.216855   22.486366    0.000000    0.000000    0.899829
    2.200000   22.910889   20.184901   22.399668    0.000000    0.000000    1.525026
    2.300000   22.922025   20.283051   22.344384    0.000000    0.000000    2.041364
    2.400000   22.717149   20.188562   22.364052    0.000000    0.000000    2.204058
    2.500000   22.431493   19.940047   22.351040    0.000000    0.000000    2.046170
    2.600000   22.097288   19.690634   22.117551    0.000000    0.000000    1.834452
    2.700000   21.681109   19.448675   21.730479    0.000000    0.000000    1.778047
    2.800000   21.147579   19.160198   21.490714    0.000000    0.000000    1.886261
    2.900000   20.576468   18.915969   21.446414    0.000000    0.000000    2.029136
    3.000000   20.140709   18.834461   21.296969    0.000000    0.000000    2.028621
    3.100000   19.931335   18.870453   20.912312    0.000000    0.000000    1.829573
    3.200000   19.862474   18.814785   20.486452    0.000000    0.000000    1.586779
    3.300000   19.742209   18.492312   20.008791    0.000000    0.000000    1.386151
    3.400000   19.430618   18.017329   19.261617    0.000000    0.000000    1.091348
    3.500000   18.956807   17.613826   18.395255    0.000000    0.000000    0.665764
    3.600000   18.455366   17.317278   17.797657    0.000000    0.000000    0.330814
    3.700000   18.017080   17.007067   17.616243    0.000000    0.000000    0.250168
    3.800000   17.624494   16.497898   17.697539    0.000000    0.000000    0.302811
    3.900000   17.233075   15.787147   17.706669    0.000000    0.000000    0.327206
    4.000000   16.818748   15.127059   17.401195    0.000000    0.000000    0.366229
    4.100000   16.329209   14.621136   16.864000    0.000000    0.000000    0.499852
    4.200000   15.772125   14.143970   16.278755    0.000000    0.000000    0.663091
    4.300000   15.256614   13.633235   15.618636    0.000000    0.000000    0.729928
    4.400000   14.814076   13.097244   14.786622    0.000000    0.000000    0.620161
    4.500000   14.340614   12.479595   13.898755    0.000000    0.000000    0.360972
    4.600000   13.785379   11.777341   13.164756    0.000000    0.000000    0.080104
    4.700000   13.251254   11.147007   12.575951    0.000000    0.000000   -0.174012
    4.800000   12.819291   10.700648   11.959397    0.000000    0.000000   -0.443710
    4.900000   12.422650   10.324283   11.277236    0.000000    0.000000   -0.674825
    5.000000   11.975325    9.844650   10.663445    0.000000    0.000000   -0.782789
    5.100000   11.468190    9.247161   10.243863    0.000000    0.000000   -0.791441
    5.200000   10.932001    8.627330    9.983882    0.000000    0.000000   -0.749699
    5.300000   10.387115    8.133130    9.683889    0.000000    0.000000   -0.646963
    5.400000    9.819037    7.883336    9.184848    0.000000    0.000000   -0.487549
    5.500000    9.229971    7.826994    8.549683    0.000000    0.000000   -0.352589
    5.600000    8.694438    7.797813    7.978171    0.000000    0.000000   -0.309589
    5.700000    8.258258    7.678338    7.617159    0.000000    0.000000   -0.320586
    5.800000    7.886178    7.478127    7.494248    0.000000    0.000000   -0.312335
    5.900000    7.562273    7.264374    7.508629    0.000000    0.000000   -0.282161
    6.000000    7.311378    7.070130    7.487456    0.000000    0.000000   -0.248968
    6.100000    7.154252    6.910350    7.340223    0.000000    0.000000   -0.188996
    6.200000    7.067128    6.794151    7.116835    0.000000    0.000000   -0.104315
    6.300000    6.961764    6.697491    6.936860    0.000000    0.000000   -0.036231
    6.400000    6.760067    6.591369    6.853079    0.000000    0.000000    0.015117
    6.500000    6.476702    6.506751    6.762150    0.000000    0.000000    0.077928
    6.600000    6.184013    6.482849    6.551551    0.000000    0.000000    0.140502
    6.700000    5.927426    6.472593    6.253045    0.000000    0.000000    0.171276
    6.800000    5.689329    6.399679    5.951712    0.000000    0.000000    0.167121
    6.900000    5.427830    6.244882    5.680779    0.000000    0.000000    0.141610
    7.000000    5.150088    6.034262    5.443486    0.000000    0.000000    0.101112
    7.100000    4.886957    5.795020    5.258754    0.000000    0.000000    0.048355
    7.200000    4.644250    5.562559    5.137243    0.000000    0.000000   -0.001242
    7.300000    4.443364    5.382138    5.010654    0.000000    0.000000   -0.038239
    7.400000    4.320246    5.257069    4.782968    0.000000    0.000000   -0.077978
    7.500000    4.259020    5.142444    4.472835    0.000000    0.000000   -0.120427
    7.600000    4.186968    4.981109    4.176344    0.000000    0.000000   -0.148864
    7.700000    4.057861    4.744437    3.931395    0.000000    0.000000   -0.167291
    7.800000    3.885024    4.470622    3.724621    0.000000    0.000000   -0.175595
    7.900000    3.689005    4.226669    3.561363    0.000000    0.000000   -0.148759
    8.000000    3.492814    4.037588    3.454801    0.000000    0.000000   -0.081777
    8.100000    3.333145    3.867177    3.381832    0.000000    0.000000   -0.014384
    8.200000    3.213638    3.662434    3.301646    0.000000    0.000000    0.011534
    8.300000    3.103067    3.425108    3.201070    0.000000    0.000000   -0.002992
    8.400000    2.995363    3.213608    3.099032    0.000000    0.000000   -0.029290
    8.500000    2.901757    3.073784    3.013511    0.000000    0.000000   -0.043066
    8.600000    2.810770    2.990767    2.939449    0.000000    0.000000   -0.025850
    8.700000    2.715852    2.918917    2.856572    0.000000    0.000000    0.025545
    8.800000    2.632980    2.850036    2.749004    0.000000    0.000000    0.085217
    8.900000    2.565168    2.799874    2.631812    0.000000    0.000000    0.118676
    9.000000    2.502371    2.758683    2.543181    0.000000    0.000000    0.116013
    9.100000    2.464870    2.716911    2.498404    0.000000    0.000000    0.095004
    9.200000    2.492492    2.681572    2.484147    0.000000    0.000000    0.080972
    9.300000    2.576905    2.655782    2.478444    0.000000    0.000000    0.086737
    9.400000    2.650029    2.662741    2.467300    0.000000    0.000000    0.098763
    9.500000    2.655162    2.739963    2.468984    0.000000    0.000000    0.094252
    9.600000    2.609700    2.879624    2.507814    0.000000    0.000000    0.076787
    9.700000    2.585020    3.032811    2.572972    0.000000    0.000000    0.077081
    9.800000    2.630783    3.162945    2.655365    0.000000    0.000000    0.114698
    9.900000    2.727808    3.243443    2.765973    0.000000    0.000000    0.174123
   10.000000    2.814278    3.230231    2.874548    0.000000    0.000000    0.224609
   10.100000    2.857465    3.104144    2.924015    0.000000    0.000000    0.246436
   10.200000    2.875805    2.933566    2.903716    0.000000    0.000000    0.241044
   10.300000    2.896227    2.825753    2.852082    0.000000    0.000000    0.226353
   10.500000    2.938283    2.886226    2.796525    0.000000    0.000000    0.215259
   11.000000    2.710164    2.509308    2.616830    0.000000    0.000000    0.035640
   11.500000    2.334740    2.072216    2.559963    0.000000    0.000000   -0.136559
   12.000000    2.025800    1.919076    2.092843    0.000000    0.000000   -0.125003
   12.500000    1.726897    1.745938    1.796540    0.000000    0.000000   -0.161353
   13.000000    1.533902    1.513790    1.554861    0.000000    0.000000   -0.063062
   13.500000    1.418210    1.386970    1.413564    0.000000    0.000000   -0.067681
   14.000000    1.291738    1.544085    1.276231    0.000000    0.000000    0.009066
   14.500000    1.372147    1.743654    1.236139    0.000000    0.000000    0.011487
   15.000000    1.350048    1.695952    1.241817    0.000000    0.000000    0.016591
   15.500000    1.287902    1.514686    1.295988    0.000000    0.000000    0.043623
   16.000000    1.072143    1.219797    1.113689    0.000000    0.000000    0.014707
   16.500000    1.007887    0.936482    0.995583    0.000000    0.000000    0.009421
   17.000000    0.831562    0.747697    0.851272    0.000000    0.000000    0.031519
```

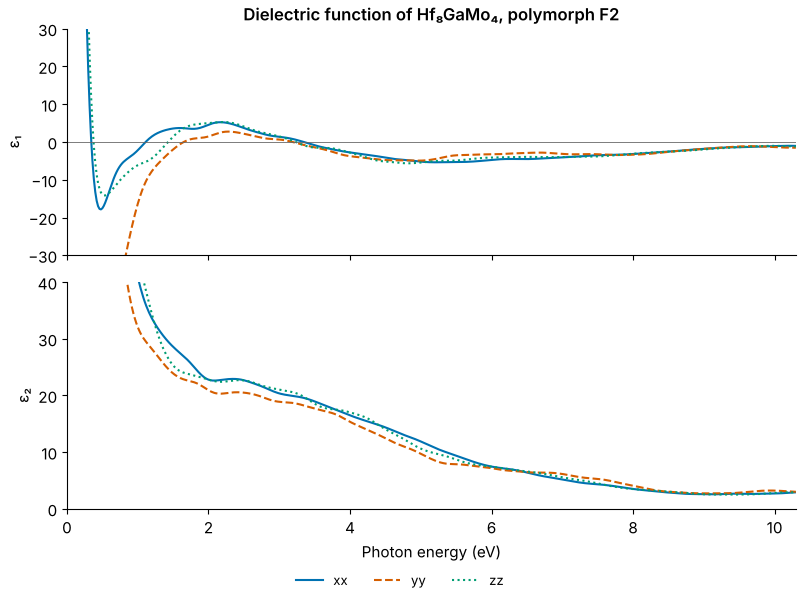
The real (top) and imaginary (bottom) diagonal parts of the dielectric tensor from independent transitions in r²SCAN+rVV10, with the free electrons' term. It is drawn from 0.1 eV, with the scales cut.

The table gives the tensor that results, in the axes above, each value as a mean over 0.02 eV. The complex index is n + ik = √ε, the absorption coefficient is α = 4πk/λ, and the reflectance face on is |(√ε − 1)/(√ε + 1)|². In the table n, k and α are those of the mean of the tensor's diagonal, and R is the mean over its three principal polarisations.

| Energy (eV) | ε₁ xx | ε₁ yy | ε₁ zz | ε₁ xz | ε₂ xx | ε₂ yy | ε₂ zz | ε₂ xz | n | k | α (1/µm) | R (%) |
| --- | --- | --- | --- | --- | --- | --- | --- | --- | --- | --- | --- | --- |
| 0.2 | 97.51 | -310.39 | 138.78 | -0.61 | 261.66 | 421.57 | 274.24 | 2.88 | 12.153 | 13.130 | 26.62 | 85.6 |
| 0.3 | 19.56 | -187.09 | 35.20 | -3.19 | 207.24 | 236.94 | 222.22 | 4.25 | 9.549 | 11.631 | 35.37 | 84.5 |
| 0.4 | -13.23 | -130.65 | -5.46 | -6.51 | 145.94 | 143.80 | 158.12 | 2.70 | 7.334 | 10.177 | 41.26 | 83.1 |
| 0.5 | -17.56 | -90.38 | -13.90 | -7.70 | 102.61 | 93.61 | 114.32 | -0.82 | 5.941 | 8.712 | 44.15 | 81.1 |
| 0.6 | -12.91 | -62.28 | -13.43 | -6.49 | 77.09 | 67.70 | 87.68 | -3.76 | 5.167 | 7.499 | 45.60 | 78.5 |
| 0.7 | -8.01 | -44.42 | -11.24 | -4.58 | 62.83 | 53.56 | 70.75 | -5.09 | 4.726 | 6.600 | 46.83 | 75.9 |
| 0.8 | -5.27 | -32.91 | -9.15 | -3.04 | 53.93 | 43.85 | 59.26 | -5.56 | 4.410 | 5.935 | 48.12 | 73.4 |
| 0.9 | -3.82 | -23.90 | -7.42 | -1.70 | 46.88 | 36.57 | 50.93 | -5.78 | 4.159 | 5.386 | 49.13 | 70.9 |
| 1.0 | -2.21 | -16.43 | -6.16 | -0.45 | 40.91 | 32.08 | 44.64 | -5.65 | 3.988 | 4.916 | 49.83 | 68.0 |
| 1.1 | -0.23 | -11.08 | -5.37 | 0.48 | 36.51 | 29.76 | 39.32 | -5.29 | 3.878 | 4.538 | 50.60 | 65.3 |
| 1.2 | 1.45 | -7.74 | -4.34 | 1.22 | 33.61 | 28.20 | 34.38 | -4.98 | 3.789 | 4.231 | 51.46 | 63.0 |
| 1.3 | 2.52 | -5.51 | -2.63 | 1.98 | 31.57 | 26.63 | 30.24 | -4.67 | 3.719 | 3.963 | 52.22 | 60.9 |
| 1.4 | 3.17 | -3.66 | -0.59 | 2.76 | 29.93 | 25.10 | 27.24 | -4.20 | 3.679 | 3.727 | 52.89 | 58.9 |
| 1.5 | 3.56 | -1.99 | 1.38 | 3.43 | 28.59 | 23.88 | 25.31 | -3.55 | 3.669 | 3.533 | 53.71 | 57.2 |
| 1.6 | 3.69 | -0.57 | 3.03 | 3.95 | 27.46 | 23.08 | 24.27 | -2.76 | 3.679 | 3.389 | 54.96 | 56.0 |
| 1.7 | 3.56 | 0.43 | 4.09 | 4.26 | 26.32 | 22.65 | 23.83 | -1.86 | 3.682 | 3.295 | 56.78 | 55.3 |
| 1.8 | 3.48 | 0.91 | 4.59 | 4.29 | 24.96 | 22.31 | 23.52 | -0.94 | 3.659 | 3.224 | 58.82 | 54.8 |
| 1.9 | 3.84 | 1.09 | 4.84 | 4.08 | 23.61 | 21.71 | 23.16 | -0.16 | 3.627 | 3.147 | 60.60 | 54.1 |
| 2.0 | 4.56 | 1.46 | 4.98 | 3.82 | 22.79 | 20.92 | 22.79 | 0.40 | 3.615 | 3.066 | 62.15 | 53.3 |
| 2.1 | 5.12 | 2.09 | 5.15 | 3.63 | 22.63 | 20.39 | 22.48 | 0.93 | 3.629 | 3.008 | 64.03 | 52.7 |
| 2.2 | 5.21 | 2.61 | 5.28 | 3.38 | 22.77 | 20.32 | 22.41 | 1.59 | 3.649 | 2.992 | 66.71 | 52.5 |
| 2.3 | 4.90 | 2.74 | 5.16 | 2.80 | 22.90 | 20.48 | 22.55 | 2.25 | 3.651 | 3.010 | 70.16 | 52.6 |
| 2.4 | 4.36 | 2.53 | 4.72 | 1.95 | 22.89 | 20.56 | 22.68 | 2.59 | 3.623 | 3.042 | 74.00 | 52.7 |
| 2.5 | 3.69 | 2.17 | 4.08 | 1.16 | 22.68 | 20.49 | 22.65 | 2.48 | 3.571 | 3.072 | 77.84 | 52.9 |
| 2.6 | 3.06 | 1.75 | 3.37 | 0.71 | 22.29 | 20.30 | 22.40 | 2.13 | 3.504 | 3.091 | 81.45 | 53.0 |
| 2.7 | 2.50 | 1.31 | 2.77 | 0.57 | 21.85 | 19.98 | 21.97 | 1.87 | 3.433 | 3.097 | 84.75 | 53.0 |
| 2.8 | 1.99 | 0.95 | 2.34 | 0.52 | 21.35 | 19.53 | 21.57 | 1.84 | 3.365 | 3.093 | 87.76 | 53.0 |
| 2.9 | 1.61 | 0.77 | 1.93 | 0.35 | 20.80 | 19.11 | 21.27 | 1.96 | 3.308 | 3.083 | 90.62 | 52.8 |
| 3.0 | 1.37 | 0.64 | 1.46 | -0.01 | 20.36 | 18.87 | 21.02 | 2.03 | 3.261 | 3.079 | 93.62 | 52.7 |
| 3.1 | 1.12 | 0.38 | 0.92 | -0.43 | 20.08 | 18.78 | 20.80 | 1.90 | 3.218 | 3.090 | 97.09 | 52.8 |
| 3.2 | 0.75 | -0.06 | 0.25 | -0.76 | 19.90 | 18.65 | 20.54 | 1.62 | 3.163 | 3.113 | 100.97 | 53.1 |
| 3.3 | 0.25 | -0.57 | -0.53 | -0.95 | 19.69 | 18.39 | 20.07 | 1.30 | 3.091 | 3.136 | 104.88 | 53.4 |
| 3.4 | -0.32 | -1.02 | -1.17 | -1.05 | 19.38 | 18.03 | 19.34 | 0.95 | 3.008 | 3.144 | 108.35 | 53.6 |
| 3.5 | -0.88 | -1.42 | -1.48 | -1.03 | 18.95 | 17.69 | 18.53 | 0.59 | 2.930 | 3.138 | 111.32 | 53.7 |
| 3.6 | -1.36 | -1.83 | -1.54 | -0.84 | 18.45 | 17.37 | 17.94 | 0.29 | 2.865 | 3.128 | 114.12 | 53.7 |
| 3.7 | -1.76 | -2.31 | -1.60 | -0.57 | 17.95 | 17.06 | 17.63 | 0.20 | 2.807 | 3.126 | 117.22 | 53.7 |
| 3.8 | -2.13 | -2.89 | -1.85 | -0.41 | 17.47 | 16.65 | 17.50 | 0.26 | 2.745 | 3.134 | 120.72 | 54.0 |
| 3.9 | -2.48 | -3.42 | -2.30 | -0.35 | 16.97 | 16.03 | 17.31 | 0.32 | 2.670 | 3.141 | 124.15 | 54.3 |
| 4.0 | -2.77 | -3.77 | -2.81 | -0.31 | 16.48 | 15.34 | 17.01 | 0.38 | 2.594 | 3.137 | 127.20 | 54.4 |
| 4.1 | -3.02 | -3.99 | -3.33 | -0.32 | 16.02 | 14.73 | 16.65 | 0.50 | 2.522 | 3.132 | 130.16 | 54.6 |
| 4.2 | -3.28 | -4.21 | -3.92 | -0.46 | 15.60 | 14.18 | 16.22 | 0.63 | 2.449 | 3.131 | 133.26 | 54.9 |
| 4.3 | -3.54 | -4.42 | -4.52 | -0.70 | 15.20 | 13.62 | 15.60 | 0.63 | 2.368 | 3.126 | 136.24 | 55.1 |
| 4.4 | -3.83 | -4.62 | -4.96 | -0.91 | 14.80 | 13.06 | 14.80 | 0.47 | 2.284 | 3.113 | 138.81 | 55.4 |
| 4.5 | -4.15 | -4.78 | -5.18 | -1.01 | 14.36 | 12.45 | 14.03 | 0.24 | 2.202 | 3.091 | 140.98 | 55.6 |
| 4.6 | -4.44 | -4.85 | -5.34 | -1.01 | 13.85 | 11.83 | 13.37 | 0.03 | 2.124 | 3.064 | 142.85 | 55.7 |
| 4.7 | -4.64 | -4.84 | -5.53 | -0.99 | 13.32 | 11.27 | 12.72 | -0.15 | 2.050 | 3.034 | 144.53 | 55.7 |
| 4.8 | -4.81 | -4.85 | -5.65 | -0.95 | 12.85 | 10.80 | 11.99 | -0.35 | 1.978 | 3.003 | 146.08 | 55.8 |
| 4.9 | -5.01 | -4.92 | -5.61 | -0.84 | 12.39 | 10.30 | 11.24 | -0.56 | 1.906 | 2.968 | 147.40 | 55.9 |
| 5.0 | -5.21 | -4.94 | -5.44 | -0.65 | 11.87 | 9.70 | 10.61 | -0.72 | 1.834 | 2.925 | 148.23 | 55.9 |
| 5.1 | -5.34 | -4.81 | -5.22 | -0.42 | 11.30 | 9.07 | 10.13 | -0.80 | 1.769 | 2.873 | 148.51 | 55.7 |
| 5.2 | -5.38 | -4.54 | -5.04 | -0.19 | 10.74 | 8.51 | 9.78 | -0.79 | 1.717 | 2.817 | 148.48 | 55.2 |
| 5.3 | -5.36 | -4.14 | -4.98 | -0.01 | 10.24 | 8.09 | 9.48 | -0.71 | 1.677 | 2.764 | 148.49 | 54.6 |
| 5.4 | -5.34 | -3.76 | -4.97 | 0.11 | 9.80 | 7.91 | 9.11 | -0.59 | 1.644 | 2.719 | 148.81 | 54.1 |
| 5.5 | -5.33 | -3.53 | -4.91 | 0.16 | 9.37 | 7.86 | 8.68 | -0.48 | 1.611 | 2.680 | 149.42 | 53.8 |
| 5.6 | -5.30 | -3.46 | -4.75 | 0.18 | 8.92 | 7.78 | 8.27 | -0.41 | 1.575 | 2.643 | 150.00 | 53.6 |
| 5.7 | -5.22 | -3.41 | -4.53 | 0.22 | 8.48 | 7.62 | 7.95 | -0.36 | 1.541 | 2.601 | 150.26 | 53.2 |
| 5.8 | -5.09 | -3.33 | -4.34 | 0.26 | 8.07 | 7.47 | 7.73 | -0.31 | 1.515 | 2.559 | 150.46 | 52.8 |
| 5.9 | -4.93 | -3.29 | -4.20 | 0.30 | 7.72 | 7.34 | 7.57 | -0.23 | 1.494 | 2.524 | 150.96 | 52.5 |
| 6.0 | -4.75 | -3.29 | -4.12 | 0.32 | 7.44 | 7.16 | 7.42 | -0.14 | 1.471 | 2.494 | 151.66 | 52.2 |
| 6.1 | -4.60 | -3.23 | -4.08 | 0.30 | 7.23 | 6.94 | 7.26 | -0.04 | 1.450 | 2.464 | 152.36 | 51.9 |
| 6.2 | -4.51 | -3.12 | -4.05 | 0.24 | 7.08 | 6.77 | 7.07 | 0.03 | 1.430 | 2.438 | 153.17 | 51.6 |
| 6.3 | -4.51 | -3.03 | -4.00 | 0.17 | 6.90 | 6.66 | 6.88 | 0.05 | 1.411 | 2.416 | 154.27 | 51.5 |
| 6.4 | -4.53 | -2.98 | -3.95 | 0.13 | 6.68 | 6.56 | 6.72 | 0.04 | 1.388 | 2.397 | 155.49 | 51.5 |
| 6.5 | -4.53 | -2.91 | -3.94 | 0.13 | 6.39 | 6.44 | 6.59 | 0.04 | 1.362 | 2.377 | 156.59 | 51.5 |
| 6.6 | -4.48 | -2.84 | -3.96 | 0.13 | 6.09 | 6.38 | 6.43 | 0.07 | 1.337 | 2.356 | 157.58 | 51.4 |
| 6.7 | -4.38 | -2.82 | -3.99 | 0.11 | 5.82 | 6.38 | 6.24 | 0.11 | 1.315 | 2.337 | 158.67 | 51.5 |
| 6.8 | -4.27 | -2.89 | -4.02 | 0.05 | 5.59 | 6.37 | 6.02 | 0.15 | 1.290 | 2.322 | 160.03 | 51.6 |
| 6.9 | -4.18 | -3.02 | -4.02 | -0.03 | 5.38 | 6.29 | 5.79 | 0.16 | 1.260 | 2.309 | 161.47 | 51.9 |
| 7.0 | -4.11 | -3.16 | -4.00 | -0.11 | 5.16 | 6.13 | 5.54 | 0.11 | 1.225 | 2.292 | 162.63 | 52.2 |
| 7.1 | -4.02 | -3.25 | -3.94 | -0.15 | 4.94 | 5.91 | 5.32 | 0.02 | 1.188 | 2.269 | 163.27 | 52.3 |
| 7.2 | -3.90 | -3.27 | -3.89 | -0.13 | 4.72 | 5.67 | 5.13 | -0.06 | 1.155 | 2.240 | 163.46 | 52.3 |
| 7.3 | -3.75 | -3.23 | -3.87 | -0.09 | 4.54 | 5.49 | 4.95 | -0.10 | 1.129 | 2.211 | 163.62 | 52.2 |
| 7.4 | -3.61 | -3.21 | -3.87 | -0.05 | 4.41 | 5.37 | 4.73 | -0.11 | 1.105 | 2.187 | 164.07 | 52.2 |
| 7.5 | -3.52 | -3.26 | -3.83 | -0.02 | 4.32 | 5.26 | 4.46 | -0.12 | 1.079 | 2.168 | 164.77 | 52.3 |
| 7.6 | -3.47 | -3.35 | -3.73 | 0.00 | 4.20 | 5.10 | 4.19 | -0.13 | 1.047 | 2.148 | 165.44 | 52.6 |
| 7.7 | -3.44 | -3.44 | -3.59 | 0.03 | 4.05 | 4.86 | 3.96 | -0.14 | 1.010 | 2.123 | 165.72 | 52.9 |
| 7.8 | -3.38 | -3.46 | -3.44 | 0.07 | 3.87 | 4.58 | 3.77 | -0.13 | 0.973 | 2.092 | 165.38 | 53.0 |
| 7.9 | -3.30 | -3.43 | -3.28 | 0.11 | 3.67 | 4.31 | 3.60 | -0.11 | 0.940 | 2.054 | 164.48 | 53.0 |
| 8.0 | -3.19 | -3.37 | -3.11 | 0.14 | 3.49 | 4.06 | 3.47 | -0.07 | 0.912 | 2.014 | 163.29 | 52.7 |
| 8.1 | -3.05 | -3.30 | -2.97 | 0.13 | 3.35 | 3.81 | 3.37 | -0.03 | 0.888 | 1.974 | 162.08 | 52.4 |
| 8.2 | -2.93 | -3.19 | -2.85 | 0.11 | 3.22 | 3.54 | 3.28 | -0.01 | 0.865 | 1.934 | 160.77 | 52.1 |
| 8.3 | -2.81 | -3.02 | -2.75 | 0.09 | 3.08 | 3.30 | 3.19 | -0.01 | 0.844 | 1.890 | 159.03 | 51.6 |
| 8.4 | -2.68 | -2.81 | -2.64 | 0.10 | 2.96 | 3.12 | 3.09 | -0.02 | 0.829 | 1.843 | 156.92 | 50.8 |
| 8.5 | -2.55 | -2.60 | -2.53 | 0.12 | 2.86 | 3.00 | 3.01 | -0.02 | 0.822 | 1.799 | 154.98 | 49.8 |
| 8.6 | -2.41 | -2.43 | -2.45 | 0.14 | 2.76 | 2.92 | 2.93 | -0.01 | 0.816 | 1.759 | 153.34 | 48.9 |
| 8.7 | -2.26 | -2.27 | -2.36 | 0.16 | 2.66 | 2.84 | 2.83 | 0.03 | 0.808 | 1.718 | 151.53 | 48.0 |
| 8.8 | -2.09 | -2.11 | -2.26 | 0.15 | 2.61 | 2.77 | 2.72 | 0.07 | 0.806 | 1.674 | 149.34 | 46.9 |
| 8.9 | -1.95 | -1.94 | -2.12 | 0.11 | 2.58 | 2.73 | 2.61 | 0.10 | 0.810 | 1.631 | 147.12 | 45.5 |
| 9.0 | -1.82 | -1.79 | -1.96 | 0.07 | 2.57 | 2.71 | 2.55 | 0.11 | 0.820 | 1.591 | 145.14 | 43.9 |
| 9.1 | -1.70 | -1.66 | -1.82 | 0.05 | 2.55 | 2.71 | 2.52 | 0.09 | 0.834 | 1.555 | 143.44 | 42.4 |
| 9.2 | -1.56 | -1.54 | -1.70 | 0.05 | 2.56 | 2.72 | 2.51 | 0.07 | 0.851 | 1.524 | 142.15 | 40.8 |
| 9.3 | -1.46 | -1.42 | -1.59 | 0.06 | 2.60 | 2.73 | 2.50 | 0.07 | 0.871 | 1.500 | 141.38 | 39.5 |
| 9.4 | -1.41 | -1.30 | -1.48 | 0.07 | 2.65 | 2.76 | 2.49 | 0.07 | 0.890 | 1.480 | 141.02 | 38.3 |
| 9.5 | -1.39 | -1.19 | -1.37 | 0.06 | 2.65 | 2.83 | 2.50 | 0.08 | 0.909 | 1.464 | 140.95 | 37.3 |
| 9.6 | -1.34 | -1.12 | -1.27 | 0.07 | 2.62 | 2.94 | 2.52 | 0.08 | 0.929 | 1.451 | 141.23 | 36.4 |
| 9.7 | -1.26 | -1.12 | -1.18 | 0.08 | 2.61 | 3.06 | 2.56 | 0.08 | 0.950 | 1.445 | 142.05 | 35.6 |
| 9.8 | -1.18 | -1.18 | -1.10 | 0.10 | 2.64 | 3.16 | 2.61 | 0.11 | 0.969 | 1.446 | 143.63 | 35.2 |
| 9.9 | -1.14 | -1.27 | -1.04 | 0.11 | 2.67 | 3.21 | 2.70 | 0.16 | 0.983 | 1.454 | 145.91 | 35.1 |
| 10.0 | -1.10 | -1.38 | -1.03 | 0.08 | 2.69 | 3.20 | 2.79 | 0.22 | 0.988 | 1.464 | 148.37 | 35.2 |
| 10.1 | -1.04 | -1.46 | -1.06 | 0.02 | 2.73 | 3.14 | 2.86 | 0.26 | 0.989 | 1.472 | 150.64 | 35.4 |
| 10.2 | -1.01 | -1.51 | -1.12 | -0.05 | 2.81 | 3.06 | 2.90 | 0.26 | 0.988 | 1.480 | 153.02 | 35.6 |
| 10.5 | -1.19 | -1.56 | -1.26 | -0.16 | 2.96 | 2.88 | 2.79 | 0.19 | 0.958 | 1.502 | 159.82 | 37.0 |
| 11.0 | -1.47 | -1.58 | -1.31 | -0.21 | 2.71 | 2.48 | 2.60 | 0.04 | 0.872 | 1.488 | 165.90 | 39.0 |
| 11.5 | -1.51 | -1.46 | -1.43 | -0.16 | 2.35 | 2.08 | 2.57 | -0.14 | 0.802 | 1.453 | 169.37 | 40.3 |
| 12.0 | -1.46 | -1.19 | -1.50 | -0.08 | 2.00 | 1.92 | 2.08 | -0.09 | 0.724 | 1.381 | 167.95 | 40.6 |
| 12.5 | -1.30 | -1.17 | -1.27 | -0.01 | 1.77 | 1.81 | 1.81 | -0.18 | 0.685 | 1.310 | 165.91 | 40.0 |
| 13.0 | -1.12 | -1.03 | -1.24 | 0.08 | 1.52 | 1.51 | 1.59 | -0.07 | 0.624 | 1.233 | 162.50 | 39.9 |
| 13.5 | -0.93 | -0.71 | -1.05 | 0.08 | 1.38 | 1.41 | 1.40 | -0.05 | 0.618 | 1.130 | 154.63 | 36.5 |
| 14.0 | -0.70 | -0.47 | -0.83 | 0.06 | 1.32 | 1.55 | 1.26 | 0.00 | 0.657 | 1.049 | 148.89 | 32.1 |
| 14.5 | -0.66 | -0.58 | -0.71 | 0.05 | 1.38 | 1.69 | 1.24 | 0.02 | 0.680 | 1.055 | 155.00 | 31.3 |
| 15.0 | -0.70 | -0.78 | -0.62 | 0.04 | 1.35 | 1.68 | 1.24 | 0.01 | 0.666 | 1.068 | 162.43 | 32.1 |
| 15.5 | -0.72 | -0.86 | -0.65 | 0.01 | 1.27 | 1.48 | 1.28 | 0.04 | 0.629 | 1.067 | 167.69 | 33.6 |
| 16.0 | -0.73 | -1.02 | -0.72 | 0.01 | 1.11 | 1.23 | 1.15 | 0.01 | 0.549 | 1.060 | 171.93 | 37.6 |
| 16.5 | -0.76 | -0.94 | -0.73 | 0.00 | 1.01 | 0.95 | 1.00 | 0.03 | 0.482 | 1.023 | 171.00 | 40.5 |
| 17.0 | -0.71 | -0.85 | -0.73 | -0.02 | 0.83 | 0.75 | 0.84 | 0.02 | 0.418 | 0.968 | 166.77 | 43.4 |

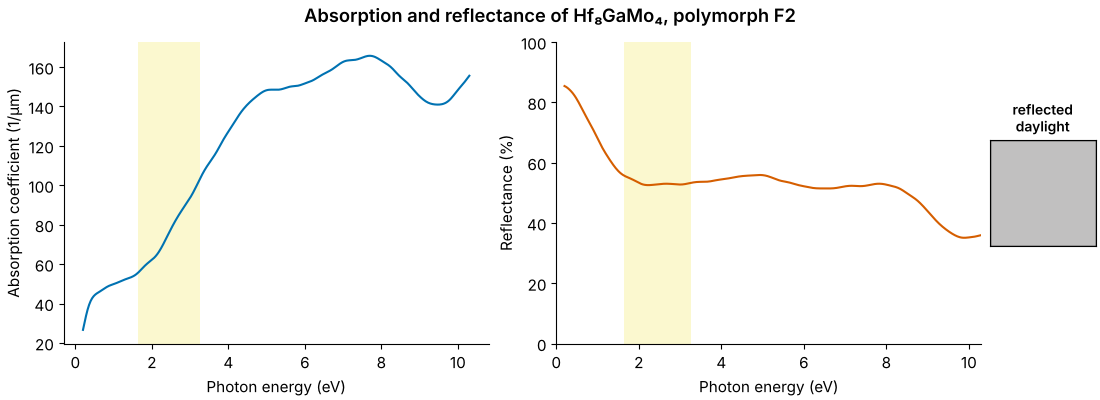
The absorption coefficient of the mean permittivity (left), and the reflectance face on as a mean over polarisations, smoothed by 0.05 eV (middle). Yellow marks the visible range. The square is the colour of reflected daylight.

Reflected daylight has the CIELAB coordinates L* 78, a* 1, b* 0, which is light grey.

#### Energy loss and films

A fast electron loses energy in proportion to −Im(1/ε), which peaks at a plasmon, where ε₁ passes through zero. A peak at which ε₁ stays far from zero comes from transitions between bands, and the main plasmon can lie above the range shown. Local fields, which are left out, move such peaks. The curve is highest near the end of its range, and isn't reliable there, since local fields can damp such a rise strongly and the calculated bands are running out.

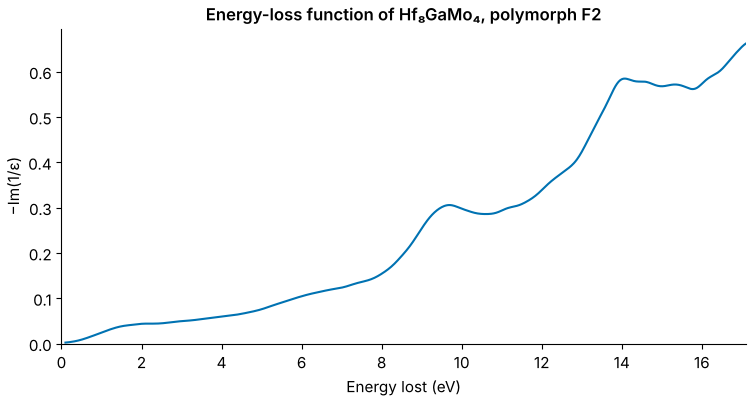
The loss function of the mean permittivity, as fast electrons would see it at small angles, smoothed by 0.1 eV.

A free-standing film of thickness d passes the share |(1 − r²) e^(iδ) / (1 − r² e^(2iδ))|² of the light, with r = (√ε − 1)/(√ε + 1) and δ = 2π √ε d/λ. The table gives it in %, for the mean permittivity.

| Wavelength (nm) | 5 nm | 20 nm | 50 nm |
| --- | --- | --- | --- |
| 193 | 38.7 | 4.0 | 0.0 |
| 248 | 32.8 | 3.4 | 0.0 |
| 355 | 30.1 | 4.5 | 0.2 |
| 405 | 31.8 | 5.5 | 0.4 |
| 486 | 34.4 | 6.7 | 0.7 |
| 589 | 39.9 | 9.1 | 1.5 |
| 656 | 41.7 | 9.8 | 1.8 |
| 1064 | 45.0 | 11.0 | 2.1 |
| 1550 | 42.1 | 9.4 | 1.7 |
| 2500 | 35.4 | 6.7 | 1.2 |

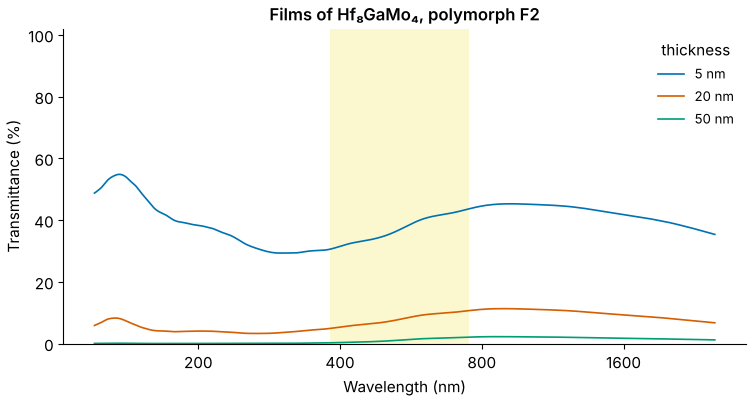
The transmittance of free-standing films of fine grains. Yellow marks the visible range.

#### Error bars

Each value was found again on each mesh alone. Its error bar is their standard deviation. The meshes are close to each other, and all have the same count along a₂ and a₃, so that covers only part of the sampling's error, and not the smearing, the functional or the assumed damping. Every mesh has the carriers' plasma energies, whose own error is left out.

|  | Value | 6×3×2 | 7×3×2 | 8×3×2 | ± |
| --- | --- | --- | --- | --- | --- |
| Plasma edge along y, where ε₁ first rises through zero (eV) | 1.65 | 1.74 | 1.62 | 1.59 | 0.08 |
| Reflectance at 193 nm (%) | 51.5 | 51.9 | 51.3 | 51.2 | 0.4 |
| Reflectance at 450 nm (%) | 53.0 | 53.5 | 52.8 | 52.6 | 0.5 |
| Reflectance at 589 nm (%) | 52.7 | 52.8 | 52.6 | 52.7 | 0.1 |
| Reflectance at 1550 nm (%) | 73.4 | 74.6 | 72.4 | 73.1 | 1.1 |

#### Limits

n, k, α, the loss function and the films use the plain mean of ε, which is rough wherever ε₁ has unlike signs along the axes.

## Fermi surface and conduction of Hf8GaMo4 (F2)

The bands are VASP's, in r²SCAN, with a Hubbard U where the polymorph has one.

The values are those of state F2-1, which stands for the polymorph.

The cell, in Å, is the one relaxed in r²SCAN+rVV10, with 26 atoms. Tensors are in its Cartesian frame.

```
    0.0000    -3.3306     0.0000
   -8.5394     1.6653     0.0024
    0.0113     0.0000   -17.3988
```

The density was found in r²SCAN without spin polarisation or U, in VASP, with plane waves to 500 eV on a 10×10×2 mesh. The density didn't settle in the first tries, of 100 and 50 steps. The energy was then minimised directly in 58 steps, and the iterations shown are a restart from those orbitals. The levels were then calculated on a 20×20×4 mesh, at 432 distinct points, and BoltzTraP2's Fourier series carried them to a 147×63×27 one. These are the levels of the 8 bands that come nearest to the Fermi level, in eV from VASP's value of it, at the 120 points where one is nearest.

| k | Band 159 | Band 160 | Band 161 | Band 162 | Band 165 | Band 166 | Band 167 | Band 170 |
| --- | --- | --- | --- | --- | --- | --- | --- | --- |
| (−0.35, 0.1, 0) | −0.783 | −0.772 | −0.660 | −0.569 | −0.178 | −0.095 | 0.000 | 0.215 |
| (0.1, 0.3, 0) | −0.233 | −0.197 | −0.103 | 0.000 | 0.260 | 0.398 | 0.432 | 0.794 |
| (0.45, 0.35, 0.25) | −0.549 | −0.429 | −0.336 | −0.293 | −0.081 | 0.000 | 0.114 | 0.402 |
| (0, −0.25, 0.25) | −0.009 | 0.000 | 0.151 | 0.326 | 0.611 | 0.711 | 0.730 | 1.018 |
| (0.25, 0.2, 0.5) | −0.694 | −0.615 | −0.524 | −0.499 | −0.297 | −0.229 | −0.211 | 0.000 |
| (0.3, 0.25, 0.5) | −0.690 | −0.656 | −0.632 | −0.540 | −0.310 | −0.258 | −0.194 | 0.000 |
| (0.1, 0, 0) | −0.099 | −0.090 | −0.034 | −0.001 | 0.301 | 0.359 | 0.521 | 0.726 |
| (0.05, 0.05, 0) | −0.001 | 0.067 | 0.110 | 0.206 | 0.539 | 0.612 | 0.688 | 0.876 |
| (0.5, 0.05, 0) | −0.567 | −0.484 | −0.427 | −0.253 | 0.001 | 0.037 | 0.143 | 0.378 |
| (−0.2, 0.1, 0.25) | −0.547 | −0.495 | −0.442 | −0.349 | −0.163 | −0.043 | 0.001 | 0.188 |
| (0.4, 0.15, 0.25) | −0.704 | −0.433 | −0.393 | −0.374 | −0.153 | −0.123 | 0.001 | 0.247 |
| (0.45, 0.3, 0.25) | −0.559 | −0.429 | −0.302 | −0.277 | −0.072 | 0.001 | 0.108 | 0.405 |
| (0.4, −0.45, 0.25) | −0.645 | −0.602 | −0.522 | −0.451 | −0.165 | −0.016 | −0.001 | 0.362 |
| (−0.45, 0.1, 0.5) | −0.612 | −0.505 | −0.402 | −0.381 | −0.027 | 0.001 | 0.160 | 0.344 |
| (0.4, 0.25, 0) | −0.622 | −0.423 | −0.400 | −0.349 | −0.093 | −0.058 | −0.002 | 0.240 |
| (0.05, 0.35, 0) | −0.160 | −0.136 | −0.002 | 0.223 | 0.483 | 0.649 | 0.726 | 1.030 |
| (0, 0.2, 0.25) | −0.002 | 0.071 | 0.195 | 0.310 | 0.710 | 0.718 | 0.756 | 0.943 |
| (−0.3, 0.25, 0.25) | −0.806 | −0.724 | −0.605 | −0.549 | −0.342 | −0.247 | −0.115 | 0.094 |
| (0.1, 0.3, 0.25) | −0.196 | −0.158 | −0.113 | 0.002 | 0.252 | 0.305 | 0.442 | 0.799 |
| (0.25, 0.4, 0.25) | −0.662 | −0.605 | −0.563 | −0.514 | −0.376 | −0.352 | −0.249 | −0.002 |
| (0.4, 0.05, 0.5) | −0.652 | −0.588 | −0.506 | −0.447 | −0.222 | −0.015 | 0.002 | 0.330 |
| (0.5, 0.05, 0.5) | −0.523 | −0.468 | −0.432 | −0.339 | 0.002 | 0.053 | 0.099 | 0.359 |
| (0.25, 0.15, 0.5) | −0.716 | −0.601 | −0.528 | −0.487 | −0.274 | −0.210 | −0.171 | 0.002 |
| (0.15, 0.2, 0.5) | −0.352 | −0.294 | −0.237 | −0.169 | 0.041 | 0.089 | 0.131 | 0.488 |
| (0.05, 0.3, 0.5) | −0.101 | −0.074 | −0.002 | 0.229 | 0.510 | 0.576 | 0.673 | 1.005 |
| (0.15, 0.3, 0.5) | −0.390 | −0.309 | −0.246 | −0.175 | −0.002 | 0.056 | 0.178 | 0.580 |
| (−0.4, 0.05, 0) | −0.720 | −0.652 | −0.609 | −0.512 | −0.129 | 0.003 | 0.103 | 0.319 |
| (0.45, 0.15, 0) | −0.540 | −0.429 | −0.374 | −0.246 | −0.082 | −0.003 | 0.060 | 0.385 |
| (0.15, 0.2, 0) | −0.357 | −0.325 | −0.275 | −0.220 | 0.061 | 0.124 | 0.190 | 0.441 |
| (0.15, 0.25, 0) | −0.384 | −0.327 | −0.273 | −0.227 | 0.035 | 0.131 | 0.161 | 0.433 |
| (−0.4, 0.15, 0.25) | −0.714 | −0.609 | −0.535 | −0.504 | −0.136 | 0.003 | 0.045 | 0.359 |
| (0.35, 0.25, 0.25) | −0.695 | −0.533 | −0.520 | −0.496 | −0.269 | −0.133 | −0.107 | 0.110 |
| (−0.35, 0.25, 0.25) | −0.792 | −0.733 | −0.675 | −0.578 | −0.256 | −0.200 | 0.003 | 0.215 |
| (0.05, 0.3, 0.25) | −0.129 | −0.055 | −0.003 | 0.221 | 0.543 | 0.568 | 0.686 | 0.995 |
| (0.5, 0.35, 0.25) | −0.527 | −0.513 | −0.394 | −0.266 | 0.003 | 0.069 | 0.119 | 0.454 |
| (0.3, 0.4, 0.25) | −0.703 | −0.622 | −0.583 | −0.534 | −0.344 | −0.288 | −0.257 | 0.003 |
| (0.5, 0.4, 0.25) | −0.532 | −0.529 | −0.454 | −0.265 | −0.003 | 0.055 | 0.126 | 0.411 |
| (0.2, 0.05, 0.5) | −0.535 | −0.464 | −0.377 | −0.342 | −0.136 | −0.083 | 0.003 | 0.168 |
| (0.05, 0, 0) | 0.004 | 0.088 | 0.096 | 0.202 | 0.570 | 0.597 | 0.712 | 0.856 |
| (0.4, 0.05, 0) | −0.662 | −0.613 | −0.557 | −0.442 | −0.144 | −0.048 | 0.004 | 0.336 |
| (−0.1, 0.05, 0) | −0.107 | −0.079 | −0.047 | −0.004 | 0.331 | 0.342 | 0.522 | 0.697 |
| (0.4, 0.25, 0.25) | −0.641 | −0.427 | −0.393 | −0.366 | −0.070 | −0.053 | 0.004 | 0.267 |
| (0.45, 0.4, 0.25) | −0.513 | −0.435 | −0.388 | −0.319 | −0.070 | −0.004 | 0.113 | 0.388 |
| (0.15, 0.5, 0.25) | −0.394 | −0.318 | −0.243 | −0.205 | −0.004 | 0.105 | 0.177 | 0.560 |
| (0.45, 0.2, 0.5) | −0.560 | −0.429 | −0.377 | −0.247 | −0.106 | 0.004 | 0.106 | 0.382 |
| (0.1, 0.25, 0.5) | −0.199 | −0.105 | −0.070 | −0.004 | 0.270 | 0.347 | 0.438 | 0.801 |
| (0, 0, 0) | 0.056 | 0.184 | 0.194 | 0.262 | 0.639 | 0.694 | 0.751 | 0.997 |
| (0.35, 0.15, 0) | −0.710 | −0.635 | −0.550 | −0.474 | −0.245 | −0.207 | −0.089 | 0.147 |
| (0.35, 0.05, 0.25) | −0.758 | −0.704 | −0.659 | −0.557 | −0.266 | −0.142 | −0.114 | 0.169 |
| (−0.4, 0.1, 0.25) | −0.714 | −0.604 | −0.543 | −0.498 | −0.134 | 0.005 | 0.026 | 0.338 |
| (−0.2, 0.15, 0.25) | −0.527 | −0.505 | −0.414 | −0.371 | −0.167 | −0.047 | 0.005 | 0.192 |
| (−0.35, 0.3, 0.25) | −0.794 | −0.761 | −0.681 | −0.568 | −0.262 | −0.194 | 0.005 | 0.194 |
| (0, 0.45, 0.25) | −0.167 | −0.121 | 0.005 | 0.339 | 0.637 | 0.728 | 0.857 | 1.058 |
| (0.2, −0.45, 0.25) | −0.530 | −0.488 | −0.449 | −0.392 | −0.180 | −0.137 | −0.076 | 0.208 |
| (0.2, 0.15, 0.5) | −0.533 | −0.447 | −0.423 | −0.351 | −0.182 | −0.110 | −0.049 | 0.194 |
| (0.25, 0.25, 0.5) | −0.678 | −0.632 | −0.540 | −0.522 | −0.325 | −0.284 | −0.213 | 0.005 |
| (0.05, 0.4, 0.5) | −0.169 | −0.091 | −0.005 | 0.250 | 0.495 | 0.581 | 0.696 | 1.062 |
| (0.4, 0, 0) | −0.693 | −0.659 | −0.594 | −0.484 | −0.141 | −0.006 | 0.028 | 0.335 |
| (−0.2, 0.05, 0) | −0.557 | −0.505 | −0.445 | −0.351 | −0.100 | −0.075 | 0.006 | 0.215 |
| (0.2, 0.1, 0) | −0.551 | −0.491 | −0.421 | −0.342 | −0.159 | −0.089 | −0.026 | 0.228 |
| (0.45, 0.1, 0) | −0.563 | −0.465 | −0.401 | −0.235 | −0.082 | 0.006 | 0.086 | 0.372 |
| (0, 0.15, 0) | −0.006 | 0.042 | 0.234 | 0.300 | 0.656 | 0.666 | 0.739 | 0.984 |
| (0.5, 0.2, 0) | −0.491 | −0.473 | −0.417 | −0.314 | 0.006 | 0.070 | 0.173 | 0.414 |
| (0.2, 0.25, 0) | −0.552 | −0.458 | −0.432 | −0.392 | −0.181 | −0.103 | −0.053 | 0.205 |
| (0.15, 0.3, 0) | −0.387 | −0.328 | −0.272 | −0.227 | 0.006 | 0.133 | 0.150 | 0.449 |
| (0, 0.4, 0.25) | −0.161 | −0.090 | 0.006 | 0.346 | 0.658 | 0.722 | 0.837 | 1.064 |
| (0.15, −0.3, 0.25) | −0.348 | −0.295 | −0.259 | −0.143 | 0.026 | 0.126 | 0.219 | 0.409 |
| (0.5, 0.15, 0.5) | −0.510 | −0.498 | −0.330 | −0.280 | −0.006 | 0.080 | 0.093 | 0.410 |
| (0.5, 0.2, 0.5) | −0.521 | −0.514 | −0.288 | −0.257 | −0.006 | 0.077 | 0.109 | 0.450 |
| (0.1, 0.3, 0.5) | −0.203 | −0.149 | −0.062 | 0.006 | 0.233 | 0.345 | 0.455 | 0.841 |
| (0, 0.4, 0) | −0.144 | −0.130 | −0.007 | 0.349 | 0.631 | 0.769 | 0.819 | 1.048 |
| (0.2, 0, 0.25) | −0.508 | −0.483 | −0.400 | −0.394 | −0.171 | −0.053 | −0.007 | 0.205 |
| (0.15, 0.25, 0.25) | −0.336 | −0.313 | −0.299 | −0.201 | −0.007 | 0.043 | 0.181 | 0.496 |
| (0.3, −0.4, 0.25) | −0.751 | −0.626 | −0.606 | −0.523 | −0.327 | −0.248 | −0.207 | 0.046 |
| (0.15, −0.35, 0.25) | −0.371 | −0.299 | −0.260 | −0.151 | 0.061 | 0.131 | 0.180 | 0.440 |
| (0.1, 0.05, 0.5) | −0.108 | −0.058 | 0.007 | 0.055 | 0.283 | 0.394 | 0.405 | 0.627 |
| (−0.45, 0.15, 0.5) | −0.614 | −0.492 | −0.393 | −0.357 | −0.022 | −0.007 | 0.162 | 0.393 |
| (0.1, 0.2, 0.5) | −0.187 | −0.102 | −0.047 | 0.007 | 0.291 | 0.351 | 0.393 | 0.755 |
| (0.05, 0.45, 0.5) | −0.215 | −0.092 | 0.007 | 0.254 | 0.502 | 0.576 | 0.704 | 1.068 |
| (0, 0.05, 0) | 0.046 | 0.160 | 0.189 | 0.272 | 0.641 | 0.684 | 0.754 | 0.977 |
| (−0.35, 0.15, 0) | −0.801 | −0.756 | −0.658 | −0.595 | −0.177 | −0.084 | 0.008 | 0.196 |
| (0, 0.2, 0) | −0.039 | −0.008 | 0.256 | 0.260 | 0.668 | 0.694 | 0.729 | 0.966 |
| (0.2, 0.3, 0) | −0.546 | −0.461 | −0.429 | −0.392 | −0.202 | −0.111 | −0.052 | 0.212 |
| (0.25, 0.35, 0) | −0.639 | −0.603 | −0.539 | −0.521 | −0.335 | −0.287 | −0.244 | −0.008 |
| (0.45, 0.15, 0.25) | −0.593 | −0.415 | −0.306 | −0.248 | −0.042 | −0.008 | 0.045 | 0.358 |
| (0.05, −0.25, 0.25) | −0.061 | 0.008 | 0.110 | 0.232 | 0.519 | 0.589 | 0.670 | 0.930 |
| (0.2, 0, 0) | −0.548 | −0.487 | −0.434 | −0.383 | −0.125 | −0.077 | −0.009 | 0.228 |
| (0.1, 0.15, 0) | −0.169 | −0.084 | −0.029 | −0.009 | 0.272 | 0.397 | 0.466 | 0.751 |
| (0.3, 0.3, 0) | −0.661 | −0.617 | −0.575 | −0.528 | −0.374 | −0.319 | −0.214 | −0.009 |
| (0.5, 0.15, 0.25) | −0.551 | −0.460 | −0.390 | −0.252 | 0.009 | 0.070 | 0.107 | 0.368 |
| (−0.35, 0.2, 0.25) | −0.784 | −0.698 | −0.657 | −0.598 | −0.262 | −0.191 | −0.009 | 0.245 |
| (0.45, 0.25, 0.25) | −0.574 | −0.422 | −0.301 | −0.270 | −0.081 | 0.009 | 0.099 | 0.398 |
| (0, 0.3, 0.25) | −0.114 | −0.009 | 0.063 | 0.330 | 0.712 | 0.764 | 0.775 | 0.974 |
| (0.05, −0.4, 0.25) | −0.151 | −0.088 | 0.009 | 0.228 | 0.479 | 0.665 | 0.717 | 1.024 |
| (0.2, −0.4, 0.25) | −0.529 | −0.474 | −0.442 | −0.408 | −0.172 | −0.107 | −0.080 | 0.182 |
| (0.05, 0, 0.5) | 0.009 | 0.123 | 0.147 | 0.224 | 0.514 | 0.552 | 0.615 | 0.818 |
| (−0.15, 0.05, 0.5) | −0.305 | −0.278 | −0.222 | −0.157 | 0.060 | 0.129 | 0.185 | 0.445 |
| (0.5, 0.25, 0.5) | −0.529 | −0.516 | −0.278 | −0.241 | −0.009 | 0.076 | 0.115 | 0.465 |
| (−0.45, 0.2, 0) | −0.605 | −0.538 | −0.498 | −0.419 | −0.010 | 0.176 | 0.225 | 0.375 |
| (0.25, 0.3, 0) | −0.657 | −0.618 | −0.528 | −0.496 | −0.340 | −0.267 | −0.233 | 0.010 |
| (0.4, 0.3, 0) | −0.623 | −0.419 | −0.402 | −0.358 | −0.092 | −0.026 | −0.010 | 0.245 |
| (−0.15, 0, 0.25) | −0.281 | −0.273 | −0.255 | −0.208 | 0.010 | 0.138 | 0.228 | 0.421 |
| (0.5, 0.1, 0.25) | −0.551 | −0.455 | −0.388 | −0.272 | −0.010 | 0.076 | 0.095 | 0.344 |
| (0.5, 0.3, 0.25) | −0.530 | −0.498 | −0.368 | −0.276 | 0.010 | 0.078 | 0.113 | 0.462 |
| (0.5, 0.45, 0.25) | −0.540 | −0.515 | −0.469 | −0.267 | −0.010 | 0.042 | 0.139 | 0.383 |
| (0, 0.5, 0.25) | −0.166 | −0.142 | 0.010 | 0.333 | 0.608 | 0.748 | 0.851 | 1.046 |
| (0.2, −0.35, 0.25) | −0.531 | −0.451 | −0.440 | −0.419 | −0.144 | −0.088 | −0.054 | 0.179 |
| (−0.1, 0.05, 0.5) | −0.104 | −0.071 | 0.010 | 0.066 | 0.315 | 0.315 | 0.398 | 0.667 |
| (0.5, 0, 0) | −0.553 | −0.482 | −0.431 | −0.229 | 0.011 | 0.032 | 0.153 | 0.375 |
| (0.05, 0.15, 0) | −0.054 | 0.011 | 0.156 | 0.213 | 0.476 | 0.623 | 0.661 | 0.926 |
| (−0.45, 0.05, 0.25) | −0.570 | −0.501 | −0.482 | −0.388 | −0.011 | 0.054 | 0.156 | 0.356 |
| (−0.25, 0.1, 0.25) | −0.680 | −0.628 | −0.588 | −0.497 | −0.273 | −0.188 | −0.121 | 0.064 |
| (0.3, 0.2, 0.25) | −0.678 | −0.624 | −0.616 | −0.568 | −0.326 | −0.231 | −0.184 | 0.011 |
| (0.1, 0, 0.5) | −0.105 | −0.070 | 0.011 | 0.059 | 0.288 | 0.361 | 0.402 | 0.637 |
| (0.25, 0, 0.5) | −0.716 | −0.609 | −0.552 | −0.500 | −0.253 | −0.242 | −0.145 | 0.055 |
| (0.05, 0.15, 0.5) | 0.011 | 0.073 | 0.122 | 0.236 | 0.504 | 0.560 | 0.679 | 0.841 |
| (0.05, 0.2, 0.5) | −0.034 | 0.011 | 0.088 | 0.235 | 0.486 | 0.582 | 0.666 | 0.895 |
| (−0.45, 0.2, 0.5) | −0.612 | −0.483 | −0.397 | −0.336 | −0.025 | −0.011 | 0.178 | 0.430 |
| (0.35, 0.1, 0) | −0.725 | −0.680 | −0.608 | −0.490 | −0.249 | −0.203 | −0.103 | 0.178 |
| (0.45, 0.25, 0) | −0.519 | −0.397 | −0.354 | −0.296 | −0.037 | 0.012 | 0.081 | 0.359 |

For the density VASP printed:

```
       N       E                     dE             d eps       ncg     rms          rms(c)
DAV:   1    -0.100759959132E+04   -0.10076E+04   -0.14050E-04 20970   0.503E-02    0.788E-02
DAV:   2    -0.100759995542E+04   -0.36410E-03   -0.17124E-03 21690   0.973E-02    0.123E-01
DAV:   3    -0.100759954235E+04    0.41307E-03   -0.10788E-03 20690   0.840E-02    0.864E-02
DAV:   4    -0.100759957683E+04   -0.34478E-04   -0.24818E-05 16960   0.171E-02    0.108E-01
DAV:   5    -0.100759957862E+04   -0.17894E-05   -0.27189E-05 15130   0.213E-02
   1 F= -.10075996E+04 E0= -.10075399E+04  d E =-.119444E+00
```

### The Fermi surface

Counting the electrons on the fine mesh at 300 K puts the Fermi level −1 meV from VASP's. The sheets are:

| Band | Share of the zone filled | States per eV and cell | Speed (10⁶ m/s) | Width (eV) |
| --- | --- | --- | --- | --- |
| 158 | 0.994 | 0.364 | 0.14 | 0.90 |
| 159 | 0.954 | 0.945 | 0.23 | 0.96 |
| 160 | 0.925 | 1.22 | 0.23 | 0.96 |
| 161 | 0.860 | 1.67 | 0.24 | 0.95 |
| 162 | 0.786 | 0.899 | 0.37 | 0.97 |
| 163 | 0.744 | 0.929 | 0.37 | 1.03 |
| 164 | 0.713 | 1.05 | 0.36 | 1.10 |
| 165 | 0.646 | 2.85 | 0.23 | 1.11 |
| 166 | 0.509 | 3.21 | 0.25 | 1.13 |
| 167 | 0.382 | 2.77 | 0.28 | 1.12 |
| 168 | 0.287 | 2.41 | 0.30 | 1.13 |
| 169 | 0.158 | 2.64 | 0.26 | 1.19 |
| 170 | 0.040 | 1.57 | 0.20 | 1.14 |
| 171 | 0.002 | 0.176 | 0.18 | 1.08 |

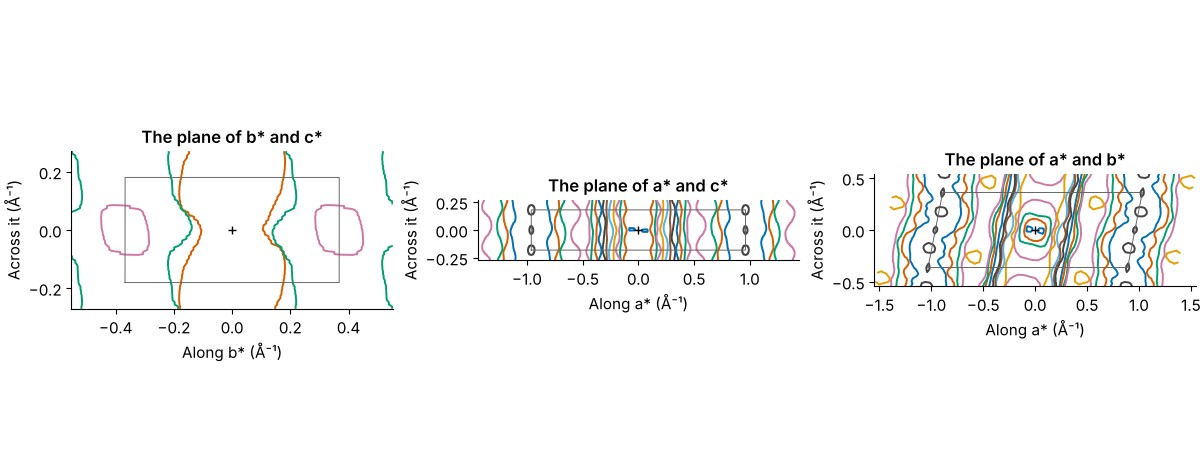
The Fermi surface of Hf8GaMo4 (F2), cut by three planes through Γ, which the cross marks. The grey outline is one cell of the reciprocal lattice, whose a*, b* and c* lie along the Cartesian directions (−0.19, −0.98, 0.00), (−1.00, 0.00, 0.00) and (0.00, 0.00, −1.00). Colours tell neighbouring bands apart, and repeat.

### Conduction

With one time τ between collisions, σ/τ = e² ∑ vv (−∂f/∂E) over a unit volume. At 300 K, in 10¹⁹ S/(m s), it is:

```
    5.953     0.000     0.056
    0.000    44.125     0.000
    0.056     0.000     2.888
```

Each principal value gives a plasma energy ħ√(σ/τε₀). With one free path λ instead, σ/λ is the same sum with each term over its speed. In 10¹⁴ S/m² it is:

```
    2.508     0.000     0.071
    0.000    14.265     0.000
    0.071     0.000     1.286
```

14 bands cross the Fermi level, with 0.87 states per eV and atom and a root mean square speed of 0.27×10⁶ m/s. The unscreened plasma energies along the principal axes are 1.2, 1.7 and 4.6 eV. The product of the resistivity and the free path is 17×10⁻¹⁶ Ω m², the inverse of the mean σ/λ, which is for grains side by side.

| T (K) | Fermi level (meV) | States per eV and atom | σ/τ (S/(m s)) | σ/τ on the coarser mesh | S (μV/K) | S on the coarser mesh |
| --- | --- | --- | --- | --- | --- | --- |
| 300 | −1 | 0.874 | 1.77×10²⁰ | 1.56×10²⁰ | −4.5 | −3.5 |
| 600 | +2 | 0.886 | 1.75×10²⁰ | 1.56×10²⁰ | −7.9 | −8.5 |
| 900 | +6 | 0.884 | 1.73×10²⁰ | 1.54×10²⁰ | −9.0 | −11.3 |

### Limits

Two bands touch within 0.1 eV of the Fermi level. The Fourier series rounds that crossing, which tends to make the density of states too high and the speeds too low. Spin–orbit coupling, which is strong on Hf, may split bands and reshape the sheets. A mesh twice as coarse, on the same density, changes the mean σ/τ by 12%, and a Fourier series smooths the places where bands cross. Spin–orbit coupling is left out. The time between collisions wasn't calculated, since that needs the coupling to phonons, so no resistivity is predicted. One time for all carriers often gives a metal's Seebeck coefficient the wrong sign.

## Molecular dynamics of Hf8GaMo4, polymorph F2

Classical molecular dynamics in a learned interatomic potential, by velocity Verlet with stochastic rescaling of the velocities and of the cell, which sample the constant-temperature, constant-pressure ensemble. It asks whether the structure survives heat, where it melts, and how its atoms move. The nuclei are classical, which overstates the heat capacity and the expansion of light or stiffly bound atoms near room temperature, and understates their motion. The potential has no explicit electrons. The runs last tens of picoseconds in small boxes, so surviving them shows that nothing happens quickly, and says nothing of slow decomposition.

Polymorph F2 has several orderings. Only F2-1 was run, and it stands for orderings that have 100% of the weight at 300 K. No run is long enough for the orderings to come to equilibrium, so each keeps the one that it began with unless atoms are seen to move.

### The box

Relaxed again in the learned potential, the cell has 26 atoms, with a = 3.338, b = 8.736 and c = 17.499 Å, α = 90.0°, β = 90.0° and γ = 101.0°. Its volume is 19.261 Å³ per atom, 1.2% more than in r²SCAN+rVV10. This is the smallest cell with its shortest edges, and all directions below refer to it.

| Atom | Element | x | y | z |
| --- | --- | --- | --- | --- |
| 1 | Ga | 0.0202 | 0.0404 | 0.5987 |
| 2 | Ga | 0.9798 | 0.9596 | 0.4013 |
| 3 | Mo | 0.4881 | 0.9762 | 0.8988 |
| 4 | Mo | 0.8395 | 0.6789 | 0.6298 |
| 5 | Mo | 0.0549 | 0.1099 | 0.7992 |
| 6 | Mo | 0.2836 | 0.5672 | 0.9520 |
| 7 | Mo | 0.5119 | 0.0238 | 0.1012 |
| 8 | Mo | 0.7164 | 0.4328 | 0.0480 |
| 9 | Mo | 0.1605 | 0.3211 | 0.3702 |
| 10 | Mo | 0.9451 | 0.8901 | 0.2008 |
| 11 | Hf | 0.7766 | 0.5533 | 0.4334 |
| 12 | Hf | 0.5931 | 0.1862 | 0.4803 |
| 13 | Hf | 0.2637 | 0.5274 | 0.7373 |
| 14 | Hf | 0.8675 | 0.7350 | 0.8415 |
| 15 | Hf | 0.2234 | 0.4467 | 0.5666 |
| 16 | Hf | 0.4069 | 0.8138 | 0.5197 |
| 17 | Hf | 0.6768 | 0.3537 | 0.8634 |
| 18 | Hf | 0.4458 | 0.8916 | 0.7136 |
| 19 | Hf | 0.6275 | 0.2550 | 0.6839 |
| 20 | Hf | 0.7363 | 0.4726 | 0.2627 |
| 21 | Hf | 0.3232 | 0.6463 | 0.1366 |
| 22 | Hf | 0.3725 | 0.7450 | 0.3161 |
| 23 | Hf | 0.9073 | 0.8146 | 0.0157 |
| 24 | Hf | 0.5542 | 0.1084 | 0.2864 |
| 25 | Hf | 0.0927 | 0.1854 | 0.9843 |
| 26 | Hf | 0.1325 | 0.2650 | 0.1585 |

It was repeated 4×2×1 times, which gives 208 atoms and a box 13.1 Å wide at its narrowest. The time step was 3 fs, set by the lightest atom.

### Heating until it flows

Three independent runs began at 100 K and were heated at 20 K/ps at zero pressure, with the cell free to change size and shape. The first run's table has every element. Each row is a mean over 2 ps. An element's order is the projection of its 20 strongest Bragg amplitudes on those of the crystal at rest, Re Σ F(hkl) F₀(hkl)* / Σ |F₀(hkl)|². Vibration lowers it gently, and melting takes it to 0. Its move is the mean squared shift, in Å², of its atoms' mean positions since two rows before. The order counts as lost from where its mean over the atoms stays under 0.25, which sliding layers or turning groups can bring about too. The box flows from where every element's move stays over 1.5 Å².

| T (K) | Enthalpy (meV/atom) | V (Å³/atom) | Ga order | Mo order | Hf order | Mean order | Ga move | Mo move | Hf move |
| --- | --- | --- | --- | --- | --- | --- | --- | --- | --- |
| 120 | 0.0 | 19.315 | 1.00 | 0.99 | 0.99 | 0.99 | 0.00 | 0.00 | 0.00 |
| 160 | 10.7 | 19.326 | 0.99 | 0.99 | 0.99 | 0.99 | 0.00 | 0.00 | 0.00 |
| 199 | 21.6 | 19.336 | 0.99 | 0.99 | 0.98 | 0.99 | 0.00 | 0.00 | 0.00 |
| 239 | 30.7 | 19.368 | 0.99 | 0.99 | 0.98 | 0.98 | 0.00 | 0.00 | 0.00 |
| 279 | 43.5 | 19.408 | 0.99 | 0.98 | 0.98 | 0.98 | 0.00 | 0.00 | 0.00 |
| 319 | 51.0 | 19.420 | 0.99 | 0.98 | 0.97 | 0.98 | 0.00 | 0.00 | 0.00 |
| 358 | 57.8 | 19.397 | 0.99 | 0.98 | 0.97 | 0.98 | 0.00 | 0.00 | 0.00 |
| 398 | 75.0 | 19.442 | 0.98 | 0.98 | 0.97 | 0.97 | 0.00 | 0.00 | 0.00 |
| 438 | 85.9 | 19.436 | 0.98 | 0.97 | 0.96 | 0.97 | 0.00 | 0.00 | 0.00 |
| 478 | 94.8 | 19.469 | 0.98 | 0.97 | 0.96 | 0.97 | 0.00 | 0.00 | 0.00 |
| 518 | 105.2 | 19.505 | 0.98 | 0.97 | 0.96 | 0.96 | 0.00 | 0.00 | 0.00 |
| 557 | 114.4 | 19.480 | 0.98 | 0.97 | 0.95 | 0.96 | 0.00 | 0.00 | 0.00 |
| 597 | 125.3 | 19.495 | 0.98 | 0.96 | 0.95 | 0.96 | 0.00 | 0.00 | 0.00 |
| 637 | 135.7 | 19.578 | 0.97 | 0.96 | 0.95 | 0.95 | 0.00 | 0.00 | 0.00 |
| 677 | 150.4 | 19.529 | 0.97 | 0.96 | 0.94 | 0.95 | 0.00 | 0.00 | 0.00 |
| 716 | 156.5 | 19.523 | 0.97 | 0.96 | 0.94 | 0.95 | 0.00 | 0.00 | 0.00 |
| 756 | 172.6 | 19.570 | 0.97 | 0.96 | 0.94 | 0.95 | 0.00 | 0.00 | 0.00 |
| 796 | 182.6 | 19.620 | 0.97 | 0.95 | 0.93 | 0.94 | 0.00 | 0.00 | 0.00 |
| 836 | 188.7 | 19.601 | 0.97 | 0.94 | 0.93 | 0.94 | 0.00 | 0.00 | 0.00 |
| 876 | 208.1 | 19.652 | 0.96 | 0.94 | 0.92 | 0.93 | 0.00 | 0.00 | 0.00 |
| 915 | 220.2 | 19.702 | 0.96 | 0.94 | 0.91 | 0.93 | 0.00 | 0.00 | 0.00 |
| 955 | 230.6 | 19.647 | 0.96 | 0.94 | 0.91 | 0.92 | 0.00 | 0.00 | 0.00 |
| 995 | 234.6 | 19.663 | 0.96 | 0.93 | 0.90 | 0.92 | 0.00 | 0.00 | 0.00 |
| 1035 | 236.3 | 19.717 | 0.95 | 0.93 | 0.90 | 0.92 | 0.00 | 0.00 | 0.00 |
| 1074 | 241.0 | 19.723 | 0.95 | 0.94 | 0.91 | 0.92 | 0.00 | 0.00 | 0.00 |
| 1114 | 255.5 | 19.777 | 0.95 | 0.94 | 0.91 | 0.92 | 0.00 | 0.00 | 0.00 |
| 1154 | 271.1 | 19.798 | 0.95 | 0.93 | 0.91 | 0.92 | 0.00 | 0.00 | 0.00 |
| 1194 | 291.1 | 19.780 | 0.95 | 0.92 | 0.90 | 0.91 | 0.00 | 0.00 | 0.00 |
| 1234 | 307.7 | 19.820 | 0.94 | 0.91 | 0.88 | 0.90 | 0.00 | 0.00 | 0.00 |
| 1273 | 315.8 | 19.835 | 0.94 | 0.91 | 0.88 | 0.90 | 0.00 | 0.00 | 0.00 |
| 1313 | 306.8 | 19.915 | 0.95 | 0.92 | 0.89 | 0.90 | 0.00 | 0.00 | 0.00 |
| 1353 | 324.2 | 19.877 | 0.95 | 0.91 | 0.88 | 0.89 | 0.00 | 0.00 | 0.00 |
| 1393 | 354.1 | 19.916 | 0.94 | 0.91 | 0.87 | 0.89 | 0.00 | 0.00 | 0.00 |
| 1433 | 355.6 | 19.884 | 0.94 | 0.91 | 0.88 | 0.89 | 0.00 | 0.00 | 0.00 |
| 1472 | 374.9 | 19.998 | 0.93 | 0.90 | 0.86 | 0.88 | 0.00 | 0.00 | 0.00 |
| 1512 | 365.1 | 19.979 | 0.93 | 0.90 | 0.86 | 0.88 | 0.00 | 0.00 | 0.00 |
| 1552 | 382.6 | 19.938 | 0.93 | 0.91 | 0.86 | 0.88 | 0.01 | 0.00 | 0.00 |
| 1592 | 392.5 | 19.984 | 0.93 | 0.89 | 0.85 | 0.87 | 0.00 | 0.00 | 0.00 |
| 1631 | 413.2 | 20.057 | 0.93 | 0.89 | 0.84 | 0.86 | 0.00 | 0.00 | 0.00 |
| 1671 | 407.3 | 20.009 | 0.93 | 0.90 | 0.86 | 0.88 | 0.00 | 0.00 | 0.00 |
| 1711 | 434.3 | 20.068 | 0.91 | 0.88 | 0.84 | 0.86 | 0.00 | 0.00 | 0.00 |
| 1751 | 444.8 | 20.142 | 0.91 | 0.89 | 0.84 | 0.86 | 0.00 | 0.00 | 0.00 |
| 1791 | 464.3 | 20.126 | 0.92 | 0.88 | 0.83 | 0.85 | 0.00 | 0.00 | 0.00 |
| 1830 | 464.5 | 20.107 | 0.91 | 0.89 | 0.83 | 0.85 | 0.00 | 0.00 | 0.00 |
| 1870 | 470.6 | 20.178 | 0.90 | 0.87 | 0.82 | 0.84 | 0.01 | 0.00 | 0.00 |
| 1910 | 483.0 | 20.219 | 0.91 | 0.87 | 0.82 | 0.84 | 0.01 | 0.00 | 0.00 |
| 1950 | 494.4 | 20.176 | 0.90 | 0.86 | 0.80 | 0.83 | 0.01 | 0.00 | 0.00 |
| 1989 | 528.2 | 20.211 | 0.91 | 0.85 | 0.79 | 0.82 | 0.01 | 0.00 | 0.01 |
| 2029 | 525.1 | 20.225 | 0.91 | 0.86 | 0.79 | 0.82 | 0.00 | 0.00 | 0.00 |
| 2069 | 514.3 | 20.215 | 0.91 | 0.86 | 0.81 | 0.83 | 0.01 | 0.00 | 0.00 |
| 2109 | 537.5 | 20.338 | 0.89 | 0.86 | 0.80 | 0.82 | 0.01 | 0.00 | 0.00 |
| 2149 | 561.2 | 20.300 | 0.89 | 0.84 | 0.78 | 0.81 | 0.00 | 0.00 | 0.00 |
| 2188 | 574.7 | 20.325 | 0.89 | 0.85 | 0.79 | 0.82 | 0.01 | 0.00 | 0.01 |
| 2228 | 608.9 | 20.490 | 0.88 | 0.83 | 0.78 | 0.80 | 0.01 | 0.01 | 0.01 |
| 2268 | 621.5 | 20.405 | 0.89 | 0.82 | 0.75 | 0.78 | 0.01 | 0.00 | 0.01 |
| 2308 | 624.7 | 20.448 | 0.88 | 0.82 | 0.74 | 0.78 | 0.01 | 0.01 | 0.01 |
| 2347 | 624.3 | 20.446 | 0.89 | 0.82 | 0.76 | 0.79 | 0.01 | 0.01 | 0.01 |
| 2387 | 618.8 | 20.648 | 0.89 | 0.81 | 0.76 | 0.79 | 0.02 | 0.01 | 0.01 |
| 2427 | 676.3 | 20.533 | 0.86 | 0.80 | 0.74 | 0.77 | 0.01 | 0.01 | 0.01 |
| 2467 | 667.9 | 20.578 | 0.86 | 0.79 | 0.74 | 0.77 | 0.01 | 0.01 | 0.01 |
| 2507 | 678.0 | 20.482 | 0.89 | 0.79 | 0.76 | 0.78 | 0.01 | 0.01 | 0.01 |
| 2546 | 677.2 | 20.518 | 0.88 | 0.80 | 0.74 | 0.77 | 0.03 | 0.01 | 0.01 |
| 2586 | 684.3 | 20.535 | 0.88 | 0.80 | 0.73 | 0.76 | 0.01 | 0.01 | 0.01 |
| 2626 | 732.9 | 20.747 | 0.83 | 0.77 | 0.70 | 0.73 | 0.03 | 0.01 | 0.01 |
| 2666 | 754.6 | 20.812 | 0.84 | 0.75 | 0.69 | 0.72 | 0.01 | 0.01 | 0.01 |
| 2705 | 783.1 | 20.922 | 0.87 | 0.76 | 0.70 | 0.73 | 0.03 | 0.02 | 0.02 |
| 2745 | 753.7 | 20.746 | 0.87 | 0.74 | 0.69 | 0.72 | 0.01 | 0.01 | 0.01 |
| 2785 | 754.9 | 20.849 | 0.86 | 0.75 | 0.69 | 0.72 | 0.02 | 0.02 | 0.01 |
| 2825 | 829.5 | 20.961 | 0.83 | 0.70 | 0.65 | 0.68 | 0.02 | 0.02 | 0.02 |
| 2865 | 767.2 | 20.728 | 0.86 | 0.75 | 0.71 | 0.73 | 0.02 | 0.01 | 0.01 |
| 2904 | 801.0 | 20.761 | 0.84 | 0.76 | 0.69 | 0.73 | 0.02 | 0.02 | 0.02 |
| 2944 | 917.2 | 21.251 | 0.77 | 0.65 | 0.60 | 0.63 | 0.08 | 0.04 | 0.04 |
| 2984 | 989.3 | 21.433 | 0.79 | 0.48 | 0.47 | 0.50 | 0.06 | 0.26 | 0.15 |
| 3024 | 1071.4 | 21.684 | 0.49 | 0.23 | 0.23 | 0.25 | 1.32 | 2.87 | 1.82 |
| 3064 | 1091.4 | 21.818 | 0.18 | 0.06 | 0.04 | 0.06 | 8.43 | 7.04 | 4.60 |
| 3103 | 1153.6 | 21.878 | 0.05 | 0.00 | 0.00 | 0.00 | 11.57 | 9.29 | 7.78 |
| 3143 | 1122.2 | 22.004 | 0.03 | 0.00 | 0.01 | 0.01 | 11.13 | 10.85 | 8.71 |
| 3183 | 1115.8 | 21.955 | -0.01 | 0.00 | 0.00 | 0.00 | 8.57 | 9.77 | 8.75 |
| 3223 | 1163.9 | 22.178 | -0.01 | 0.00 | 0.00 | 0.00 | 12.01 | 10.26 | 9.45 |

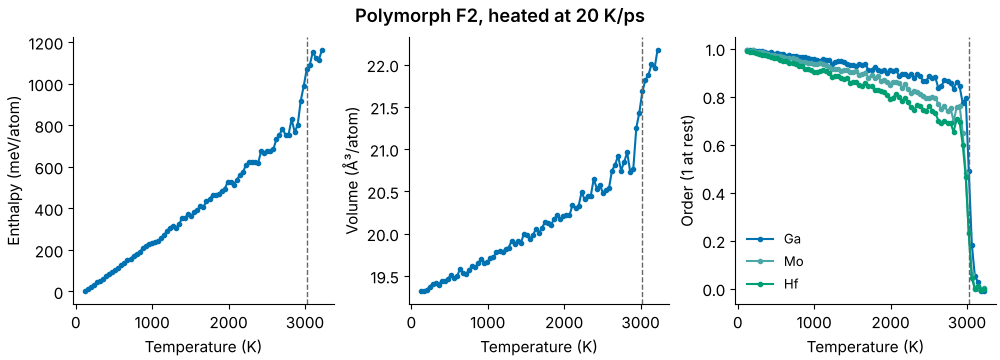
The enthalpy (from the first point), volume and each element's order as polymorph F2 is heated at 20 K/ps in the learned potential. The dashed line, at 3024 K, is where the order's mean over the atoms falls under 0.25 for good.

Heated at 20 K/ps, the crystal lost its order at about 3024 K, and all its atoms flowed from about 3064 K. A perfect crystal with no surface superheats at this rate, so it would melt below where it flowed.

Another run, with the order's mean over the atoms, and the least move among the elements:

| T (K) | Enthalpy (meV/atom) | V (Å³/atom) | Mean order | Move |
| --- | --- | --- | --- | --- |
| 120 | 0.0 | 19.339 | 0.99 | 0.00 |
| 160 | 8.1 | 19.324 | 0.99 | 0.00 |
| 199 | 18.4 | 19.327 | 0.99 | 0.00 |
| 239 | 29.7 | 19.336 | 0.98 | 0.00 |
| 279 | 38.6 | 19.353 | 0.98 | 0.00 |
| 319 | 50.4 | 19.383 | 0.98 | 0.00 |
| 358 | 59.9 | 19.388 | 0.97 | 0.00 |
| 398 | 70.3 | 19.421 | 0.97 | 0.00 |
| 438 | 83.4 | 19.461 | 0.97 | 0.00 |
| 478 | 92.9 | 19.480 | 0.97 | 0.00 |
| 518 | 98.7 | 19.477 | 0.96 | 0.00 |
| 557 | 116.0 | 19.565 | 0.96 | 0.00 |
| 597 | 123.5 | 19.507 | 0.96 | 0.00 |
| 637 | 133.1 | 19.525 | 0.95 | 0.00 |
| 677 | 143.1 | 19.567 | 0.95 | 0.00 |
| 716 | 149.5 | 19.521 | 0.95 | 0.00 |
| 756 | 160.5 | 19.583 | 0.95 | 0.00 |
| 796 | 174.6 | 19.566 | 0.94 | 0.00 |
| 836 | 180.7 | 19.594 | 0.94 | 0.00 |
| 876 | 201.7 | 19.725 | 0.94 | 0.00 |
| 915 | 203.1 | 19.718 | 0.94 | 0.00 |
| 955 | 220.1 | 19.679 | 0.93 | 0.00 |
| 995 | 230.0 | 19.722 | 0.93 | 0.00 |
| 1035 | 240.0 | 19.701 | 0.92 | 0.00 |
| 1074 | 256.8 | 19.755 | 0.91 | 0.00 |
| 1114 | 259.5 | 19.753 | 0.91 | 0.00 |
| 1154 | 272.4 | 19.804 | 0.91 | 0.00 |
| 1194 | 281.4 | 19.792 | 0.91 | 0.00 |
| 1234 | 302.0 | 19.898 | 0.91 | 0.00 |
| 1273 | 304.9 | 19.836 | 0.91 | 0.00 |
| 1313 | 321.1 | 19.891 | 0.90 | 0.00 |
| 1353 | 334.1 | 19.895 | 0.90 | 0.00 |
| 1393 | 341.4 | 19.955 | 0.90 | 0.00 |
| 1433 | 347.6 | 19.960 | 0.89 | 0.00 |
| 1472 | 355.3 | 19.958 | 0.89 | 0.00 |
| 1512 | 379.4 | 19.982 | 0.87 | 0.00 |
| 1552 | 397.7 | 19.963 | 0.87 | 0.00 |
| 1592 | 377.3 | 20.058 | 0.88 | 0.00 |
| 1631 | 425.1 | 20.018 | 0.86 | 0.00 |
| 1671 | 423.4 | 19.990 | 0.86 | 0.00 |
| 1711 | 452.9 | 20.216 | 0.85 | 0.00 |
| 1751 | 464.5 | 20.064 | 0.84 | 0.00 |
| 1791 | 441.9 | 20.023 | 0.86 | 0.00 |
| 1830 | 478.0 | 20.168 | 0.84 | 0.00 |
| 1870 | 498.5 | 20.127 | 0.84 | 0.00 |
| 1910 | 488.2 | 20.260 | 0.84 | 0.00 |
| 1950 | 491.9 | 20.248 | 0.83 | 0.00 |
| 1989 | 496.4 | 20.222 | 0.83 | 0.00 |
| 2029 | 537.3 | 20.270 | 0.83 | 0.00 |
| 2069 | 567.8 | 20.372 | 0.80 | 0.00 |
| 2109 | 537.2 | 20.250 | 0.82 | 0.00 |
| 2149 | 563.9 | 20.309 | 0.81 | 0.00 |
| 2188 | 583.9 | 20.341 | 0.80 | 0.01 |
| 2228 | 575.2 | 20.359 | 0.80 | 0.00 |
| 2268 | 585.4 | 20.394 | 0.81 | 0.00 |
| 2308 | 640.0 | 20.623 | 0.77 | 0.01 |
| 2347 | 602.0 | 20.365 | 0.80 | 0.01 |
| 2387 | 655.5 | 20.536 | 0.78 | 0.01 |
| 2427 | 646.3 | 20.508 | 0.78 | 0.01 |
| 2467 | 660.9 | 20.452 | 0.79 | 0.01 |
| 2507 | 674.1 | 20.506 | 0.78 | 0.01 |
| 2546 | 696.9 | 20.737 | 0.75 | 0.01 |
| 2586 | 716.9 | 20.690 | 0.75 | 0.01 |
| 2626 | 739.1 | 20.797 | 0.73 | 0.01 |
| 2666 | 764.5 | 20.755 | 0.72 | 0.01 |
| 2705 | 741.4 | 20.702 | 0.74 | 0.02 |
| 2745 | 798.8 | 20.945 | 0.70 | 0.02 |
| 2785 | 794.0 | 20.825 | 0.71 | 0.02 |
| 2825 | 821.5 | 20.819 | 0.69 | 0.02 |
| 2865 | 813.9 | 21.029 | 0.70 | 0.02 |
| 2904 | 854.2 | 20.947 | 0.66 | 0.03 |
| 2944 | 858.9 | 21.092 | 0.64 | 0.03 |
| 2984 | 890.3 | 21.110 | 0.61 | 0.07 |
| 3024 | 1055.5 | 21.796 | 0.22 | 1.13 |
| 3064 | 1133.2 | 22.214 | 0.01 | 5.28 |
| 3103 | 1157.9 | 22.034 | 0.00 | 8.45 |
| 3143 | 1116.6 | 21.804 | 0.01 | 9.20 |
| 3183 | 1117.2 | 21.830 | 0.01 | 8.41 |
| 3223 | 1112.0 | 21.819 | 0.00 | 8.99 |

Another run, with the order's mean over the atoms, and the least move among the elements:

| T (K) | Enthalpy (meV/atom) | V (Å³/atom) | Mean order | Move |
| --- | --- | --- | --- | --- |
| 120 | 0.0 | 19.310 | 0.99 | 0.00 |
| 160 | 8.0 | 19.311 | 0.99 | 0.00 |
| 199 | 18.4 | 19.350 | 0.99 | 0.00 |
| 239 | 33.3 | 19.332 | 0.98 | 0.00 |
| 279 | 42.1 | 19.352 | 0.98 | 0.00 |
| 319 | 50.9 | 19.377 | 0.98 | 0.00 |
| 358 | 59.4 | 19.447 | 0.97 | 0.00 |
| 398 | 70.4 | 19.462 | 0.97 | 0.00 |
| 438 | 78.4 | 19.449 | 0.97 | 0.00 |
| 478 | 92.5 | 19.486 | 0.96 | 0.00 |
| 518 | 105.3 | 19.475 | 0.96 | 0.00 |
| 557 | 113.0 | 19.469 | 0.96 | 0.00 |
| 597 | 124.5 | 19.504 | 0.96 | 0.00 |
| 637 | 136.4 | 19.530 | 0.95 | 0.00 |
| 677 | 142.0 | 19.535 | 0.95 | 0.00 |
| 716 | 156.6 | 19.572 | 0.94 | 0.00 |
| 756 | 166.0 | 19.622 | 0.94 | 0.00 |
| 796 | 182.2 | 19.580 | 0.94 | 0.00 |
| 836 | 188.2 | 19.615 | 0.94 | 0.00 |
| 876 | 200.8 | 19.627 | 0.93 | 0.00 |
| 915 | 210.4 | 19.706 | 0.93 | 0.00 |
| 955 | 226.8 | 19.692 | 0.92 | 0.00 |
| 995 | 239.0 | 19.772 | 0.92 | 0.00 |
| 1035 | 241.5 | 19.694 | 0.92 | 0.00 |
| 1074 | 247.7 | 19.709 | 0.92 | 0.00 |
| 1114 | 263.6 | 19.776 | 0.92 | 0.00 |
| 1154 | 275.9 | 19.823 | 0.91 | 0.00 |
| 1194 | 288.9 | 19.775 | 0.91 | 0.00 |
| 1234 | 300.2 | 19.846 | 0.91 | 0.00 |
| 1273 | 314.2 | 19.865 | 0.90 | 0.00 |
| 1313 | 319.7 | 19.887 | 0.89 | 0.00 |
| 1353 | 329.0 | 19.857 | 0.89 | 0.00 |
| 1393 | 339.1 | 19.876 | 0.89 | 0.00 |
| 1433 | 354.9 | 19.859 | 0.88 | 0.00 |
| 1472 | 366.8 | 19.982 | 0.88 | 0.00 |
| 1512 | 374.1 | 20.072 | 0.88 | 0.00 |
| 1552 | 387.4 | 19.964 | 0.88 | 0.00 |
| 1592 | 381.0 | 19.907 | 0.88 | 0.00 |
| 1631 | 418.4 | 20.019 | 0.87 | 0.00 |
| 1671 | 428.1 | 20.096 | 0.86 | 0.00 |
| 1711 | 444.1 | 20.044 | 0.86 | 0.00 |
| 1751 | 455.2 | 20.055 | 0.85 | 0.00 |
| 1791 | 464.6 | 20.103 | 0.85 | 0.00 |
| 1830 | 466.4 | 20.149 | 0.85 | 0.00 |
| 1870 | 500.5 | 20.155 | 0.83 | 0.00 |
| 1910 | 493.9 | 20.212 | 0.84 | 0.00 |
| 1950 | 513.2 | 20.241 | 0.84 | 0.00 |
| 1989 | 514.9 | 20.256 | 0.84 | 0.00 |
| 2029 | 552.5 | 20.294 | 0.83 | 0.00 |
| 2069 | 550.9 | 20.210 | 0.83 | 0.00 |
| 2109 | 571.1 | 20.317 | 0.82 | 0.00 |
| 2149 | 572.9 | 20.379 | 0.82 | 0.01 |
| 2188 | 569.6 | 20.331 | 0.81 | 0.00 |
| 2228 | 577.0 | 20.378 | 0.81 | 0.00 |
| 2268 | 593.6 | 20.331 | 0.79 | 0.00 |
| 2308 | 606.7 | 20.413 | 0.80 | 0.01 |
| 2347 | 628.8 | 20.344 | 0.79 | 0.01 |
| 2387 | 636.1 | 20.496 | 0.78 | 0.01 |
| 2427 | 658.6 | 20.518 | 0.77 | 0.01 |
| 2467 | 676.9 | 20.597 | 0.76 | 0.01 |
| 2507 | 675.3 | 20.693 | 0.76 | 0.01 |
| 2546 | 694.1 | 20.547 | 0.76 | 0.01 |
| 2586 | 784.7 | 20.807 | 0.70 | 0.02 |
| 2626 | 743.8 | 20.679 | 0.74 | 0.01 |
| 2666 | 737.2 | 20.742 | 0.73 | 0.02 |
| 2705 | 737.8 | 20.633 | 0.76 | 0.01 |
| 2745 | 760.3 | 20.899 | 0.73 | 0.01 |
| 2785 | 775.7 | 20.787 | 0.71 | 0.01 |
| 2825 | 780.5 | 20.800 | 0.69 | 0.02 |
| 2865 | 798.1 | 20.836 | 0.73 | 0.02 |
| 2904 | 874.8 | 21.167 | 0.66 | 0.03 |
| 2944 | 825.6 | 20.992 | 0.70 | 0.02 |
| 2984 | 873.6 | 21.100 | 0.66 | 0.03 |
| 3024 | 886.1 | 21.154 | 0.64 | 0.03 |
| 3064 | 918.6 | 21.192 | 0.57 | 0.04 |
| 3103 | 1077.0 | 21.799 | 0.19 | 0.71 |
| 3143 | 1129.8 | 22.027 | 0.02 | 6.71 |
| 3183 | 1172.8 | 22.256 | 0.02 | 10.30 |
| 3223 | 1148.9 | 22.057 | 0.00 | 10.84 |
| 3262 | 1181.1 | 22.093 | 0.01 | 9.35 |
| 3302 | 1249.1 | 22.264 | 0.00 | 10.91 |

Read in the same way, the runs give:

| Run | Order lost (K) | Flows (K) |
| --- | --- | --- |
| 1 | 3024 | 3064 |
| 2 | 3024 | 3064 |
| 3 | 3103 | 3143 |

Over 3 independent heating runs the order was lost at 3050 ± 27 K. That error is the runs' scatter, and leaves out the potential's own. It is the standard error of the mean, or half the step between rows if that is larger.

### The crystal beside its own melt

A second copy of the box was melted, and cooled to 2150 K. That melt and the crystal were each followed there for 8 ps at zero pressure. The enthalpy is from the crystal at rest. Errors are from five blocks, and are doubled, since blocks so short are correlated.

|  | Enthalpy (meV/atom) | V (Å³/atom) |
| --- | --- | --- |
| Crystal | 613.1 ± 13.7 | 20.346 ± 0.031 |
| Melt | 840.8 ± 9.2 | 21.155 ± 0.036 |

So the heat of melting at that temperature is 840.8 − 613.1 = 228 ± 16 meV per atom, and the volume changes by 21.155/20.346 − 1 = 4%. A melt that is thick at that temperature may not have had time to settle, which those errors leave out.

A surface takes away the barrier to melting, so such a melt was stacked on a slab of the crystal 35.5 Å thick, cut across the c axis where that leaves the least dipole. That gave 624 atoms, 55.3 Å long, with two interfaces of 238 Å². Copies settled for 4 ps at each temperature and then ran for 40 ps at zero pressure. Melting takes up heat and freezing gives it out, so the enthalpy shows which side grows. The table has it in meV per atom, from the mean of each run's first three values.

| Time (ps) | 1720 K | 1930 K | 2140 K | 2360 K | 2570 K | 2790 K |
| --- | --- | --- | --- | --- | --- | --- |
| 1 | 2.2 | -1.6 | -4.4 | 1.2 | -8.6 | -24.8 |
| 3 | 1.4 | 7.9 | -2.4 | 3.5 | 8.5 | 2.4 |
| 5 | -3.7 | -6.4 | 6.9 | -4.7 | 0.1 | 22.4 |
| 7 | -25.7 | -10.0 | -12.5 | -35.1 | 6.2 | 42.4 |
| 9 | -39.9 | -17.4 | 1.2 | -25.5 | -8.9 | 43.5 |
| 11 | -40.9 | -25.8 | -10.0 | -30.2 | 19.6 | 59.9 |
| 13 | -42.7 | -15.7 | -23.1 | -17.6 | 4.8 | 62.8 |
| 15 | -49.2 | -29.3 | -21.8 | -19.2 | 22.7 | 55.4 |
| 17 | -37.1 | -48.2 | -36.4 | -15.1 | 32.1 | 50.0 |
| 19 | -40.7 | -31.5 | -7.6 | -18.4 | 33.2 | 31.6 |
| 21 | -43.6 | -20.8 | -22.0 | -4.2 | 27.6 | 53.4 |
| 23 | -39.4 | -38.9 | -20.3 | -0.7 | 58.8 | 51.1 |
| 25 | -45.0 | -48.9 | -20.7 | 24.0 | 53.2 | 57.2 |
| 27 | -36.0 | -47.4 | -2.2 | 39.6 | 73.6 | 52.2 |
| 29 | -33.9 | -40.9 | 2.6 | 13.4 | 46.9 | 45.3 |
| 31 | -47.0 | -35.9 | -25.9 | -2.1 | 62.8 | 66.6 |
| 33 | -37.8 | -32.6 | -26.3 | -12.0 | 69.7 | 54.2 |
| 35 | -52.4 | -44.7 | -17.5 | 0.3 | 61.2 | 39.1 |
| 37 | -42.8 | -25.8 | -17.5 | 18.9 | 49.3 | 72.6 |
| 39 | -30.8 | -34.0 | -17.7 | 14.8 | 43.8 | 60.5 |

The mean of the last three values, over the heat of melting of 228 meV per atom, is the run's rise, which is about the share of the box that melted between those times. It misses what melted sooner, so it can be small in a hot run whose slab has gone. Its error is from the scatter between successive values, taken 1.6 times since they are correlated. The table also gives the share of each element's atoms in the slab that ended within 1.5 Å of where they began, and the share of the melt's atoms within 0.7 Å of the crystal's lattice, carried on beyond its faces, at the start and at the end. A run melts if its rise is over 6% and over twice its error. If instead no element kept 30% of its places, its slab counts as gone, by melting while it settled, provided that a colder run melted. Otherwise it has only left its places, as sliding would do too. It grows if half the melt ends on the lattice, or if the enthalpy fell by 6% and the share on the lattice rose by 10 points, since a cold melt also gives out heat by relaxing.

| T (K) | Rise (%) | Ga kept (%) | Mo kept (%) | Hf kept (%) | Melt on the lattice (%) | Verdict |
| --- | --- | --- | --- | --- | --- | --- |
| 1720 | -18 ± 4 | 100 | 100 | 98 | 23 to 46 | grows |
| 1930 | -15 ± 5 | 100 | 98 | 100 | 17 to 47 | grows |
| 2140 | -8 ± 5 | 100 | 98 | 97 | 16 to 27 | grows |
| 2360 | 5 ± 6 | 72 | 82 | 80 | 6 to 12 | steady |
| 2570 | 23 ± 6 | 0 | 2 | 2 | 6 to 1 | melts |
| 2790 | 25 ± 6 | 0 | 2 | 2 | 3 to 3 | melts |

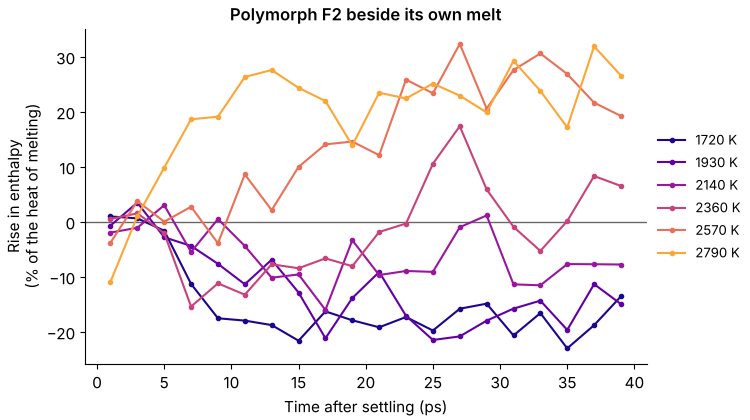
The enthalpy of a box of polymorph F2 and its melt against time, at 6 temperatures, from each run's start and as a share of the heat of melting. A rising line is melting, and a falling one is growth or a relaxing melt. A level line is a slab that neither melts nor grows, or one that has already gone.

Beside its own melt it grew at 2140 K and melted from 2570 K, so the potential's melting point lies between the two. A complex crystal grows far more slowly than it melts, and a slab this thin can melt a little below the bulk. This is melting to a liquid of the same composition, and a real sample may first split into other compounds, which takes longer than any of these runs.

### Runs at fixed temperatures

Independent runs began from the crystal at rest. Each settled for 10 ps and was measured for 20 ps at zero pressure, and then ran for 20 ps in its mean cell with a weak thermostat, so that the vibrations are undisturbed. The temperatures were chosen from the runs above. The enthalpy is measured from the crystal at rest, and errors are from five blocks.

| T set (K) | T found (K) | Enthalpy (meV/atom) | V (Å³/atom) | a (Å) | b (Å) | c (Å) | α (°) | β (°) | γ (°) |
| --- | --- | --- | --- | --- | --- | --- | --- | --- | --- |
| 300 | 297 | 77.2 ± 0.9 | 19.384 ± 0.003 | 3.342 ± 0.002 | 8.759 ± 0.005 | 17.536 ± 0.003 | 90.04 ± 0.03 | 89.98 ± 0.04 | 100.94 ± 0.06 |
| 825 | 826 | 218.2 ± 2.4 | 19.633 ± 0.010 | 3.359 ± 0.002 | 8.797 ± 0.011 | 17.600 ± 0.022 | 90.06 ± 0.09 | 89.97 ± 0.09 | 100.98 ± 0.06 |
| 1350 | 1366 | 366.3 ± 1.4 | 19.877 ± 0.015 | 3.370 ± 0.005 | 8.842 ± 0.014 | 17.678 ± 0.019 | 90.02 ± 0.07 | 90.08 ± 0.05 | 101.10 ± 0.07 |
| 1850 | 1807 | 494.6 ± 1.9 | 20.130 ± 0.008 | 3.384 ± 0.008 | 8.872 ± 0.020 | 17.764 ± 0.059 | 89.78 ± 0.16 | 89.87 ± 0.08 | 101.03 ± 0.21 |
| 2375 | 2391 | 677.5 ± 5.4 | 20.507 ± 0.022 | 3.399 ± 0.008 | 8.922 ± 0.009 | 17.908 ± 0.042 | 89.88 ± 0.24 | 90.05 ± 0.25 | 100.87 ± 0.11 |

A run that is still changing shows a drift. These are successive tenths of each measured stretch, as the enthalpy in meV per atom and V in Å³ per atom.

| Tenth | 300 K | 825 K | 1350 K | 1850 K | 2375 K |
| --- | --- | --- | --- | --- | --- |
| 1 | 77.9, 19.402 | 220.8, 19.637 | 352.1, 19.845 | 491.6, 20.201 | 663.7, 20.424 |
| 2 | 76.0, 19.388 | 228.7, 19.654 | 375.1, 19.856 | 488.0, 20.030 | 668.0, 20.418 |
| 3 | 81.8, 19.379 | 226.3, 19.634 | 358.0, 19.825 | 485.9, 20.063 | 684.4, 20.547 |
| 4 | 79.2, 19.385 | 215.1, 19.627 | 367.3, 19.876 | 502.4, 20.234 | 702.5, 20.524 |
| 5 | 78.3, 19.372 | 215.8, 19.589 | 366.6, 19.910 | 500.0, 20.123 | 693.6, 20.509 |
| 6 | 75.4, 19.389 | 223.4, 19.659 | 368.6, 19.925 | 489.9, 20.125 | 681.0, 20.533 |
| 7 | 75.8, 19.373 | 212.2, 19.608 | 378.0, 19.884 | 489.8, 20.129 | 655.4, 20.527 |
| 8 | 74.3, 19.391 | 209.1, 19.599 | 362.2, 19.836 | 496.0, 20.092 | 684.1, 20.570 |
| 9 | 73.3, 19.396 | 208.5, 19.643 | 363.1, 19.867 | 502.5, 20.192 | 686.4, 20.595 |
| 10 | 79.8, 19.365 | 222.3, 19.681 | 372.4, 19.947 | 500.2, 20.108 | 655.6, 20.424 |

Straight lines were put through the runs at 300, 825, 1350, 1850 and 2375 K. They take the two coldest runs, and further ones for as long as the framework stands, no element diffuses and the relaxed frame stays within 3 meV per atom of the coldest's (below). A line's slope is Σ (T − T̄) y / Σ (T − T̄)², where T is the temperature found and Σ (T − T̄)² = 2675377 K². With y = ln V, the volume's expansion is 71.250/2675377 = 27 ± 1 × 10⁻⁶/K. The same for a, b and c gives 8 ± 1, 9 ± 1 and 10 ± 1 × 10⁻⁶/K. With y the enthalpy in meV, the heat capacity is 764640/2675377 = 0.2858 meV/K per atom, or 3.32 ± 0.07 k. The errors are from the blocks' errors, or from the points' scatter about the line where that is larger. These are means over that range with classical nuclei, and a classical harmonic crystal has exactly 3 k.

### Whether it survives

The last frame of each run was relaxed at 0 K, cell and all. A crystal that only vibrated returns to its starting energy, one that gathered defects ends above it, and an end below it is a lower structure or distortion that this box can hold. The framework counts as standing if the order's mean over the atoms is over 0.2 and some element's is over 0.3.

| T (K) | Ga order | Mo order | Hf order | Mean order | Relaxed energy (meV/atom) | Relaxed V (Å³/atom) | Atoms off their sites |
| --- | --- | --- | --- | --- | --- | --- | --- |
| 300 | 0.99 | 0.98 | 0.98 | 0.98 | 0.0 | 19.261 | 0 |
| 825 | 0.97 | 0.95 | 0.93 | 0.94 | 0.0 | 19.261 | 0 |
| 1350 | 0.95 | 0.91 | 0.88 | 0.89 | 0.0 | 19.261 | 0 |
| 1850 | 0.91 | 0.87 | 0.82 | 0.84 | 0.0 | 19.261 | 0 |
| 2375 | 0.88 | 0.81 | 0.75 | 0.78 | 0.0 | 19.262 | 0 |

The framework stood for 50 ps at 300, 825, 1350, 1850 and 2375 K. Relaxed at 0 K, the last frame from 300, 825, 1350, 1850 and 2375 K returned to the starting structure. No element's own diffusion was resolved while the framework stood.

### Thermal motion

The atoms' paths were followed over the last 40 ps of each run.

The mean squared displacement of Ga, in Å²:

| Time (ps) | 300 K | 825 K | 1350 K | 1850 K | 2375 K |
| --- | --- | --- | --- | --- | --- |
| 0.05 | 0.024 | 0.062 | 0.102 | 0.143 | 0.185 |
| 0.10 | 0.055 | 0.146 | 0.241 | 0.341 | 0.450 |
| 0.15 | 0.055 | 0.153 | 0.255 | 0.367 | 0.509 |
| 0.26 | 0.067 | 0.179 | 0.289 | 0.405 | 0.557 |
| 0.46 | 0.044 | 0.125 | 0.196 | 0.310 | 0.462 |
| 0.77 | 0.044 | 0.120 | 0.213 | 0.306 | 0.462 |
| 1.33 | 0.042 | 0.123 | 0.216 | 0.317 | 0.489 |
| 2.29 | 0.044 | 0.124 | 0.220 | 0.323 | 0.473 |
| 3.98 | 0.049 | 0.122 | 0.212 | 0.335 | 0.467 |
| 6.02 | 0.048 | 0.126 | 0.214 | 0.318 | 0.486 |
| 8.01 | 0.049 | 0.128 | 0.219 | 0.305 | 0.457 |
| 10.00 | 0.044 | 0.124 | 0.234 | 0.320 | 0.458 |
| 11.98 | 0.047 | 0.120 | 0.223 | 0.296 | 0.463 |
| 13.97 | 0.044 | 0.123 | 0.229 | 0.307 | 0.503 |
| 16.01 | 0.044 | 0.116 | 0.211 | 0.306 | 0.497 |

The mean squared displacement of Mo, in Å²:

| Time (ps) | 300 K | 825 K | 1350 K | 1850 K | 2375 K |
| --- | --- | --- | --- | --- | --- |
| 0.05 | 0.017 | 0.047 | 0.077 | 0.102 | 0.135 |
| 0.10 | 0.036 | 0.104 | 0.176 | 0.245 | 0.342 |
| 0.15 | 0.031 | 0.092 | 0.167 | 0.251 | 0.393 |
| 0.26 | 0.032 | 0.088 | 0.153 | 0.221 | 0.365 |
| 0.46 | 0.027 | 0.078 | 0.137 | 0.203 | 0.326 |
| 0.77 | 0.024 | 0.071 | 0.126 | 0.191 | 0.320 |
| 1.33 | 0.025 | 0.073 | 0.140 | 0.210 | 0.341 |
| 2.29 | 0.025 | 0.073 | 0.140 | 0.213 | 0.336 |
| 3.98 | 0.027 | 0.072 | 0.140 | 0.207 | 0.323 |
| 6.02 | 0.026 | 0.077 | 0.138 | 0.204 | 0.323 |
| 8.01 | 0.027 | 0.075 | 0.139 | 0.200 | 0.319 |
| 10.00 | 0.025 | 0.078 | 0.137 | 0.207 | 0.323 |
| 11.98 | 0.026 | 0.076 | 0.137 | 0.199 | 0.332 |
| 13.97 | 0.027 | 0.077 | 0.135 | 0.195 | 0.327 |
| 16.01 | 0.025 | 0.080 | 0.129 | 0.206 | 0.306 |

The mean squared displacement of Hf, in Å²:

| Time (ps) | 300 K | 825 K | 1350 K | 1850 K | 2375 K |
| --- | --- | --- | --- | --- | --- |
| 0.05 | 0.010 | 0.028 | 0.045 | 0.060 | 0.080 |
| 0.10 | 0.029 | 0.083 | 0.134 | 0.181 | 0.245 |
| 0.15 | 0.040 | 0.117 | 0.193 | 0.268 | 0.374 |
| 0.26 | 0.034 | 0.100 | 0.178 | 0.263 | 0.405 |
| 0.46 | 0.026 | 0.080 | 0.138 | 0.208 | 0.315 |
| 0.77 | 0.027 | 0.076 | 0.128 | 0.183 | 0.295 |
| 1.33 | 0.026 | 0.077 | 0.143 | 0.209 | 0.323 |
| 2.29 | 0.027 | 0.080 | 0.146 | 0.209 | 0.319 |
| 3.98 | 0.029 | 0.077 | 0.141 | 0.208 | 0.313 |
| 6.02 | 0.028 | 0.079 | 0.137 | 0.199 | 0.311 |
| 8.01 | 0.028 | 0.079 | 0.139 | 0.200 | 0.305 |
| 10.00 | 0.027 | 0.081 | 0.141 | 0.202 | 0.309 |
| 11.98 | 0.027 | 0.081 | 0.135 | 0.203 | 0.309 |
| 13.97 | 0.026 | 0.081 | 0.141 | 0.203 | 0.315 |
| 16.01 | 0.028 | 0.080 | 0.135 | 0.201 | 0.305 |

U is the variance of an atom's position along one direction, for the atoms that kept to one site, with their mean position over each picosecond within 1 Å of it, and B = 8π²U is the thermal factor that diffraction would measure. Their errors are from the scatter among copies of one site, and from how far the run was off its temperature, and are doubled, since the copies don't move independently. The counts and the furthest move compare an atom's mean position in the last picosecond with that in the first, so they leave out vibration and fast turning. D is a sixth of the slope of the mean squared displacement, between a tenth and four tenths of the run. It is resolved if it's over three times its error, from resampling the atoms, and ten atoms went beyond 2 Å, or if it's over twice its error and five went beyond 6 Å. The element then diffuses if two went beyond 6 Å, and otherwise D is an upper limit. Short of that, it changes place if any atom went beyond 2 Å, and strays if over a quarter of its atoms didn't keep to one site. Otherwise it vibrates, off its site if half its atoms ended over 0.5 Å from any.

| T (K) | Element | Atoms | Kept one site | Median from a site (Å) | U (Å²) | B (Å²) | Over 2 Å | Over 6 Å | Furthest (Å) | D (cm²/s) | Verdict |
| --- | --- | --- | --- | --- | --- | --- | --- | --- | --- | --- | --- |
| 300 | Ga | 16 | 16 | 0.01 | 0.0076 ± 0.0002 | 0.60 ± 0.02 | 0 | 0 | 0.0 | not resolved | vibrates |
| 300 | Mo | 64 | 64 | 0.01 | 0.0043 ± 0.0001 | 0.34 ± 0.01 | 0 | 0 | 0.0 | not resolved | vibrates |
| 300 | Hf | 128 | 128 | 0.01 | 0.0045 ± 0.0001 | 0.35 ± 0.01 | 0 | 0 | 0.0 | not resolved | vibrates |
| 825 | Ga | 16 | 16 | 0.03 | 0.0213 ± 0.0005 | 1.68 ± 0.04 | 0 | 0 | 0.1 | not resolved | vibrates |
| 825 | Mo | 64 | 64 | 0.03 | 0.0127 ± 0.0002 | 1.00 ± 0.01 | 0 | 0 | 0.1 | not resolved | vibrates |
| 825 | Hf | 128 | 128 | 0.03 | 0.0134 ± 0.0001 | 1.05 ± 0.01 | 0 | 0 | 0.1 | not resolved | vibrates |
| 1350 | Ga | 16 | 16 | 0.05 | 0.0357 ± 0.0012 | 2.82 ± 0.10 | 0 | 0 | 0.1 | not resolved | vibrates |
| 1350 | Mo | 64 | 64 | 0.04 | 0.0227 ± 0.0006 | 1.79 ± 0.05 | 0 | 0 | 0.1 | not resolved | vibrates |
| 1350 | Hf | 128 | 128 | 0.04 | 0.0231 ± 0.0006 | 1.83 ± 0.05 | 0 | 0 | 0.2 | not resolved | vibrates |
| 1850 | Ga | 16 | 16 | 0.08 | 0.0534 ± 0.0027 | 4.22 ± 0.21 | 0 | 0 | 0.2 | not resolved | vibrates |
| 1850 | Mo | 64 | 64 | 0.06 | 0.0339 ± 0.0017 | 2.67 ± 0.13 | 0 | 0 | 0.2 | not resolved | vibrates |
| 1850 | Hf | 128 | 128 | 0.06 | 0.0339 ± 0.0016 | 2.67 ± 0.13 | 0 | 0 | 0.2 | not resolved | vibrates |
| 2375 | Ga | 16 | 16 | 0.10 | 0.0780 ± 0.0021 | 6.15 ± 0.17 | 0 | 0 | 0.2 | not resolved | vibrates |
| 2375 | Mo | 64 | 64 | 0.08 | 0.0548 ± 0.0011 | 4.33 ± 0.09 | 0 | 0 | 0.2 | not resolved | vibrates |
| 2375 | Hf | 128 | 128 | 0.09 | 0.0518 ± 0.0008 | 4.09 ± 0.07 | 0 | 0 | 0.3 | not resolved | vibrates |

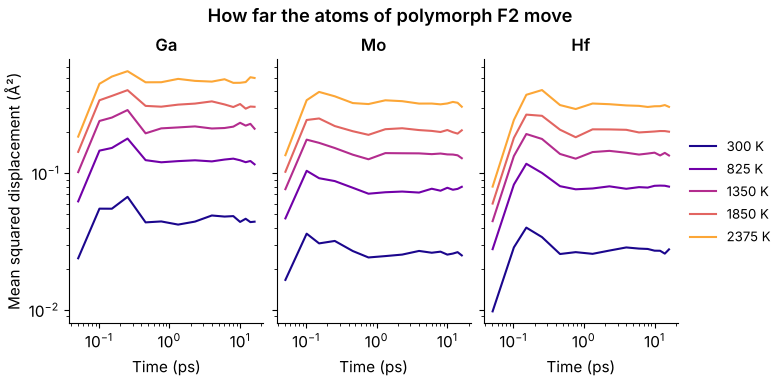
Each element's mean squared displacement against time in polymorph F2, with no defects put in. A level line is bounded motion, such as vibration or a group's turning, and one that keeps rising is hopping, diffusion or the sliding of layers or chains.

### Radial distributions

g(r) is the density of one element's atoms at a distance r from another's, over their mean density. It was gathered in the mean cell in steps of 0.05 Å, and is printed in steps of 0.1 Å from the first that isn't empty.

At 300 K:

| r (Å) | Ga–Ga | Ga–Mo | Ga–Hf | Mo–Mo | Mo–Hf | Hf–Hf |
| --- | --- | --- | --- | --- | --- | --- |
| 2.45 | 0 | 0 | 0 | 0.12 | 0 | 0 |
| 2.55 | 0 | 0 | 0 | 2.13 | 0 | 0 |
| 2.65 | 0 | 0 | 0.04 | 5.15 | 0.32 | 0 |
| 2.75 | 0 | 0.01 | 1.57 | 2.62 | 2.87 | 0 |
| 2.85 | 0 | 0.12 | 8.45 | 0.54 | 7.56 | 0.13 |
| 2.95 | 0.06 | 0.42 | 9.56 | 0.04 | 6.56 | 1.64 |
| 3.05 | 0.82 | 1.17 | 3.43 | 0.01 | 1.98 | 4.69 |
| 3.15 | 4.06 | 1.57 | 0.43 | 0.30 | 0.50 | 5.00 |
| 3.25 | 9.03 | 1.17 | 0.11 | 2.30 | 1.21 | 3.69 |
| 3.35 | 13.13 | 0.70 | 0.24 | 4.48 | 1.43 | 2.98 |
| 3.45 | 12.39 | 0.86 | 0.51 | 2.06 | 0.52 | 1.34 |
| 3.55 | 7.81 | 1.34 | 0.61 | 1.17 | 0.30 | 0.43 |
| 3.65 | 3.90 | 1.06 | 0.40 | 1.09 | 0.62 | 0.21 |
| 3.75 | 0.77 | 0.44 | 0.14 | 0.41 | 0.75 | 0.08 |
| 3.85 | 0.14 | 0.08 | 0.03 | 0.06 | 0.45 | 0.02 |
| 3.95 | 0 | 0 | 0 | 0 | 0.11 | 0 |
| 4.05 | 0 | 0 | 0 | 0 | 0.01 | 0 |
| 4.15 | 0 | 0 | 0 | 0 | 0 | 0 |
| 4.25 | 0 | 0.01 | 0 | 0 | 0.02 | 0.01 |
| 4.35 | 0 | 0.14 | 0 | 0 | 0.13 | 0.08 |
| 4.45 | 0 | 0.89 | 0 | 0 | 0.35 | 0.60 |
| 4.55 | 0.07 | 1.91 | 0.03 | 0.15 | 0.65 | 1.69 |
| 4.65 | 1.11 | 2.39 | 0.21 | 0.98 | 1.41 | 2.28 |
| 4.75 | 3.86 | 2.01 | 0.79 | 1.76 | 1.54 | 1.66 |
| 4.85 | 6.39 | 1.82 | 1.29 | 1.65 | 1.01 | 0.97 |
| 4.95 | 3.93 | 1.41 | 1.27 | 1.36 | 1.30 | 0.53 |
| 5.05 | 1.35 | 0.55 | 1.00 | 0.50 | 1.36 | 0.28 |
| 5.15 | 0.27 | 0.09 | 0.75 | 0.08 | 0.59 | 0.19 |
| 5.25 | 0 | 0.04 | 1.01 | 0.39 | 0.42 | 0.14 |
| 5.35 | 0 | 0.16 | 1.73 | 1.89 | 0.93 | 0.23 |
| 5.45 | 0 | 0.78 | 2.99 | 3.21 | 2.24 | 1.17 |
| 5.55 | 0 | 1.62 | 3.81 | 3.29 | 3.28 | 3.09 |
| 5.65 | 0 | 2.23 | 3.14 | 3.25 | 2.50 | 4.20 |
| 5.75 | 0 | 2.38 | 2.20 | 3.12 | 1.47 | 3.09 |
| 5.85 | 0 | 1.48 | 1.73 | 2.62 | 1.00 | 1.76 |
| 5.95 | 0 | 0.51 | 1.49 | 1.55 | 0.90 | 0.91 |

At 825 K:

| r (Å) | Ga–Ga | Ga–Mo | Ga–Hf | Mo–Mo | Mo–Hf | Hf–Hf |
| --- | --- | --- | --- | --- | --- | --- |
| 2.25 | 0 | 0 | 0 | 0.01 | 0 | 0 |
| 2.35 | 0 | 0 | 0 | 0.11 | 0 | 0 |
| 2.45 | 0 | 0 | 0.01 | 0.79 | 0.01 | 0 |
| 2.55 | 0 | 0 | 0.10 | 2.29 | 0.19 | 0 |
| 2.65 | 0 | 0.02 | 0.78 | 3.02 | 1.16 | 0.01 |
| 2.75 | 0.48 | 0.07 | 3.31 | 2.47 | 3.48 | 0.10 |
| 2.85 | 0.38 | 0.29 | 6.18 | 1.27 | 5.43 | 0.61 |
| 2.95 | 0.95 | 0.49 | 6.15 | 0.54 | 4.85 | 2.05 |
| 3.05 | 2.94 | 0.88 | 4.34 | 0.29 | 3.11 | 3.79 |
| 3.15 | 5.28 | 1.13 | 2.06 | 0.87 | 1.61 | 4.25 |
| 3.25 | 7.65 | 1.15 | 0.80 | 2.06 | 1.19 | 3.63 |
| 3.35 | 7.11 | 1.16 | 0.44 | 2.88 | 1.04 | 2.68 |
| 3.45 | 9.90 | 1.03 | 0.43 | 2.43 | 0.77 | 1.62 |
| 3.55 | 7.28 | 1.04 | 0.38 | 1.56 | 0.60 | 0.91 |
| 3.65 | 5.57 | 0.75 | 0.27 | 1.05 | 0.59 | 0.40 |
| 3.75 | 2.96 | 0.54 | 0.20 | 0.55 | 0.53 | 0.15 |
| 3.85 | 1.23 | 0.25 | 0.14 | 0.23 | 0.43 | 0.07 |
| 3.95 | 0.56 | 0.15 | 0.04 | 0.08 | 0.21 | 0.03 |
| 4.05 | 0.13 | 0.02 | 0.02 | 0.02 | 0.08 | 0.01 |
| 4.15 | 0.03 | 0.04 | 0 | 0 | 0.04 | 0.02 |
| 4.25 | 0.03 | 0.10 | 0 | 0 | 0.07 | 0.09 |
| 4.35 | 0.08 | 0.38 | 0.01 | 0.02 | 0.18 | 0.31 |
| 4.45 | 0.34 | 0.86 | 0.05 | 0.12 | 0.38 | 0.71 |
| 4.55 | 0.85 | 1.52 | 0.18 | 0.41 | 0.70 | 1.27 |
| 4.65 | 1.91 | 1.77 | 0.41 | 0.83 | 1.08 | 1.67 |
| 4.75 | 2.64 | 2.04 | 0.66 | 1.29 | 1.29 | 1.54 |
| 4.85 | 3.44 | 1.87 | 0.98 | 1.44 | 1.31 | 1.16 |
| 4.95 | 3.26 | 1.31 | 1.02 | 1.18 | 1.24 | 0.74 |
| 5.05 | 2.12 | 0.82 | 1.01 | 0.77 | 1.07 | 0.45 |
| 5.15 | 1.55 | 0.44 | 1.06 | 0.57 | 0.88 | 0.29 |
| 5.25 | 0.55 | 0.29 | 1.39 | 0.88 | 0.80 | 0.31 |
| 5.35 | 0.20 | 0.53 | 1.80 | 1.68 | 1.18 | 0.63 |
| 5.45 | 0.05 | 0.88 | 2.48 | 2.41 | 1.91 | 1.41 |
| 5.55 | 0.02 | 1.37 | 2.94 | 2.97 | 2.34 | 2.39 |
| 5.65 | 0 | 1.63 | 2.87 | 3.17 | 2.35 | 3.00 |
| 5.75 | 0 | 1.71 | 2.45 | 2.96 | 1.85 | 2.86 |
| 5.85 | 0 | 1.41 | 2.04 | 2.58 | 1.30 | 2.15 |
| 5.95 | 0 | 0.97 | 1.54 | 1.89 | 0.95 | 1.34 |

At 1350 K:

| r (Å) | Ga–Ga | Ga–Mo | Ga–Hf | Mo–Mo | Mo–Hf | Hf–Hf |
| --- | --- | --- | --- | --- | --- | --- |
| 2.25 | 0 | 0 | 0 | 0.02 | 0 | 0 |
| 2.35 | 0 | 0 | 0 | 0.31 | 0.01 | 0 |
| 2.45 | 0.09 | 0 | 0.04 | 1.21 | 0.09 | 0 |
| 2.55 | 0 | 0.02 | 0.38 | 2.03 | 0.50 | 0 |
| 2.65 | 0.07 | 0.09 | 1.39 | 2.36 | 1.69 | 0.04 |
| 2.75 | 0.20 | 0.20 | 3.36 | 2.10 | 3.20 | 0.25 |
| 2.85 | 0.90 | 0.35 | 5.13 | 1.38 | 4.41 | 0.93 |
| 2.95 | 1.87 | 0.59 | 5.33 | 0.93 | 4.14 | 2.19 |
| 3.05 | 3.10 | 0.81 | 3.94 | 0.79 | 3.17 | 3.25 |
| 3.15 | 5.67 | 0.88 | 2.35 | 1.11 | 2.19 | 3.81 |
| 3.25 | 6.30 | 1.15 | 1.52 | 1.80 | 1.45 | 3.31 |
| 3.35 | 7.20 | 1.02 | 0.68 | 2.22 | 1.07 | 2.66 |
| 3.45 | 7.31 | 0.89 | 0.51 | 2.25 | 0.88 | 1.77 |
| 3.55 | 7.29 | 0.81 | 0.37 | 1.78 | 0.65 | 1.12 |
| 3.65 | 5.09 | 0.69 | 0.31 | 1.03 | 0.60 | 0.55 |
| 3.75 | 3.70 | 0.66 | 0.19 | 0.66 | 0.52 | 0.31 |
| 3.85 | 1.78 | 0.42 | 0.13 | 0.34 | 0.35 | 0.13 |
| 3.95 | 1.15 | 0.29 | 0.08 | 0.17 | 0.27 | 0.07 |
| 4.05 | 0.57 | 0.16 | 0.05 | 0.11 | 0.15 | 0.04 |
| 4.15 | 0.27 | 0.12 | 0.02 | 0.02 | 0.11 | 0.07 |
| 4.25 | 0.17 | 0.25 | 0.02 | 0.02 | 0.13 | 0.18 |
| 4.35 | 0.33 | 0.48 | 0.06 | 0.04 | 0.23 | 0.38 |
| 4.45 | 0.34 | 0.82 | 0.12 | 0.20 | 0.42 | 0.72 |
| 4.55 | 0.91 | 1.30 | 0.28 | 0.45 | 0.70 | 1.10 |
| 4.65 | 1.58 | 1.56 | 0.41 | 0.80 | 0.95 | 1.34 |
| 4.75 | 2.51 | 1.68 | 0.57 | 1.08 | 1.12 | 1.34 |
| 4.85 | 3.15 | 1.73 | 0.79 | 1.19 | 1.22 | 1.17 |
| 4.95 | 2.74 | 1.34 | 0.94 | 1.09 | 1.21 | 0.86 |
| 5.05 | 2.12 | 1.00 | 1.08 | 0.99 | 1.10 | 0.61 |
| 5.15 | 1.54 | 0.74 | 1.25 | 0.91 | 1.00 | 0.46 |
| 5.25 | 0.90 | 0.59 | 1.46 | 1.09 | 1.00 | 0.51 |
| 5.35 | 0.55 | 0.65 | 1.76 | 1.62 | 1.30 | 0.83 |
| 5.45 | 0.25 | 0.93 | 2.25 | 2.14 | 1.70 | 1.39 |
| 5.55 | 0.07 | 1.13 | 2.51 | 2.64 | 2.02 | 2.02 |
| 5.65 | 0.03 | 1.37 | 2.60 | 2.83 | 2.04 | 2.50 |
| 5.75 | 0 | 1.52 | 2.32 | 2.75 | 1.81 | 2.53 |
| 5.85 | 0.02 | 1.18 | 2.13 | 2.48 | 1.47 | 2.12 |
| 5.95 | 0 | 1.01 | 1.75 | 1.91 | 1.07 | 1.59 |

At 1850 K:

| r (Å) | Ga–Ga | Ga–Mo | Ga–Hf | Mo–Mo | Mo–Hf | Hf–Hf |
| --- | --- | --- | --- | --- | --- | --- |
| 2.15 | 0 | 0 | 0 | 0.01 | 0 | 0 |
| 2.25 | 0 | 0 | 0 | 0.10 | 0 | 0 |
| 2.35 | 0 | 0 | 0.02 | 0.62 | 0.03 | 0 |
| 2.45 | 0 | 0.02 | 0.15 | 1.19 | 0.18 | 0 |
| 2.55 | 0.40 | 0.01 | 0.62 | 1.93 | 0.71 | 0.02 |
| 2.65 | 0.53 | 0.13 | 1.79 | 2.06 | 1.84 | 0.12 |
| 2.75 | 0.91 | 0.20 | 3.37 | 1.93 | 3.09 | 0.43 |
| 2.85 | 2.02 | 0.41 | 4.37 | 1.37 | 3.75 | 1.15 |
| 2.95 | 2.43 | 0.53 | 4.39 | 1.07 | 3.79 | 2.08 |
| 3.05 | 2.97 | 0.77 | 3.66 | 1.07 | 3.20 | 3.04 |
| 3.15 | 4.22 | 0.70 | 2.75 | 1.22 | 2.29 | 3.31 |
| 3.25 | 5.19 | 0.81 | 1.74 | 1.79 | 1.68 | 3.17 |
| 3.35 | 6.86 | 0.93 | 1.03 | 1.94 | 1.23 | 2.52 |
| 3.45 | 6.75 | 0.92 | 0.73 | 1.90 | 0.87 | 1.81 |
| 3.55 | 5.41 | 0.91 | 0.35 | 1.55 | 0.77 | 1.20 |
| 3.65 | 4.63 | 0.79 | 0.30 | 1.20 | 0.58 | 0.75 |
| 3.75 | 4.34 | 0.66 | 0.23 | 0.83 | 0.49 | 0.43 |
| 3.85 | 2.62 | 0.44 | 0.13 | 0.47 | 0.40 | 0.24 |
| 3.95 | 1.87 | 0.34 | 0.10 | 0.26 | 0.29 | 0.15 |
| 4.05 | 1.07 | 0.23 | 0.06 | 0.17 | 0.20 | 0.11 |
| 4.15 | 0.40 | 0.27 | 0.06 | 0.05 | 0.18 | 0.14 |
| 4.25 | 0.53 | 0.36 | 0.06 | 0.07 | 0.19 | 0.21 |
| 4.35 | 0.45 | 0.49 | 0.12 | 0.11 | 0.27 | 0.43 |
| 4.45 | 0.78 | 0.74 | 0.20 | 0.22 | 0.46 | 0.67 |
| 4.55 | 1.46 | 1.15 | 0.30 | 0.47 | 0.68 | 0.97 |
| 4.65 | 1.20 | 1.30 | 0.43 | 0.68 | 0.87 | 1.15 |
| 4.75 | 1.98 | 1.51 | 0.59 | 0.95 | 1.05 | 1.18 |
| 4.85 | 1.99 | 1.52 | 0.76 | 1.06 | 1.15 | 1.09 |
| 4.95 | 2.45 | 1.28 | 0.87 | 1.11 | 1.18 | 0.90 |
| 5.05 | 2.04 | 1.19 | 1.04 | 1.05 | 1.07 | 0.76 |
| 5.15 | 1.80 | 0.91 | 1.28 | 1.08 | 1.05 | 0.63 |
| 5.25 | 1.47 | 0.85 | 1.49 | 1.35 | 1.15 | 0.70 |
| 5.35 | 0.82 | 0.85 | 1.69 | 1.66 | 1.31 | 0.94 |
| 5.45 | 0.29 | 1.00 | 2.00 | 2.04 | 1.60 | 1.40 |
| 5.55 | 0.21 | 1.09 | 2.34 | 2.35 | 1.78 | 1.82 |
| 5.65 | 0.05 | 1.27 | 2.26 | 2.46 | 1.88 | 2.15 |
| 5.75 | 0.08 | 1.24 | 2.29 | 2.56 | 1.72 | 2.24 |
| 5.85 | 0.03 | 1.12 | 2.06 | 2.47 | 1.51 | 2.01 |
| 5.95 | 0.16 | 0.96 | 1.72 | 1.89 | 1.18 | 1.66 |

At 2375 K:

| r (Å) | Ga–Ga | Ga–Mo | Ga–Hf | Mo–Mo | Mo–Hf | Hf–Hf |
| --- | --- | --- | --- | --- | --- | --- |
| 2.05 | 0 | 0 | 0 | 0.01 | 0 | 0 |
| 2.15 | 0 | 0 | 0 | 0.02 | 0 | 0 |
| 2.25 | 0 | 0 | 0 | 0.28 | 0.01 | 0 |
| 2.35 | 0.19 | 0.04 | 0.06 | 0.61 | 0.09 | 0 |
| 2.45 | 0 | 0.03 | 0.32 | 1.48 | 0.32 | 0.01 |
| 2.55 | 0.50 | 0.09 | 0.99 | 1.85 | 1.02 | 0.05 |
| 2.65 | 1.01 | 0.15 | 2.08 | 1.73 | 1.97 | 0.23 |
| 2.75 | 1.85 | 0.20 | 3.29 | 1.57 | 2.83 | 0.62 |
| 2.85 | 2.32 | 0.24 | 3.72 | 1.49 | 3.35 | 1.27 |
| 2.95 | 3.36 | 0.58 | 3.60 | 1.36 | 3.31 | 2.08 |
| 3.05 | 3.54 | 0.60 | 3.23 | 1.29 | 2.88 | 2.64 |
| 3.15 | 4.26 | 0.65 | 2.71 | 1.45 | 2.42 | 2.98 |
| 3.25 | 4.25 | 0.75 | 2.02 | 1.61 | 1.79 | 2.84 |
| 3.35 | 4.96 | 0.69 | 1.28 | 1.63 | 1.35 | 2.35 |
| 3.45 | 5.61 | 0.81 | 0.96 | 1.71 | 1.08 | 1.83 |
| 3.55 | 5.49 | 0.69 | 0.55 | 1.32 | 0.82 | 1.34 |
| 3.65 | 4.22 | 0.67 | 0.37 | 1.11 | 0.66 | 0.91 |
| 3.75 | 4.12 | 0.72 | 0.28 | 0.94 | 0.51 | 0.64 |
| 3.85 | 3.07 | 0.62 | 0.21 | 0.67 | 0.41 | 0.40 |
| 3.95 | 2.53 | 0.43 | 0.18 | 0.36 | 0.35 | 0.27 |
| 4.05 | 1.49 | 0.45 | 0.11 | 0.26 | 0.27 | 0.23 |
| 4.15 | 0.91 | 0.35 | 0.11 | 0.15 | 0.25 | 0.23 |
| 4.25 | 0.84 | 0.41 | 0.10 | 0.16 | 0.29 | 0.31 |
| 4.35 | 0.77 | 0.65 | 0.15 | 0.16 | 0.31 | 0.45 |
| 4.45 | 1.18 | 0.79 | 0.23 | 0.31 | 0.49 | 0.62 |
| 4.55 | 1.18 | 0.89 | 0.31 | 0.48 | 0.63 | 0.80 |
| 4.65 | 1.73 | 1.15 | 0.44 | 0.63 | 0.81 | 0.97 |
| 4.75 | 1.80 | 1.25 | 0.59 | 0.83 | 0.94 | 1.06 |
| 4.85 | 1.86 | 1.24 | 0.71 | 1.07 | 1.06 | 1.04 |
| 4.95 | 2.01 | 1.35 | 0.84 | 1.11 | 1.10 | 0.91 |
| 5.05 | 1.98 | 1.21 | 1.03 | 1.15 | 1.15 | 0.85 |
| 5.15 | 1.47 | 1.06 | 1.24 | 1.22 | 1.13 | 0.79 |
| 5.25 | 0.92 | 0.97 | 1.43 | 1.45 | 1.21 | 0.89 |
| 5.35 | 1.02 | 1.01 | 1.68 | 1.61 | 1.35 | 1.05 |
| 5.45 | 0.62 | 1.03 | 1.94 | 1.90 | 1.50 | 1.35 |
| 5.55 | 0.39 | 1.16 | 1.89 | 2.07 | 1.59 | 1.61 |
| 5.65 | 0.22 | 1.08 | 2.10 | 2.27 | 1.70 | 1.83 |
| 5.75 | 0.16 | 1.17 | 2.08 | 2.24 | 1.59 | 1.92 |
| 5.85 | 0.10 | 1.03 | 1.92 | 2.14 | 1.42 | 1.85 |
| 5.95 | 0.18 | 0.91 | 1.80 | 1.91 | 1.23 | 1.61 |

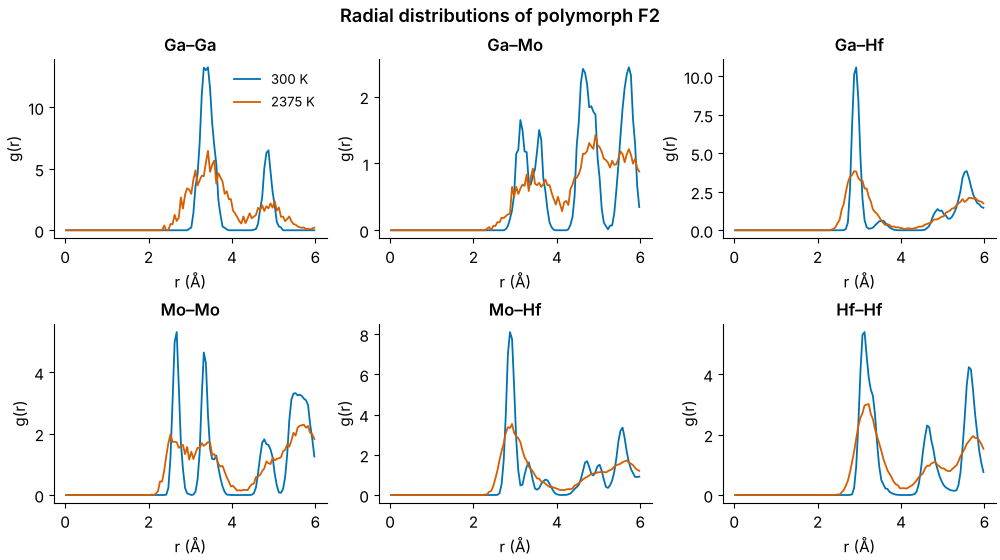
The radial distribution of each pair of elements in polymorph F2, at 300 and 2375 K.

The number of neighbours is the integral of 4πr²ρ g(r) out to the minimum after the first peak, on the finer steps. A peak under 0.8 doesn't count, and a pair is left out unless g(r), smoothed, then falls to under 1 and under 0.6 of the peak within the range gathered.

| T (K) | Pair | Peak (Å) | Height | Minimum (Å) | Of the second round the first | Of the first round the second |
| --- | --- | --- | --- | --- | --- | --- |
| 300 | Ga–Ga | 3.43 | 13.3 | 4.05 | 3.00 | 3.00 |
| 825 | Ga–Ga | 3.43 | 11.2 | 4.25 | 3.00 | 3.00 |
| 1350 | Ga–Ga | 3.53 | 7.9 | 4.25 | 3.00 | 3.00 |
| 1850 | Ga–Ga | 3.43 | 7.7 | 4.25 | 2.98 | 2.98 |
| 2375 | Ga–Ga | 3.43 | 6.5 | 4.25 | 2.97 | 2.97 |
| 300 | Ga–Mo | 3.12 | 1.7 | 3.40 | 1.03 | 0.26 |
| 825 | Ga–Mo | 3.38 | 1.2 | 4.10 | 2.00 | 0.50 |
| 1350 | Ga–Mo | 3.23 | 1.2 | 4.15 | 2.01 | 0.50 |
| 1850 | Ga–Mo | 3.33 | 1.0 | 4.10 | 1.95 | 0.49 |
| 300 | Ga–Hf | 2.93 | 10.6 | 4.10 | 9.00 | 1.12 |
| 825 | Ga–Hf | 2.88 | 6.9 | 4.25 | 9.00 | 1.12 |
| 1350 | Ga–Hf | 2.88 | 5.4 | 4.20 | 8.99 | 1.12 |
| 1850 | Ga–Hf | 2.83 | 4.4 | 4.20 | 8.99 | 1.12 |
| 2375 | Ga–Hf | 2.88 | 3.8 | 4.15 | 8.98 | 1.12 |
| 300 | Mo–Mo | 2.68 | 5.3 | 3.05 | 1.50 | 1.50 |
| 825 | Mo–Mo | 2.62 | 3.0 | 3.05 | 1.50 | 1.50 |
| 1350 | Mo–Mo | 2.62 | 2.6 | 3.05 | 1.51 | 1.51 |
| 300 | Mo–Hf | 2.88 | 8.1 | 4.15 | 9.25 | 4.63 |
| 825 | Mo–Hf | 2.88 | 5.8 | 4.20 | 9.26 | 4.63 |
| 1350 | Mo–Hf | 2.88 | 4.5 | 4.20 | 9.26 | 4.63 |
| 1850 | Mo–Hf | 2.93 | 3.9 | 4.20 | 9.26 | 4.63 |
| 2375 | Mo–Hf | 2.93 | 3.5 | 4.15 | 9.15 | 4.57 |
| 300 | Hf–Hf | 3.12 | 5.4 | 4.10 | 8.25 | 8.25 |
| 825 | Hf–Hf | 3.12 | 4.3 | 4.10 | 8.25 | 8.25 |
| 1350 | Hf–Hf | 3.18 | 3.8 | 4.10 | 8.25 | 8.25 |
| 1850 | Hf–Hf | 3.23 | 3.4 | 4.10 | 8.26 | 8.26 |
| 2375 | Hf–Hf | 3.23 | 3.0 | 4.10 | 8.26 | 8.26 |

### Vibrational spectra

Each element's spectrum is the power of the Fourier transform of its velocities, in overlapping windows of 4 ps, with the frequencies corrected for the time step. For comparison the 624 harmonic modes of the same box were found at 0 K by finite displacements, up to 6.8 THz, and none is imaginary beyond 0.3i THz. The difference between the two is from expansion and anharmonic motion.

The spectrum of Ga in 1/THz, smoothed by a Gaussian of σ = 0.15 THz, up to 7.6 THz and without the empty rows:

| THz | Harmonic | 300 K | 825 K | 1350 K | 1850 K | 2375 K |
| --- | --- | --- | --- | --- | --- | --- |
| 0.12 | 0.004 | 0.000 | 0.000 | 0.000 | 0.000 | 0.001 |
| 0.38 | 0.000 | 0.000 | 0.000 | 0.001 | 0.001 | 0.002 |
| 0.62 | 0.000 | 0.000 | 0.001 | 0.002 | 0.003 | 0.007 |
| 0.88 | 0.001 | 0.002 | 0.005 | 0.008 | 0.011 | 0.021 |
| 1.12 | 0.010 | 0.010 | 0.019 | 0.024 | 0.032 | 0.045 |
| 1.38 | 0.031 | 0.038 | 0.045 | 0.049 | 0.062 | 0.069 |
| 1.62 | 0.067 | 0.083 | 0.076 | 0.078 | 0.090 | 0.095 |
| 1.88 | 0.097 | 0.131 | 0.119 | 0.136 | 0.117 | 0.121 |
| 2.12 | 0.152 | 0.168 | 0.159 | 0.181 | 0.133 | 0.128 |
| 2.38 | 0.149 | 0.159 | 0.158 | 0.160 | 0.130 | 0.121 |
| 2.62 | 0.119 | 0.121 | 0.140 | 0.123 | 0.124 | 0.116 |
| 2.88 | 0.121 | 0.099 | 0.125 | 0.101 | 0.118 | 0.113 |
| 3.12 | 0.100 | 0.093 | 0.118 | 0.102 | 0.113 | 0.109 |
| 3.38 | 0.110 | 0.089 | 0.108 | 0.109 | 0.107 | 0.111 |
| 3.62 | 0.089 | 0.080 | 0.089 | 0.100 | 0.104 | 0.132 |
| 3.88 | 0.077 | 0.083 | 0.085 | 0.097 | 0.122 | 0.180 |
| 4.12 | 0.086 | 0.100 | 0.111 | 0.138 | 0.171 | 0.259 |
| 4.38 | 0.135 | 0.147 | 0.165 | 0.224 | 0.267 | 0.348 |
| 4.62 | 0.240 | 0.234 | 0.265 | 0.350 | 0.397 | 0.413 |
| 4.88 | 0.257 | 0.432 | 0.478 | 0.504 | 0.499 | 0.404 |
| 5.12 | 0.594 | 0.637 | 0.623 | 0.537 | 0.474 | 0.324 |
| 5.38 | 0.734 | 0.590 | 0.501 | 0.391 | 0.323 | 0.229 |
| 5.62 | 0.546 | 0.397 | 0.276 | 0.209 | 0.172 | 0.147 |
| 5.88 | 0.255 | 0.192 | 0.124 | 0.098 | 0.097 | 0.096 |
| 6.12 | 0.019 | 0.049 | 0.053 | 0.056 | 0.065 | 0.071 |
| 6.38 | 0.001 | 0.014 | 0.029 | 0.040 | 0.046 | 0.056 |
| 6.62 | 0.000 | 0.008 | 0.020 | 0.030 | 0.034 | 0.044 |
| 6.88 | 0.000 | 0.006 | 0.017 | 0.023 | 0.027 | 0.037 |
| 7.12 | 0.000 | 0.005 | 0.014 | 0.020 | 0.023 | 0.033 |
| 7.38 | 0.000 | 0.005 | 0.012 | 0.018 | 0.022 | 0.029 |
| 7.62 | 0.000 | 0.004 | 0.010 | 0.016 | 0.021 | 0.024 |

The spectrum of Mo in 1/THz, smoothed by a Gaussian of σ = 0.15 THz, up to 7.6 THz and without the empty rows:

| THz | Harmonic | 300 K | 825 K | 1350 K | 1850 K | 2375 K |
| --- | --- | --- | --- | --- | --- | --- |
| 0.12 | 0.006 | 0.000 | 0.000 | 0.000 | 0.000 | 0.000 |
| 0.38 | 0.000 | 0.000 | 0.000 | 0.000 | 0.001 | 0.002 |
| 0.62 | 0.000 | 0.000 | 0.001 | 0.001 | 0.002 | 0.006 |
| 0.88 | 0.001 | 0.003 | 0.004 | 0.008 | 0.010 | 0.019 |
| 1.12 | 0.013 | 0.012 | 0.014 | 0.024 | 0.026 | 0.039 |
| 1.38 | 0.030 | 0.028 | 0.028 | 0.036 | 0.041 | 0.058 |
| 1.62 | 0.037 | 0.044 | 0.039 | 0.041 | 0.051 | 0.079 |
| 1.88 | 0.038 | 0.052 | 0.048 | 0.054 | 0.064 | 0.099 |
| 2.12 | 0.052 | 0.062 | 0.064 | 0.074 | 0.080 | 0.115 |
| 2.38 | 0.069 | 0.072 | 0.076 | 0.084 | 0.099 | 0.130 |
| 2.62 | 0.077 | 0.071 | 0.082 | 0.091 | 0.120 | 0.139 |
| 2.88 | 0.076 | 0.078 | 0.096 | 0.101 | 0.132 | 0.145 |
| 3.12 | 0.085 | 0.088 | 0.105 | 0.113 | 0.135 | 0.155 |
| 3.38 | 0.102 | 0.090 | 0.112 | 0.126 | 0.140 | 0.175 |
| 3.62 | 0.110 | 0.100 | 0.127 | 0.145 | 0.164 | 0.211 |
| 3.88 | 0.119 | 0.127 | 0.140 | 0.176 | 0.222 | 0.255 |
| 4.12 | 0.134 | 0.163 | 0.194 | 0.238 | 0.297 | 0.309 |
| 4.38 | 0.239 | 0.235 | 0.289 | 0.324 | 0.388 | 0.375 |
| 4.62 | 0.340 | 0.350 | 0.402 | 0.432 | 0.474 | 0.417 |
| 4.88 | 0.490 | 0.509 | 0.519 | 0.520 | 0.472 | 0.381 |
| 5.12 | 0.532 | 0.584 | 0.558 | 0.503 | 0.369 | 0.273 |
| 5.38 | 0.535 | 0.505 | 0.458 | 0.367 | 0.237 | 0.163 |
| 5.62 | 0.420 | 0.344 | 0.280 | 0.197 | 0.137 | 0.098 |
| 5.88 | 0.214 | 0.206 | 0.136 | 0.097 | 0.080 | 0.066 |
| 6.12 | 0.143 | 0.116 | 0.068 | 0.058 | 0.051 | 0.050 |
| 6.38 | 0.055 | 0.054 | 0.040 | 0.037 | 0.036 | 0.039 |
| 6.62 | 0.023 | 0.040 | 0.024 | 0.026 | 0.028 | 0.032 |
| 6.88 | 0.049 | 0.026 | 0.016 | 0.021 | 0.023 | 0.027 |
| 7.12 | 0.007 | 0.009 | 0.013 | 0.017 | 0.019 | 0.023 |
| 7.38 | 0.000 | 0.006 | 0.010 | 0.015 | 0.017 | 0.020 |
| 7.62 | 0.000 | 0.004 | 0.009 | 0.012 | 0.014 | 0.017 |

The spectrum of Hf in 1/THz, smoothed by a Gaussian of σ = 0.15 THz, up to 7.6 THz and without the empty rows:

| THz | Harmonic | 300 K | 825 K | 1350 K | 1850 K | 2375 K |
| --- | --- | --- | --- | --- | --- | --- |
| 0.12 | 0.011 | 0.000 | 0.000 | 0.000 | 0.001 | 0.001 |
| 0.38 | 0.001 | 0.000 | 0.001 | 0.001 | 0.002 | 0.003 |
| 0.62 | 0.000 | 0.001 | 0.002 | 0.004 | 0.006 | 0.012 |
| 0.88 | 0.003 | 0.007 | 0.010 | 0.020 | 0.023 | 0.040 |
| 1.12 | 0.030 | 0.027 | 0.035 | 0.054 | 0.061 | 0.082 |
| 1.38 | 0.065 | 0.068 | 0.074 | 0.088 | 0.104 | 0.127 |
| 1.62 | 0.102 | 0.125 | 0.116 | 0.119 | 0.144 | 0.184 |
| 1.88 | 0.133 | 0.180 | 0.164 | 0.181 | 0.194 | 0.251 |
| 2.12 | 0.204 | 0.244 | 0.228 | 0.266 | 0.263 | 0.310 |
| 2.38 | 0.257 | 0.297 | 0.288 | 0.331 | 0.337 | 0.350 |
| 2.62 | 0.316 | 0.330 | 0.360 | 0.369 | 0.396 | 0.366 |
| 2.88 | 0.386 | 0.366 | 0.431 | 0.389 | 0.411 | 0.356 |
| 3.12 | 0.424 | 0.387 | 0.430 | 0.383 | 0.370 | 0.320 |
| 3.38 | 0.423 | 0.353 | 0.358 | 0.339 | 0.306 | 0.282 |
| 3.62 | 0.316 | 0.298 | 0.296 | 0.288 | 0.266 | 0.265 |
| 3.88 | 0.265 | 0.278 | 0.266 | 0.259 | 0.247 | 0.236 |
| 4.12 | 0.255 | 0.251 | 0.238 | 0.224 | 0.205 | 0.185 |
| 4.38 | 0.226 | 0.197 | 0.182 | 0.167 | 0.156 | 0.145 |
| 4.62 | 0.164 | 0.144 | 0.125 | 0.125 | 0.127 | 0.122 |
| 4.88 | 0.111 | 0.123 | 0.106 | 0.109 | 0.108 | 0.097 |
| 5.12 | 0.099 | 0.116 | 0.099 | 0.093 | 0.082 | 0.068 |
| 5.38 | 0.094 | 0.090 | 0.074 | 0.064 | 0.053 | 0.044 |
| 5.62 | 0.062 | 0.054 | 0.042 | 0.036 | 0.032 | 0.030 |
| 5.88 | 0.026 | 0.027 | 0.021 | 0.020 | 0.021 | 0.022 |
| 6.12 | 0.009 | 0.012 | 0.011 | 0.013 | 0.015 | 0.017 |
| 6.38 | 0.003 | 0.005 | 0.008 | 0.010 | 0.012 | 0.013 |
| 6.62 | 0.001 | 0.004 | 0.006 | 0.007 | 0.009 | 0.011 |
| 6.88 | 0.002 | 0.003 | 0.005 | 0.006 | 0.008 | 0.009 |
| 7.12 | 0.000 | 0.002 | 0.004 | 0.005 | 0.006 | 0.008 |
| 7.38 | 0.000 | 0.001 | 0.003 | 0.004 | 0.005 | 0.006 |
| 7.62 | 0.000 | 0.001 | 0.003 | 0.004 | 0.004 | 0.005 |

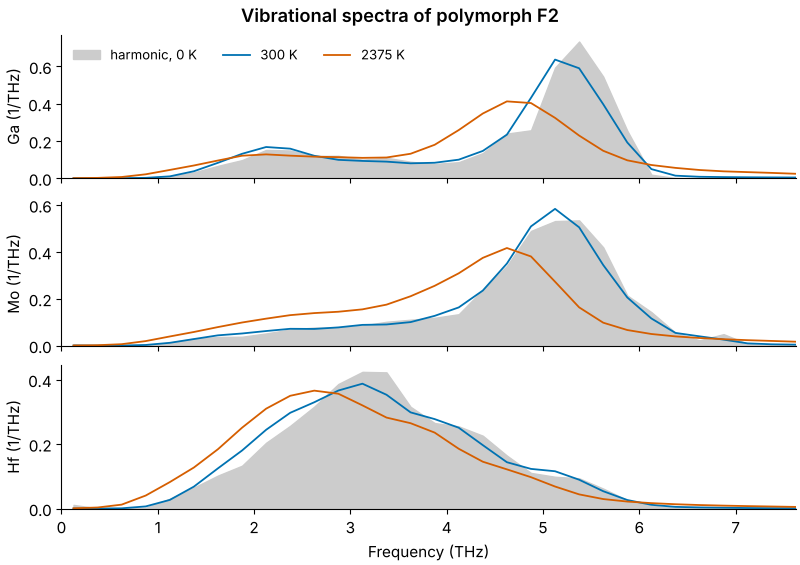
Each element's vibrational spectrum in polymorph F2, from its velocities at 300 and 2375 K, over the harmonic spectrum of the same box at 0 K (grey). Each curve has an area of 1.

Each element's mean frequency is the first moment of its spectrum before smoothing, from 0.2 THz to a quarter above the highest harmonic mode. Broad tails count in it, so it can rise while the peaks fall. The table has it in THz, with the error from the scatter between parts of the run, and its change from the harmonic one.

| Element | Harmonic | 300 K | 825 K | 1350 K | 1850 K | 2375 K |
| --- | --- | --- | --- | --- | --- | --- |
| Ga | 4.50 | 4.44 ± 0.03 (−1.2%) | 4.39 ± 0.05 (−2.5%) | 4.34 ± 0.04 (−3.6%) | 4.34 ± 0.04 (−3.6%) | 4.27 ± 0.03 (−5.1%) |
| Mo | 4.72 | 4.70 ± 0.03 (−0.5%) | 4.59 ± 0.02 (−2.9%) | 4.47 ± 0.02 (−5.3%) | 4.31 ± 0.01 (−8.7%) | 4.10 ± 0.01 (−13.1%) |
| Hf | 3.35 | 3.32 ± 0.03 (−0.8%) | 3.28 ± 0.01 (−2.0%) | 3.23 ± 0.01 (−3.7%) | 3.18 ± 0.01 (−5.1%) | 3.08 ± 0.01 (−8.0%) |
